# Simulated properties of KRbNb3TlO9, polymorph F2 (part 6 of 7)

The nominal charges in KRbNb3TlO9 are K +1, Rb +1, Nb +5, Tl +1 and O -2. A structure search gave the polymorphs and their orderings their names. “The learned potential” is the interatomic potential of that search. PET-MAD and PET-OMat are open learned potentials, and are named wherever they're used. Our DFT code, like VASP, is a plane-wave DFT code. These logs supplement a report on the compound, whose other calculations supply the inputs that aren't derived here.

F2-230, an ordering of polymorph F2, as relaxed in r²SCAN+rVV10 with no U, in fractional coordinates:
P1; a 8.185, b 8.207, c 11.934, α 90.0, β 90.0, γ 89.7
K 0.194 0.695 0.640
Rb 0.193 0.194 0.307
K 0.695 0.695 0.973
Rb 0.693 0.193 0.972
Rb 0.694 0.193 0.640
K 0.696 0.696 0.307
Rb 0.693 0.193 0.307
K 0.695 0.695 0.640
Nb 0.455 0.455 0.140
Nb 0.952 0.456 0.474
Nb 0.454 0.456 0.806
Nb 0.951 0.455 0.140
Nb 0.454 0.456 0.473
Nb 0.952 0.456 0.806
Nb 0.951 0.953 0.140
Nb 0.454 0.951 0.474
Nb 0.953 0.952 0.806
Nb 0.455 0.952 0.140
Nb 0.952 0.951 0.474
Nb 0.454 0.951 0.806
Tl 0.196 0.198 0.972
Tl 0.196 0.698 0.974
Tl 0.195 0.697 0.306
Tl 0.196 0.197 0.640
O 0.930 0.435 0.307
O 0.681 0.438 0.140
O 0.934 0.179 0.140
O 0.930 0.437 0.640
O 0.180 0.440 0.475
O 0.932 0.681 0.475
O 0.436 0.435 0.973
O 0.681 0.441 0.806
O 0.935 0.178 0.806
O 0.436 0.434 0.307
O 0.180 0.436 0.140
O 0.929 0.680 0.140
O 0.434 0.436 0.640
O 0.681 0.441 0.474
O 0.936 0.178 0.473
O 0.929 0.436 0.972
O 0.181 0.441 0.804
O 0.932 0.681 0.804
O 0.436 0.931 0.306
O 0.180 0.936 0.141
O 0.443 0.681 0.140
O 0.435 0.928 0.640
O 0.681 0.932 0.473
O 0.439 0.179 0.474
O 0.929 0.929 0.973
O 0.181 0.930 0.804
O 0.439 0.682 0.805
O 0.931 0.931 0.306
O 0.681 0.933 0.140
O 0.440 0.179 0.140
O 0.930 0.927 0.640
O 0.181 0.932 0.474
O 0.439 0.682 0.475
O 0.437 0.930 0.973
O 0.681 0.932 0.806
O 0.440 0.179 0.806
K has 12 O at 2.72–3.04 Å; Rb has 12 O at 2.78–3.05 Å; Nb has 6 O at 1.85–2.29 Å; Tl has 12 O at 2.75–3.11 Å.
By those neighbours, the K polyhedra share corners and faces with one another and form sheets; the Rb polyhedra share corners and faces with one another and form sheets; the Nb polyhedra share corners with one another and form a three-dimensional network; the Tl polyhedra share corners and faces with one another and form sheets. All the bonds between cations and anions together form a three-dimensional network.

F2-133, an ordering of polymorph F2, as relaxed in r²SCAN+rVV10 with no U, in fractional coordinates:
P1; a 8.193, b 8.200, c 11.934, α 90.0, β 90.0, γ 90.3
Rb 0.693 0.807 0.640
Rb 0.193 0.807 0.305
Rb 0.693 0.807 0.305
K 0.695 0.305 0.974
K 0.194 0.305 0.973
K 0.695 0.305 0.306
K 0.195 0.305 0.307
Rb 0.693 0.307 0.639
Nb 0.453 0.543 0.140
Nb 0.453 0.048 0.472
Nb 0.453 0.545 0.807
Nb 0.454 0.050 0.139
Nb 0.453 0.546 0.471
Nb 0.454 0.048 0.808
Nb 0.954 0.050 0.140
Nb 0.953 0.545 0.472
Nb 0.954 0.048 0.808
Nb 0.953 0.544 0.140
Nb 0.953 0.048 0.472
Nb 0.953 0.545 0.807
Tl 0.197 0.803 0.974
Tl 0.698 0.803 0.975
Tl 0.197 0.803 0.640
Tl 0.197 0.302 0.639
O 0.433 0.071 0.306
O 0.435 0.318 0.140
O 0.180 0.071 0.141
O 0.435 0.068 0.640
O 0.438 0.820 0.472
O 0.680 0.066 0.471
O 0.432 0.562 0.974
O 0.437 0.319 0.809
O 0.180 0.069 0.809
O 0.433 0.564 0.306
O 0.437 0.822 0.141
O 0.680 0.071 0.141
O 0.435 0.565 0.640
O 0.437 0.319 0.470
O 0.181 0.067 0.470
O 0.432 0.074 0.973
O 0.437 0.820 0.807
O 0.680 0.067 0.808
O 0.932 0.564 0.306
O 0.937 0.822 0.141
O 0.680 0.556 0.140
O 0.932 0.565 0.640
O 0.934 0.320 0.469
O 0.181 0.561 0.470
O 0.932 0.074 0.973
O 0.935 0.821 0.808
O 0.680 0.560 0.808
O 0.932 0.071 0.306
O 0.935 0.318 0.140
O 0.181 0.556 0.140
O 0.932 0.068 0.640
O 0.936 0.821 0.471
O 0.680 0.561 0.471
O 0.931 0.562 0.974
O 0.934 0.319 0.810
O 0.181 0.560 0.809
Rb has 12 O at 2.78–3.05 Å; K has 12 O at 2.72–3.03 Å; Nb has 6 O at 1.85–2.29 Å; Tl has 12 O at 2.74–3.12 Å.
By those neighbours, the Rb polyhedra share corners and faces with one another and form sheets; the K polyhedra share corners and faces with one another and form chains; the Nb polyhedra share corners with one another and form a three-dimensional network; the Tl polyhedra share corners and faces with one another and form sheets. All the bonds between cations and anions together form a three-dimensional network.

F2-36, an ordering of polymorph F2, as relaxed in r²SCAN+rVV10 with no U, in fractional coordinates:
C2; a 11.553, b 11.621, c 11.934, α 90.0, β 90.0, γ 90.0
Rb 4c 0.250 0.057 0.833
K 4c 0.250 0.055 0.166
Rb 2b 0.500 0.306 0.500
K 4c 0.500 0.805 0.834
Rb 2b 0.500 0.806 0.500
Nb 4c 0.501 0.046 0.668
Nb 4c 0.749 0.796 0.332
Nb 2a 0.500 0.045 0.000
Nb 4c 0.749 0.797 0.668
Nb 4c 0.748 0.797 0.000
Nb 4c 0.499 0.548 0.668
Nb 2a 0.500 0.548 0.000
Tl 4c 0.500 0.304 0.835
Tl 4c 0.249 0.053 0.501
O 4c 0.749 0.818 0.500
O 4c 0.622 0.941 0.670
O 4c 0.876 0.943 0.668
O 4c 0.747 0.816 0.166
O 4c 0.371 0.190 0.330
O 4c 0.627 0.692 0.330
O 4c 0.501 0.065 0.834
O 4c 0.621 0.940 0.999
O 4c 0.876 0.945 0.999
O 2b 0.500 0.065 0.500
O 4c 0.372 0.192 0.669
O 4c 0.626 0.694 0.669
O 4c 0.620 0.940 0.331
O 4c 0.879 0.942 0.332
O 4c 0.747 0.818 0.834
O 4c 0.369 0.189 0.001
O 4c 0.626 0.693 0.000
O 4c 0.499 0.571 0.834
O 2b 0.500 0.567 0.500
Rb has 12 O at 2.79–3.04 Å; K has 12 O at 2.72–3.04 Å; Nb has 6 O at 1.86–2.27 Å; Tl has 12 O at 2.74–3.11 Å.
By those neighbours, the Rb polyhedra share corners with one another and form sheets; the K polyhedra share corners and faces with one another and form sheets; the Nb polyhedra share corners with one another and form a three-dimensional network; the Tl polyhedra share corners and faces with one another and form a three-dimensional network. All the bonds between cations and anions together form a three-dimensional network.

S18, one ordering of polymorph F2, as relaxed in r²SCAN+rVV10 with no U, in fractional coordinates:
Cm; a 24.952, b 5.730, c 5.749, α 90.0, β 103.1, γ 90.0
K 2a 0.920 0.500 0.905
K 2a 0.919 0.000 0.403
Rb 2a 0.586 0.000 0.072
Rb 2a 0.754 0.500 0.740
Nb 2a 0.999 0.000 0.970
Nb 2a 0.667 0.500 0.137
Nb 2a 0.667 0.000 0.637
Nb 2a 0.835 0.000 0.803
Nb 2a 0.835 0.500 0.304
Nb 2a 0.999 0.500 0.471
Tl 2a 0.585 0.500 0.567
Tl 2a 0.754 0.000 0.235
O 4b 0.672 0.748 0.927
O 4b 0.503 0.748 0.758
O 2a 0.590 0.500 0.092
O 2a 0.757 0.500 0.256
O 4b 0.841 0.248 0.596
O 4b 0.672 0.246 0.425
O 2a 0.757 0.000 0.760
O 2a 0.923 0.000 0.928
O 4b 0.503 0.246 0.257
O 4b 0.841 0.745 0.094
O 2a 0.923 0.500 0.427
O 2a 0.590 0.000 0.589
K has 12 O at 2.73–3.00 Å; Rb has 12 O at 2.80–2.97 Å; Nb has 6 O at 1.87–2.20 Å; Tl has 12 O at 2.75–3.01 Å.
By those neighbours, the K polyhedra share corners and faces with one another and form sheets; the Rb polyhedra share corners with one another and form sheets; the Nb polyhedra share corners with one another and form a three-dimensional network; the Tl polyhedra share corners with one another and form sheets. All the bonds between cations and anions together form a three-dimensional network.

A calculation below may use another cell or other axes, or relax the structure again.

## Thermal expansion and heat capacity of polymorph F2

The phonons here are calculated in the learned interatomic potential that was used for the structure search.

A harmonic crystal doesn't expand. A real one does because its frequencies change with strain, so that straining it can lower the phonons' free energy at the cost of some elastic energy. Two routes are taken. The first expands to first order about the static structure, which gives every direction. The second finds the least of the free energy over several volumes, which also gives the bulk modulus against temperature, but it keeps the static shape of the cell at each volume. Neither includes the change of frequency that the phonons' own amplitudes bring.

Polymorph F2 is an ensemble of orderings. The values are for ordering F2-230 (P1, 60 atoms), ordering F2-133 (P1, 60 atoms), ordering F2-36 (C2, 60 atoms) and ordering S18 (Cm, 30 atoms), which stand for 71%, 15%, 13% and 1% of its weight at 300 K, each for itself and for any uncalculated orderings that are assigned to it. Its values are their averages with those weights, scaled to add up to one, at every temperature, and a spread is their weighted standard deviation. Each is a periodic ordering, so disorder within a crystal isn't included.

### Ordering F2-230

The ordering (P1, 60 atoms) was taken from DFT and relaxed again in the learned potential, since phonons need a structure at rest in the forces that are used. Its volume went from 13.361 to 13.290 Å³ per atom, a change of −0.5%, and the furthest that an atom moved within the cell was 0.101 Å. The conventional cell is then a = 8.100, b = 8.102 and c = 12.151 Å, with α = 89.8°, β = 89.8° and γ = 89.8°.

The force constants come from moving each of the 60 atoms of the primitive cell by ±0.02 Å along three axes, in a supercell of 3240 atoms whose shortest repeat is 36.3 Å. On a mesh of 8×8×4 wave vectors, which avoids Γ, the frequencies reach 26.79 THz and average 9.75 THz. As interpolated, the lowest is imaginary, at 0.60i THz, and the 0.01% of the modes that are imaginary or under 0.1 THz are left out of every sum.

The softest interpolated modes were calculated again in supercells that hold their wave vectors, which are given in the conventional cell's reciprocal axes.

| q | Atoms in the supercell | Lowest mode as interpolated (THz) | Calculated directly (THz) |
| --- | --- | --- | --- |
| (1/12, 1/12, 1/6) | 720 | 0.62i | 0.45 |
| (0, −1/8, −1/8) | 480 | 0.61i | 0.41 |

The mesh's modes are spread as follows, per atom of the crystal. Each mode is divided among the elements by their shares of its kinetic energy.

| Frequency (THz) | All | O | Tl | K | Rb | Nb |
| --- | --- | --- | --- | --- | --- | --- |
| 0.00 to 0.89 | 0.0021 | 0.0004 | 0.0006 | 0.0001 | 0.0002 | 0.0007 |
| 0.89 to 1.79 | 0.0294 | 0.0030 | 0.0168 | 0.0008 | 0.0020 | 0.0068 |
| 1.79 to 2.68 | 0.1901 | 0.0050 | 0.1640 | 0.0016 | 0.0053 | 0.0142 |
| 2.68 to 3.57 | 0.1091 | 0.0151 | 0.0099 | 0.0068 | 0.0410 | 0.0363 |
| 3.57 to 4.47 | 0.2452 | 0.0281 | 0.0035 | 0.0325 | 0.0972 | 0.0839 |
| 4.47 to 5.36 | 0.2665 | 0.0380 | 0.0019 | 0.0977 | 0.0327 | 0.0962 |
| 5.36 to 6.25 | 0.2142 | 0.0946 | 0.0014 | 0.0422 | 0.0134 | 0.0627 |
| 6.25 to 7.14 | 0.1777 | 0.0962 | 0.0008 | 0.0128 | 0.0050 | 0.0629 |
| 7.14 to 8.04 | 0.1408 | 0.1029 | 0.0003 | 0.0024 | 0.0012 | 0.0339 |
| 8.04 to 8.93 | 0.2301 | 0.1857 | 0.0002 | 0.0009 | 0.0005 | 0.0428 |
| 8.93 to 9.82 | 0.2451 | 0.1866 | 0.0002 | 0.0011 | 0.0007 | 0.0565 |
| 9.82 to 10.72 | 0.1714 | 0.1592 | 0.0001 | 0.0003 | 0.0002 | 0.0116 |
| 10.72 to 11.61 | 0.1286 | 0.1191 | 0.0000 | 0.0002 | 0.0001 | 0.0092 |
| 11.61 to 12.50 | 0.1090 | 0.1028 | 0.0000 | 0.0001 | 0.0001 | 0.0059 |
| 12.50 to 13.40 | 0.1404 | 0.1251 | 0.0001 | 0.0003 | 0.0002 | 0.0147 |
| 14.29 to 15.18 | 0.0069 | 0.0066 | 0.0000 | 0.0000 | 0.0000 | 0.0003 |
| 15.18 to 16.07 | 0.0777 | 0.0729 | 0.0000 | 0.0000 | 0.0000 | 0.0048 |
| 16.07 to 16.97 | 0.0605 | 0.0546 | 0.0000 | 0.0000 | 0.0000 | 0.0059 |
| 16.97 to 17.86 | 0.0691 | 0.0610 | 0.0000 | 0.0000 | 0.0000 | 0.0081 |
| 17.86 to 18.75 | 0.0738 | 0.0631 | 0.0000 | 0.0000 | 0.0000 | 0.0107 |
| 18.75 to 19.65 | 0.1122 | 0.0928 | 0.0000 | 0.0001 | 0.0000 | 0.0193 |
| 19.65 to 20.54 | 0.0001 | 0.0001 | 0.0000 | 0.0000 | 0.0000 | 0.0000 |
| 22.33 to 23.22 | 0.0010 | 0.0009 | 0.0000 | 0.0000 | 0.0000 | 0.0001 |
| 23.22 to 24.11 | 0.0068 | 0.0061 | 0.0000 | 0.0000 | 0.0000 | 0.0007 |
| 24.11 to 25.01 | 0.0357 | 0.0326 | 0.0000 | 0.0000 | 0.0000 | 0.0030 |
| 25.01 to 25.90 | 0.0980 | 0.0918 | 0.0000 | 0.0001 | 0.0000 | 0.0061 |
| 25.90 to 26.79 | 0.0579 | 0.0556 | 0.0000 | 0.0000 | 0.0000 | 0.0023 |

#### Heat capacity and entropy

With x = hν/kT, a mode adds k·x²eˣ/(eˣ − 1)² to the heat capacity, k[x/(eˣ − 1) − ln(1 − e⁻ˣ)] to the entropy, and hν/2 + kT ln(1 − e⁻ˣ) to the free energy. These are averaged over the mesh, and given per atom. The mean square frequency is 133.57 THz², which corresponds to a Debye temperature of (h/k)·√(5⟨ν²⟩/3) = 716 K.

| T (K) | Free energy (meV) | Energy (meV) | Entropy (k) | Cv (k) | Cv (J/(g K)) |
| --- | --- | --- | --- | --- | --- |
| 0 | 60.50 | 60.50 | 0.0000 | 0.0000 | 0.0000 |
| 30 | 60.47 | 60.60 | 0.0508 | 0.1438 | 0.0239 |
| 40 | 60.41 | 60.78 | 0.1083 | 0.2654 | 0.0440 |
| 50 | 60.28 | 61.07 | 0.1821 | 0.4030 | 0.0669 |
| 75 | 59.65 | 62.32 | 0.4138 | 0.7638 | 0.1267 |
| 100 | 58.47 | 64.34 | 0.6804 | 1.0984 | 0.1823 |
| 125 | 56.71 | 67.02 | 0.9572 | 1.3842 | 0.2297 |
| 150 | 54.35 | 70.27 | 1.2312 | 1.6211 | 0.2690 |
| 200 | 47.91 | 78.07 | 1.7496 | 1.9775 | 0.3281 |
| 250 | 39.35 | 87.15 | 2.2189 | 2.2228 | 0.3688 |
| 300 | 28.86 | 97.12 | 2.6403 | 2.3957 | 0.3975 |
| 350 | 16.65 | 107.72 | 3.0195 | 2.5201 | 0.4181 |
| 400 | 2.89 | 118.79 | 3.3623 | 2.6117 | 0.4333 |
| 450 | −12.27 | 130.20 | 3.6740 | 2.6806 | 0.4448 |
| 500 | −28.73 | 141.87 | 3.9593 | 2.7333 | 0.4535 |
| 600 | −65.08 | 165.76 | 4.4647 | 2.8069 | 0.4657 |
| 700 | −105.48 | 190.17 | 4.9012 | 2.8543 | 0.4736 |
| 800 | −149.40 | 214.91 | 5.2845 | 2.8864 | 0.4789 |
| 900 | −196.43 | 239.89 | 5.6259 | 2.9091 | 0.4827 |
| 1000 | −246.26 | 265.03 | 5.9333 | 2.9256 | 0.4854 |

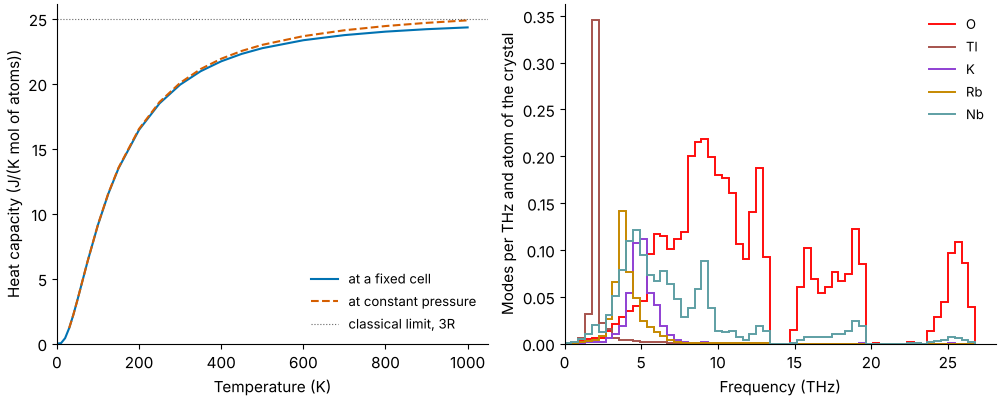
The lattice's heat capacity in ordering F2-230 (left), and the density of the phonons from which it comes, divided among the elements by their shares of each mode's kinetic energy (right).

#### Stiffness

The cell was strained by ±0.6% in each of the six Voigt directions, with shears as engineering strains, and its atoms were relaxed each time. x, y and z are the Cartesian axes in which the conventional cell's unit vectors are a = (−1.000, 0.002, 0.002), b = (−0.006, −1.000, 0.002), c = (−0.002, −0.002, 1.000). Stresses are in GPa, and positive in tension.

| Strain | xx | yy | zz | yz | xz | xy | Energy (meV/atom) | Largest shift (Å) |
| --- | --- | --- | --- | --- | --- | --- | --- | --- |
| +xx | 0.789 | 0.626 | 0.629 | −0.023 | 0.038 | −0.035 | 0.202 | 0.011 |
| −xx | −0.871 | −0.667 | −0.669 | 0.026 | −0.043 | 0.040 | 0.216 | 0.012 |
| +yy | 0.627 | 0.778 | 0.630 | 0.038 | −0.023 | −0.041 | 0.199 | 0.012 |
| −yy | −0.666 | −0.860 | −0.668 | −0.042 | 0.026 | 0.045 | 0.213 | 0.012 |
| +zz | 0.630 | 0.630 | 0.785 | 0.039 | 0.038 | 0.024 | 0.201 | 0.011 |
| −zz | −0.668 | −0.668 | −0.864 | −0.043 | −0.042 | −0.027 | 0.214 | 0.012 |
| +yz | −0.025 | 0.036 | 0.036 | 0.551 | −0.008 | 0.008 | 0.140 | 0.002 |
| −yz | 0.025 | −0.045 | −0.045 | −0.550 | 0.007 | −0.007 | 0.140 | 0.002 |
| +xz | 0.036 | −0.025 | 0.035 | −0.008 | 0.553 | 0.007 | 0.140 | 0.002 |
| −xz | −0.044 | 0.024 | −0.043 | 0.008 | −0.552 | −0.007 | 0.140 | 0.002 |
| +xy | −0.042 | −0.048 | 0.025 | 0.008 | 0.007 | 0.549 | 0.139 | 0.002 |
| −xy | 0.033 | 0.039 | −0.025 | −0.008 | −0.007 | −0.550 | 0.140 | 0.002 |

Each column of the stiffness is the difference between two such stresses over 0.012. So C₁₁ = (0.789 − (−0.871))/0.012 = 138.3 GPa. Making the matrix symmetric and giving it the relaxed structure's symmetry changes no entry by more than 0.1 GPa.

| C (GPa) | xx | yy | zz | yz | xz | xy |
| --- | --- | --- | --- | --- | --- | --- |
| xx | 138.3 | 107.7 | 108.1 | −4.1 | 6.7 | −6.2 |
| yy | 107.7 | 136.5 | 108.2 | 6.7 | −4.1 | −7.2 |
| zz | 108.1 | 108.2 | 137.4 | 6.8 | 6.6 | 4.2 |
| yz | −4.1 | 6.7 | 6.8 | 91.8 | −1.3 | 1.3 |
| xz | 6.7 | −4.1 | 6.6 | −1.3 | 92.0 | 1.2 |
| xy | −6.2 | −7.2 | 4.2 | 1.3 | 1.2 | 91.7 |

Its least eigenvalue is 26.9 GPa, so it resists every strain. Its inverse is the compliance S, and one over the sum of S's upper left nine entries is the static bulk modulus under even pressure, 117.5 GPa.

#### Grüneisen parameters

The force constants were calculated again in each of the twelve strained cells. A mode with eigenvector e and angular frequency ω then has γᵢ = −⟨e|∂D/∂εᵢ|e⟩/(2ω²) = −∂ln ω/∂εᵢ, where D is the dynamical matrix, and its volume parameter is the mean of γ along x, y and z. The optical modes at Γ are these. Modes within 0.005 THz share their mean. No separate long-range electric term is added to the phonons, so the splitting of longitudinal from transverse optical modes is missing at Γ and rough near it.

| Mode | THz | Mostly | γ xx | γ yy | γ zz | γ volume |
| --- | --- | --- | --- | --- | --- | --- |
| 4 | 2.01 | Tl 93% | 1.85 | 1.59 | 1.75 | 1.73 |
| 5 | 2.02 | Tl 94% | 1.91 | 1.67 | 1.71 | 1.76 |
| 6 | 2.04 | Tl 93% | 1.61 | 1.27 | 1.75 | 1.54 |
| 7 | 2.09 | Tl 94% | 1.33 | 2.35 | 2.18 | 1.95 |
| 8 | 2.14 | Tl 97% | 1.77 | 1.87 | 1.99 | 1.88 |
| 9 | 2.17 | Tl 95% | 2.29 | 1.90 | 1.53 | 1.91 |
| 10 | 2.19 | Tl 96% | 1.87 | 1.73 | 1.92 | 1.84 |
| 11 | 2.23 | Tl 95% | 2.03 | 1.77 | 1.99 | 1.93 |
| 12 | 2.23 | Tl 95% | 1.70 | 1.75 | 1.65 | 1.70 |
| 13 | 2.44 | Tl 71% | 1.55 | 2.19 | 2.16 | 1.97 |
| 14 | 2.49 | Tl 71% | 1.66 | 1.45 | 1.56 | 1.56 |
| 15 | 2.71 | Tl 69% | 1.72 | 1.53 | 1.49 | 1.58 |
| 16 | 3.15 | Nb 42% | 0.87 | 0.25 | 1.89 | 1.00 |
| 17 | 3.18 | Nb 47% | −0.02 | 0.70 | 1.79 | 0.82 |
| 18 | 3.27 | Nb 47% | 0.13 | 0.65 | 2.17 | 0.98 |
| 19 | 3.32 | Nb 47% | 0.72 | 0.11 | 1.62 | 0.82 |
| 20 | 3.74 | Rb 67% | 2.72 | 1.89 | 2.76 | 2.45 |
| 21 | 3.80 | Rb 49% | 1.21 | 1.30 | 1.64 | 1.38 |
| 22 | 3.82 | Nb 53% | 0.27 | 0.87 | 1.08 | 0.74 |
| 23 | 3.85 | Rb 71% | 2.03 | 2.19 | 1.91 | 2.05 |
| 24 | 3.88 | Nb 44% | 0.77 | 1.25 | 0.44 | 0.82 |
| 25 | 3.90 | Nb 61% | 0.90 | 1.37 | −0.86 | 0.47 |
| 26 | 3.91 | Nb 50% | 1.31 | 1.43 | −0.45 | 0.76 |
| 27 | 3.94 | Rb 59% | 1.77 | 1.27 | 0.84 | 1.29 |
| 28 | 3.98 | Nb 74% | −0.01 | −0.36 | 0.50 | 0.04 |
| 29 | 4.03 | Rb 60% | 1.30 | 1.48 | 2.24 | 1.67 |
| 30 | 4.10 | Rb 59% | 1.25 | 1.90 | 1.81 | 1.65 |
| 31 | 4.13 | Rb 53% | 1.19 | 1.54 | 2.25 | 1.66 |
| 32 | 4.17 | Rb 54% | 0.79 | 1.55 | 1.98 | 1.44 |
| 33 | 4.29 | Rb 67% | 1.46 | 1.63 | 1.89 | 1.66 |
| 34 | 4.37 | Rb 48% | 0.45 | 1.16 | 1.42 | 1.01 |
| 35 | 4.44 | Nb 46% | 0.03 | 0.06 | 1.25 | 0.45 |
| 36 | 4.47 | Nb 52% | −0.52 | 0.42 | 0.89 | 0.26 |
| 37 | 4.48 | Nb 66% | −1.71 | −0.59 | 1.34 | −0.32 |
| 38 | 4.53 | Nb 85% | −1.33 | −2.89 | 0.92 | −1.10 |
| 39 | 4.60 | Nb 75% | −0.94 | −2.11 | 1.14 | −0.64 |
| 40 | 4.68 | K 55% | 0.87 | 1.81 | 2.30 | 1.66 |
| 41 | 4.70 | Nb 72% | 0.99 | 0.95 | −4.06 | −0.71 |
| 42 | 4.74 | K 56% | 0.99 | 1.42 | 2.26 | 1.56 |
| 43 | 4.76 | K 53% | 1.71 | 1.35 | 1.43 | 1.49 |
| 44 | 4.84 | K 65% | 1.71 | 1.76 | 1.95 | 1.81 |
| 45 | 4.87 | K 67% | 1.80 | 1.59 | 2.11 | 1.83 |
| 46 | 4.92 | K 63% | 1.40 | 1.21 | 1.69 | 1.43 |
| 47 | 4.96 | K 68% | 1.40 | 1.34 | 1.81 | 1.52 |
| 48 | 4.98 | K 72% | 1.52 | 1.45 | 1.87 | 1.61 |
| 49 | 5.02 | K 78% | 1.74 | 1.60 | 1.62 | 1.65 |
| 50 | 5.25 | K 66% | 1.67 | 1.66 | 2.26 | 1.86 |
| 51 | 5.31 | K 59% | 1.99 | 1.77 | 1.55 | 1.77 |
| 52 | 5.35 | K 66% | 1.58 | 1.49 | 1.55 | 1.54 |
| 53 | 5.42 | O 78% | 0.41 | 0.38 | 1.05 | 0.61 |
| 54 | 5.48 | O 68% | 0.62 | 0.54 | 1.16 | 0.77 |
| 55 | 5.59 | O 74% | 0.86 | 0.97 | 1.30 | 1.04 |
| 56 | 5.66 | O 79% | 0.16 | 0.39 | 1.30 | 0.62 |
| 57 | 5.77 | O 65% | 1.07 | 1.20 | 1.92 | 1.40 |
| 58 | 5.81 | O 86% | 1.23 | 0.74 | 0.64 | 0.87 |
| 59 | 5.93 | O 71% | 1.39 | 1.28 | 1.41 | 1.36 |
| 60 | 5.97 | O 69% | 1.28 | 1.21 | 1.36 | 1.29 |
| 61 | 6.00 | O 59% | 1.06 | 1.32 | 1.84 | 1.41 |
| 62 | 6.06 | O 65% | 0.86 | 1.36 | 1.43 | 1.22 |
| 63 | 6.14 | O 55% | 1.57 | 1.20 | 2.38 | 1.72 |
| 64 | 6.28 | Nb 50% | 1.21 | 1.34 | 4.86 | 2.47 |
| 65 | 6.34 | Nb 48% | 1.18 | 1.23 | 4.44 | 2.29 |
| 66 | 6.54 | O 51% | 1.31 | 1.17 | 4.73 | 2.40 |
| 67 | 6.59 | O 45% | 1.44 | 1.95 | 4.48 | 2.62 |
| 68 | 6.67 | O 47% | 1.81 | 1.82 | 3.99 | 2.54 |
| 69 | 6.71 | O 65% | 1.28 | 1.25 | 2.96 | 1.83 |
| 70 | 6.77 | Nb 59% | 3.02 | 3.50 | 1.21 | 2.58 |
| 71 | 6.82 | Nb 56% | 3.29 | 3.43 | 1.04 | 2.59 |
| 72 | 6.93 | Nb 45% | 3.99 | 3.37 | 1.56 | 2.98 |
| 73 | 6.95 | Nb 50% | 0.80 | 0.87 | 5.21 | 2.29 |
| 74 | 7.03 | Nb 55% | 0.79 | 0.88 | 5.66 | 2.44 |
| 75 | 7.48 | O 56% | 1.95 | 2.20 | 0.65 | 1.60 |
| 76 | 7.56 | Nb 52% | 3.52 | 3.71 | 0.41 | 2.55 |
| 77 | 7.59 | O 50% | 3.11 | 2.46 | 0.50 | 2.03 |
| 78 | 7.61 | O 54% | 2.01 | 2.66 | 0.73 | 1.80 |
| 79 | 7.65 | O 53% | 2.00 | 2.60 | 0.59 | 1.73 |
| 80 | 7.67 | O 53% | 2.50 | 2.59 | 0.92 | 2.00 |
| 81 | 7.71 | O 53% | 2.40 | 1.22 | 0.64 | 1.42 |
| 82 | 7.95 | O 71% | 1.05 | −2.55 | −5.23 | −2.24 |
| 83 | 8.00 | O 71% | −5.27 | −1.83 | 0.31 | −2.26 |
| 84 | 8.19 | O 89% | −0.64 | −1.27 | 0.47 | −0.48 |
| 85 | 8.23 | O 85% | −1.60 | −0.89 | 0.08 | −0.80 |
| 86 | 8.26 | O 85% | −2.71 | −2.18 | 1.89 | −1.00 |
| 87 | 8.31 | O 91% | −1.01 | 0.63 | −0.81 | −0.40 |
| 88 | 8.40 | O 88% | 0.35 | −0.41 | −1.95 | −0.67 |
| 89 | 8.75 | O 95% | 0.03 | 0.24 | 0.71 | 0.33 |
| 90 | 8.80 | O 95% | 0.35 | 0.32 | 0.71 | 0.46 |
| 91 | 8.89 | O 94% | 0.70 | 0.12 | 0.35 | 0.39 |
| 92 | 8.94 | O 95% | 0.19 | 1.03 | 0.10 | 0.44 |
| 93 | 8.96 | O 80% | −1.44 | −1.00 | 0.32 | −0.71 |
| 94 | 9.01 | O 78% | −1.39 | −0.78 | 0.66 | −0.50 |
| 95 | 9.06 | O 71% | 0.17 | 0.29 | −0.92 | −0.15 |
| 96 | 9.09 | O 75% | −0.92 | −0.85 | 0.18 | −0.53 |
| 97 | 9.12 | O 81% | 0.09 | −0.65 | −0.01 | −0.19 |
| 98 | 9.15 | O 80% | −1.19 | 0.32 | −0.39 | −0.42 |
| 99 | 9.23 | O 90% | 0.15 | 0.19 | 0.42 | 0.25 |
| 100 | 9.23 | O 84% | 0.15 | 0.19 | 0.42 | 0.25 |
| 101 | 9.27 | O 84% | 0.43 | 0.70 | 0.47 | 0.53 |
| 102 | 9.28 | O 86% | 0.46 | −0.34 | 0.31 | 0.14 |
| 103 | 9.31 | O 75% | 0.86 | 0.91 | 0.49 | 0.75 |
| 104 | 9.32 | O 75% | 0.53 | 0.58 | 0.00 | 0.37 |
| 105 | 9.36 | O 52% | 0.88 | 1.07 | 0.36 | 0.77 |
| 106 | 9.49 | O 79% | 1.13 | 0.38 | 0.32 | 0.61 |
| 107 | 9.62 | O 95% | 0.37 | 0.18 | 0.71 | 0.42 |
| 108 | 9.66 | O 93% | 0.66 | 0.23 | 0.56 | 0.48 |
| 109 | 9.70 | O 94% | 0.52 | 0.07 | −0.20 | 0.13 |
| 110 | 9.76 | O 94% | 0.43 | −0.34 | 0.06 | 0.05 |
| 111 | 9.78 | O 87% | 0.76 | 0.28 | 0.16 | 0.40 |
| 112 | 9.81 | O 88% | 0.77 | 0.64 | 0.13 | 0.51 |
| 113 | 9.87 | O 94% | 0.84 | −0.07 | 0.05 | 0.27 |
| 114 | 9.88 | O 91% | 1.05 | 0.15 | −0.17 | 0.34 |
| 115 | 9.91 | O 88% | 0.00 | 0.60 | 0.46 | 0.35 |
| 116 | 9.96 | O 92% | −0.12 | 0.99 | 0.23 | 0.37 |
| 117 | 10.02 | O 95% | 0.28 | 0.43 | 0.13 | 0.28 |
| 118 | 10.04 | O 95% | −0.05 | −0.02 | −0.04 | −0.04 |
| 119 | 10.07 | O 97% | 0.07 | 0.60 | 0.25 | 0.31 |
| 120 | 10.12 | O 93% | −0.11 | 0.31 | 0.27 | 0.15 |
| 121 | 10.27 | O 93% | 0.03 | −0.49 | 0.33 | −0.04 |
| 122 | 10.31 | O 90% | −0.03 | −0.38 | 0.50 | 0.03 |
| 123 | 10.35 | O 92% | −0.09 | −0.13 | 0.48 | 0.09 |
| 124 | 10.47 | O 88% | 0.13 | 0.48 | −0.20 | 0.14 |
| 125 | 10.63 | O 81% | 0.23 | 0.45 | 0.14 | 0.27 |
| 126 | 10.77 | O 75% | 0.35 | 0.45 | 0.09 | 0.30 |
| 127 | 11.00 | O 73% | 1.03 | 0.41 | 0.04 | 0.49 |
| 128 | 11.11 | O 75% | 0.98 | 0.66 | 0.11 | 0.58 |
| 129 | 11.30 | O 67% | 0.76 | 0.75 | 0.34 | 0.62 |
| 130 | 11.79 | O 96% | 0.04 | 0.75 | 0.72 | 0.50 |
| 131 | 11.97 | O 98% | 0.37 | 0.48 | 0.76 | 0.54 |
| 132 | 11.99 | O 96% | 0.50 | 0.20 | 0.80 | 0.50 |
| 133 | 12.13 | O 96% | 0.47 | 0.23 | 0.77 | 0.49 |
| 134 | 12.43 | O 98% | 0.67 | 0.81 | 0.08 | 0.52 |
| 135 | 12.50 | O 97% | 0.75 | 0.74 | 0.19 | 0.56 |
| 136 | 12.64 | O 86% | 0.63 | 0.32 | 0.80 | 0.59 |
| 137 | 12.69 | O 84% | 0.34 | 0.21 | 0.46 | 0.34 |
| 138 | 12.86 | O 92% | 0.28 | 1.11 | 0.43 | 0.61 |
| 139 | 12.92 | O 91% | 0.67 | 0.74 | 0.27 | 0.56 |
| 140 | 12.96 | O 92% | 0.31 | 0.98 | 0.42 | 0.57 |
| 141 | 13.08 | O 87% | 0.64 | 0.35 | 0.95 | 0.64 |
| 142 | 13.11 | O 86% | 0.55 | 0.46 | 1.05 | 0.68 |
| 143 | 13.18 | O 74% | 2.11 | 0.20 | 0.23 | 0.85 |
| 144 | 13.30 | O 81% | 0.42 | 1.55 | 0.43 | 0.80 |
| 145 | 14.75 | O 97% | −0.42 | 1.23 | 0.09 | 0.30 |
| 146 | 14.82 | O 97% | 1.26 | −0.08 | −0.20 | 0.33 |
| 147 | 14.93 | O 98% | −0.34 | −0.08 | 1.59 | 0.39 |
| 148 | 15.02 | O 97% | −0.43 | −0.04 | 1.61 | 0.38 |
| 149 | 15.41 | O 98% | −0.77 | 1.31 | 0.91 | 0.48 |
| 150 | 15.43 | O 94% | −2.49 | 0.73 | 0.87 | −0.30 |
| 151 | 15.47 | O 97% | 1.24 | −0.28 | 0.16 | 0.37 |
| 152 | 15.59 | O 94% | 0.38 | 0.07 | −1.80 | −0.45 |
| 153 | 15.68 | O 94% | −3.11 | 0.58 | 1.52 | −0.34 |
| 154 | 15.75 | O 94% | 0.15 | −2.94 | 1.88 | −0.30 |
| 155 | 15.87 | O 94% | 1.62 | −2.53 | −0.06 | −0.32 |
| 156 | 17.22 | O 93% | −0.99 | 0.39 | −0.91 | −0.50 |
| 157 | 17.30 | O 93% | 0.65 | −1.20 | −0.92 | −0.49 |
| 158 | 17.38 | O 94% | −0.79 | −1.41 | 0.76 | −0.48 |
| 159 | 17.48 | O 94% | −1.08 | −0.94 | 0.63 | −0.46 |
| 160 | 18.53 | O 81% | 0.92 | 0.92 | −2.59 | −0.25 |
| 161 | 18.75 | O 81% | 0.78 | 1.05 | −2.53 | −0.24 |
| 162 | 18.82 | O 96% | −0.50 | −0.59 | −0.76 | −0.62 |
| 163 | 19.07 | O 81% | 0.00 | −0.25 | −0.24 | −0.17 |
| 164 | 19.09 | O 81% | −0.72 | 1.10 | −0.90 | −0.17 |
| 165 | 19.19 | O 80% | −0.17 | −0.06 | −0.20 | −0.14 |
| 166 | 19.26 | O 80% | −0.97 | −0.44 | 0.86 | −0.18 |
| 167 | 19.32 | O 80% | −0.49 | −0.41 | 0.40 | −0.17 |
| 168 | 19.41 | O 80% | 1.24 | −1.01 | −0.61 | −0.13 |
| 169 | 19.55 | O 80% | −1.00 | −0.63 | 1.23 | −0.13 |
| 170 | 24.41 | O 91% | 0.67 | 0.71 | −0.36 | 0.34 |
| 171 | 24.71 | O 93% | 0.36 | 0.77 | 0.47 | 0.53 |
| 172 | 24.77 | O 93% | 0.34 | 0.83 | 0.45 | 0.54 |
| 173 | 24.82 | O 93% | 0.86 | −0.03 | 0.73 | 0.52 |
| 174 | 25.64 | O 96% | 0.51 | 0.76 | 0.72 | 0.66 |
| 175 | 25.68 | O 96% | 0.76 | 0.50 | 0.71 | 0.66 |
| 176 | 25.78 | O 96% | 0.56 | 0.78 | 0.69 | 0.67 |
| 177 | 25.84 | O 96% | 0.76 | 0.54 | 0.70 | 0.67 |
| 178 | 25.98 | O 97% | 0.65 | 0.62 | 0.76 | 0.68 |
| 179 | 26.55 | O 97% | 0.72 | 0.70 | 0.77 | 0.73 |
| 180 | 26.67 | O 97% | 0.73 | 0.71 | 0.76 | 0.73 |

Over the whole mesh, with the branches numbered by frequency at each wave vector:

| Branch | Range (THz) | Mean γ | Its standard deviation | Heat capacity at 300 K (k) | Mostly |
| --- | --- | --- | --- | --- | --- |
| 1 | 0.60i to 1.87 | 3.08 | 1.67 | 0.972 | Tl 56% |
| 2 | 0.44 to 1.91 | 2.02 | 0.69 | 0.994 | Tl 64% |
| 3 | 0.74 to 1.99 | 2.14 | 0.38 | 0.993 | Tl 76% |
| 4 | 1.62 to 2.01 | 1.89 | 0.33 | 0.992 | Tl 84% |
| 5 | 1.79 to 2.06 | 1.89 | 0.23 | 0.992 | Tl 89% |
| 6 | 1.99 to 2.08 | 1.93 | 0.11 | 0.991 | Tl 93% |
| 7 | 2.03 to 2.11 | 1.90 | 0.13 | 0.991 | Tl 94% |
| 8 | 2.05 to 2.14 | 1.83 | 0.11 | 0.991 | Tl 94% |
| 9 | 2.07 to 2.16 | 1.86 | 0.09 | 0.991 | Tl 95% |
| 10 | 2.08 to 2.18 | 1.81 | 0.12 | 0.990 | Tl 95% |
| 11 | 2.12 to 2.22 | 1.66 | 0.12 | 0.990 | Tl 95% |
| 12 | 2.16 to 2.24 | 1.58 | 0.09 | 0.990 | Tl 96% |
| 13 | 2.32 to 2.97 | 1.92 | 0.55 | 0.986 | Tl 34% |
| 14 | 2.46 to 3.06 | 2.01 | 0.55 | 0.984 | Tl 33% |
| 15 | 2.63 to 3.22 | 2.08 | 0.54 | 0.982 | Nb 32% |
| 16 | 2.73 to 3.32 | 1.84 | 0.49 | 0.980 | Nb 34% |
| 17 | 2.84 to 3.40 | 2.04 | 0.45 | 0.979 | Rb 37% |
| 18 | 3.16 to 3.54 | 1.82 | 0.51 | 0.976 | Rb 41% |
| 19 | 3.31 to 3.63 | 1.79 | 0.48 | 0.975 | Rb 44% |
| 20 | 3.41 to 3.70 | 1.85 | 0.43 | 0.974 | Rb 48% |
| 21 | 3.44 to 3.76 | 1.83 | 0.41 | 0.973 | Rb 49% |
| 22 | 3.56 to 3.81 | 1.81 | 0.37 | 0.972 | Rb 51% |
| 23 | 3.65 to 3.86 | 1.82 | 0.30 | 0.971 | Rb 53% |
| 24 | 3.70 to 3.90 | 1.79 | 0.37 | 0.970 | Rb 53% |
| 25 | 3.77 to 3.93 | 1.72 | 0.30 | 0.969 | Rb 57% |
| 26 | 3.81 to 3.99 | 1.69 | 0.29 | 0.968 | Rb 59% |
| 27 | 3.89 to 4.09 | 1.71 | 0.39 | 0.967 | Rb 46% |
| 28 | 3.92 to 4.20 | 1.58 | 0.53 | 0.966 | Nb 40% |
| 29 | 3.99 to 4.29 | 1.64 | 0.43 | 0.964 | Nb 40% |
| 30 | 4.04 to 4.32 | 1.61 | 0.45 | 0.964 | Nb 39% |
| 31 | 4.10 to 4.39 | 1.62 | 0.38 | 0.962 | Nb 39% |
| 32 | 4.16 to 4.42 | 1.57 | 0.41 | 0.962 | Nb 40% |
| 33 | 4.23 to 4.44 | 1.58 | 0.42 | 0.961 | Nb 39% |
| 34 | 4.27 to 4.51 | 1.56 | 0.46 | 0.960 | Nb 40% |
| 35 | 4.31 to 4.58 | 1.57 | 0.48 | 0.959 | Nb 38% |
| 36 | 4.37 to 4.64 | 1.52 | 0.51 | 0.958 | Nb 39% |
| 37 | 4.45 to 4.72 | 1.42 | 0.56 | 0.957 | Nb 42% |
| 38 | 4.50 to 4.76 | 1.36 | 0.65 | 0.955 | Nb 43% |
| 39 | 4.60 to 4.83 | 1.49 | 0.55 | 0.954 | Nb 40% |
| 40 | 4.65 to 4.90 | 1.65 | 0.55 | 0.953 | Nb 38% |
| 41 | 4.69 to 4.96 | 1.63 | 0.56 | 0.952 | Nb 38% |
| 42 | 4.74 to 5.02 | 1.78 | 0.42 | 0.952 | K 39% |
| 43 | 4.77 to 5.06 | 1.81 | 0.40 | 0.951 | K 41% |
| 44 | 4.83 to 5.15 | 1.79 | 0.38 | 0.950 | K 42% |
| 45 | 4.87 to 5.22 | 1.86 | 0.33 | 0.949 | K 44% |
| 46 | 4.91 to 5.24 | 1.85 | 0.36 | 0.947 | K 40% |
| 47 | 4.95 to 5.28 | 1.81 | 0.30 | 0.946 | K 42% |
| 48 | 4.98 to 5.34 | 1.84 | 0.36 | 0.945 | K 42% |
| 49 | 5.03 to 5.42 | 1.93 | 0.33 | 0.944 | K 44% |
| 50 | 5.15 to 5.44 | 2.01 | 0.31 | 0.942 | K 35% |
| 51 | 5.22 to 5.52 | 2.00 | 0.31 | 0.941 | Nb 35% |
| 52 | 5.31 to 5.57 | 1.94 | 0.34 | 0.940 | Nb 33% |
| 53 | 5.33 to 5.67 | 1.84 | 0.42 | 0.938 | O 37% |
| 54 | 5.37 to 5.73 | 1.85 | 0.33 | 0.937 | O 33% |
| 55 | 5.42 to 5.82 | 1.66 | 0.51 | 0.935 | O 44% |
| 56 | 5.50 to 5.87 | 1.68 | 0.47 | 0.933 | O 45% |
| 57 | 5.53 to 5.92 | 1.60 | 0.42 | 0.932 | O 48% |
| 58 | 5.57 to 5.99 | 1.55 | 0.43 | 0.931 | O 49% |
| 59 | 5.62 to 6.05 | 1.66 | 0.41 | 0.929 | O 47% |
| 60 | 5.68 to 6.09 | 1.59 | 0.44 | 0.928 | O 51% |
| 61 | 5.71 to 6.14 | 1.62 | 0.47 | 0.927 | O 51% |
| 62 | 5.73 to 6.19 | 1.65 | 0.43 | 0.925 | O 50% |
| 63 | 5.83 to 6.34 | 1.60 | 0.52 | 0.924 | O 53% |
| 64 | 6.10 to 6.53 | 1.90 | 0.36 | 0.920 | O 50% |
| 65 | 6.14 to 6.65 | 1.90 | 0.39 | 0.918 | O 51% |
| 66 | 6.26 to 6.67 | 1.92 | 0.38 | 0.915 | O 53% |
| 67 | 6.36 to 6.70 | 2.03 | 0.35 | 0.914 | O 50% |
| 68 | 6.47 to 6.74 | 2.01 | 0.44 | 0.912 | O 53% |
| 69 | 6.51 to 6.78 | 2.03 | 0.43 | 0.911 | O 53% |
| 70 | 6.55 to 6.83 | 1.93 | 0.50 | 0.909 | O 54% |
| 71 | 6.58 to 6.88 | 1.90 | 0.42 | 0.908 | O 54% |
| 72 | 6.70 to 7.01 | 1.89 | 0.51 | 0.906 | O 54% |
| 73 | 6.82 to 7.18 | 1.65 | 0.48 | 0.903 | O 55% |
| 74 | 6.93 to 7.29 | 1.75 | 0.77 | 0.899 | O 57% |
| 75 | 7.02 to 7.43 | 1.42 | 0.63 | 0.896 | O 65% |
| 76 | 7.08 to 7.49 | 1.30 | 0.56 | 0.894 | O 68% |
| 77 | 7.22 to 7.62 | 1.22 | 0.42 | 0.891 | O 70% |
| 78 | 7.34 to 7.72 | 1.26 | 0.49 | 0.888 | O 70% |
| 79 | 7.40 to 7.85 | 1.11 | 0.48 | 0.886 | O 75% |
| 80 | 7.51 to 7.96 | 1.01 | 0.45 | 0.883 | O 77% |
| 81 | 7.62 to 8.13 | 0.93 | 0.69 | 0.880 | O 79% |
| 82 | 7.70 to 8.21 | 0.48 | 0.74 | 0.876 | O 84% |
| 83 | 7.82 to 8.28 | 0.43 | 0.44 | 0.873 | O 86% |
| 84 | 7.87 to 8.33 | 0.26 | 0.50 | 0.871 | O 86% |
| 85 | 7.93 to 8.39 | 0.32 | 0.47 | 0.869 | O 85% |
| 86 | 8.04 to 8.45 | 0.19 | 0.43 | 0.867 | O 85% |
| 87 | 8.10 to 8.50 | 0.17 | 0.44 | 0.865 | O 84% |
| 88 | 8.13 to 8.70 | 0.08 | 0.40 | 0.862 | O 83% |
| 89 | 8.16 to 8.78 | 0.10 | 0.32 | 0.860 | O 84% |
| 90 | 8.25 to 8.83 | 0.08 | 0.33 | 0.858 | O 82% |
| 91 | 8.28 to 8.90 | 0.01 | 0.33 | 0.856 | O 81% |
| 92 | 8.31 to 8.94 | 0.02 | 0.38 | 0.854 | O 79% |
| 93 | 8.37 to 9.01 | 0.06 | 0.31 | 0.852 | O 79% |
| 94 | 8.43 to 9.05 | 0.02 | 0.32 | 0.851 | O 77% |
| 95 | 8.49 to 9.08 | 0.14 | 0.33 | 0.849 | O 75% |
| 96 | 8.54 to 9.14 | 0.22 | 0.34 | 0.847 | O 74% |
| 97 | 8.63 to 9.18 | 0.26 | 0.28 | 0.846 | O 74% |
| 98 | 8.71 to 9.21 | 0.35 | 0.24 | 0.844 | O 72% |
| 99 | 8.74 to 9.27 | 0.39 | 0.25 | 0.842 | O 71% |
| 100 | 8.82 to 9.30 | 0.46 | 0.25 | 0.840 | O 69% |
| 101 | 8.82 to 9.35 | 0.44 | 0.25 | 0.839 | O 69% |
| 102 | 8.86 to 9.38 | 0.42 | 0.25 | 0.837 | O 70% |
| 103 | 8.93 to 9.43 | 0.42 | 0.23 | 0.836 | O 71% |
| 104 | 9.01 to 9.45 | 0.38 | 0.26 | 0.835 | O 72% |
| 105 | 9.06 to 9.49 | 0.41 | 0.28 | 0.833 | O 73% |
| 106 | 9.12 to 9.58 | 0.37 | 0.27 | 0.831 | O 77% |
| 107 | 9.25 to 9.66 | 0.43 | 0.34 | 0.829 | O 76% |
| 108 | 9.29 to 9.71 | 0.37 | 0.34 | 0.827 | O 80% |
| 109 | 9.54 to 9.99 | 0.20 | 0.23 | 0.823 | O 87% |
| 110 | 9.60 to 10.05 | 0.16 | 0.22 | 0.821 | O 89% |
| 111 | 9.65 to 10.16 | 0.16 | 0.20 | 0.818 | O 91% |
| 112 | 9.71 to 10.26 | 0.12 | 0.20 | 0.815 | O 91% |
| 113 | 9.74 to 10.35 | 0.12 | 0.21 | 0.813 | O 91% |
| 114 | 9.85 to 10.39 | 0.12 | 0.18 | 0.810 | O 92% |
| 115 | 9.92 to 10.47 | 0.10 | 0.16 | 0.808 | O 92% |
| 116 | 9.98 to 10.59 | 0.07 | 0.12 | 0.805 | O 93% |
| 117 | 10.05 to 10.65 | 0.08 | 0.09 | 0.802 | O 94% |
| 118 | 10.12 to 10.69 | 0.10 | 0.06 | 0.799 | O 94% |
| 119 | 10.16 to 10.79 | 0.12 | 0.06 | 0.796 | O 94% |
| 120 | 10.23 to 10.83 | 0.16 | 0.06 | 0.793 | O 94% |
| 121 | 10.34 to 10.91 | 0.18 | 0.05 | 0.790 | O 93% |
| 122 | 10.39 to 10.96 | 0.21 | 0.05 | 0.787 | O 93% |
| 123 | 10.51 to 11.06 | 0.26 | 0.06 | 0.784 | O 92% |
| 124 | 10.66 to 11.16 | 0.29 | 0.05 | 0.781 | O 92% |
| 125 | 10.76 to 11.26 | 0.32 | 0.05 | 0.777 | O 92% |
| 126 | 10.96 to 11.31 | 0.34 | 0.05 | 0.774 | O 91% |
| 127 | 11.06 to 11.47 | 0.37 | 0.06 | 0.770 | O 91% |
| 128 | 11.14 to 11.55 | 0.37 | 0.06 | 0.766 | O 92% |
| 129 | 11.27 to 11.73 | 0.42 | 0.07 | 0.760 | O 94% |
| 130 | 11.45 to 11.94 | 0.44 | 0.04 | 0.753 | O 95% |
| 131 | 11.53 to 12.12 | 0.49 | 0.04 | 0.747 | O 97% |
| 132 | 11.64 to 12.22 | 0.49 | 0.04 | 0.742 | O 96% |
| 133 | 12.11 to 12.39 | 0.49 | 0.04 | 0.732 | O 92% |
| 134 | 12.25 to 12.47 | 0.51 | 0.03 | 0.729 | O 93% |
| 135 | 12.29 to 12.59 | 0.51 | 0.04 | 0.726 | O 93% |
| 136 | 12.36 to 12.64 | 0.51 | 0.03 | 0.724 | O 92% |
| 137 | 12.45 to 12.72 | 0.51 | 0.04 | 0.722 | O 91% |
| 138 | 12.50 to 12.84 | 0.55 | 0.05 | 0.719 | O 91% |
| 139 | 12.53 to 12.90 | 0.55 | 0.05 | 0.717 | O 91% |
| 140 | 12.62 to 12.98 | 0.56 | 0.06 | 0.714 | O 91% |
| 141 | 12.73 to 13.06 | 0.58 | 0.06 | 0.710 | O 89% |
| 142 | 12.81 to 13.13 | 0.58 | 0.07 | 0.707 | O 89% |
| 143 | 12.95 to 13.18 | 0.58 | 0.08 | 0.703 | O 87% |
| 144 | 13.05 to 13.31 | 0.56 | 0.13 | 0.700 | O 85% |
| 145 | 14.79 to 16.27 | 0.19 | 0.13 | 0.615 | O 94% |
| 146 | 14.91 to 16.46 | 0.16 | 0.14 | 0.609 | O 94% |
| 147 | 14.97 to 16.49 | 0.07 | 0.16 | 0.605 | O 93% |
| 148 | 15.09 to 16.83 | 0.01 | 0.17 | 0.598 | O 93% |
| 149 | 15.43 to 16.97 | 0.00 | 0.16 | 0.594 | O 92% |
| 150 | 15.49 to 17.13 | −0.04 | 0.17 | 0.589 | O 92% |
| 151 | 15.60 to 17.17 | −0.09 | 0.16 | 0.583 | O 91% |
| 152 | 15.70 to 17.31 | −0.15 | 0.13 | 0.575 | O 90% |
| 153 | 15.75 to 17.55 | −0.15 | 0.11 | 0.566 | O 89% |
| 154 | 15.90 to 17.62 | −0.17 | 0.12 | 0.558 | O 89% |
| 155 | 16.04 to 17.78 | −0.22 | 0.12 | 0.546 | O 89% |
| 156 | 17.19 to 18.03 | −0.23 | 0.13 | 0.538 | O 88% |
| 157 | 17.37 to 18.15 | −0.25 | 0.12 | 0.530 | O 88% |
| 158 | 17.49 to 18.36 | −0.24 | 0.10 | 0.523 | O 87% |
| 159 | 17.61 to 18.46 | −0.23 | 0.08 | 0.516 | O 86% |
| 160 | 18.02 to 18.78 | −0.23 | 0.07 | 0.508 | O 85% |
| 161 | 18.25 to 18.87 | −0.23 | 0.06 | 0.502 | O 85% |
| 162 | 18.45 to 19.00 | −0.24 | 0.08 | 0.496 | O 85% |
| 163 | 18.72 to 19.11 | −0.23 | 0.07 | 0.490 | O 84% |
| 164 | 18.87 to 19.18 | −0.21 | 0.04 | 0.486 | O 82% |
| 165 | 18.99 to 19.35 | −0.20 | 0.04 | 0.483 | O 83% |
| 166 | 19.11 to 19.39 | −0.19 | 0.04 | 0.480 | O 82% |
| 167 | 19.17 to 19.55 | −0.18 | 0.04 | 0.476 | O 82% |
| 168 | 19.23 to 19.57 | −0.17 | 0.03 | 0.473 | O 82% |
| 169 | 19.51 to 24.70 | 0.50 | 0.14 | 0.334 | O 90% |
| 170 | 24.10 to 25.12 | 0.58 | 0.05 | 0.313 | O 91% |
| 171 | 24.75 to 25.32 | 0.60 | 0.03 | 0.304 | O 92% |
| 172 | 24.81 to 25.40 | 0.61 | 0.03 | 0.300 | O 93% |
| 173 | 24.87 to 25.54 | 0.62 | 0.04 | 0.297 | O 93% |
| 174 | 25.24 to 25.67 | 0.64 | 0.02 | 0.292 | O 94% |
| 175 | 25.29 to 25.85 | 0.65 | 0.02 | 0.289 | O 94% |
| 176 | 25.58 to 26.00 | 0.67 | 0.01 | 0.285 | O 95% |
| 177 | 25.69 to 26.07 | 0.68 | 0.01 | 0.282 | O 95% |
| 178 | 25.84 to 26.19 | 0.70 | 0.01 | 0.278 | O 96% |
| 179 | 26.00 to 26.53 | 0.71 | 0.01 | 0.273 | O 96% |
| 180 | 26.19 to 26.79 | 0.73 | 0.00 | 0.266 | O 97% |

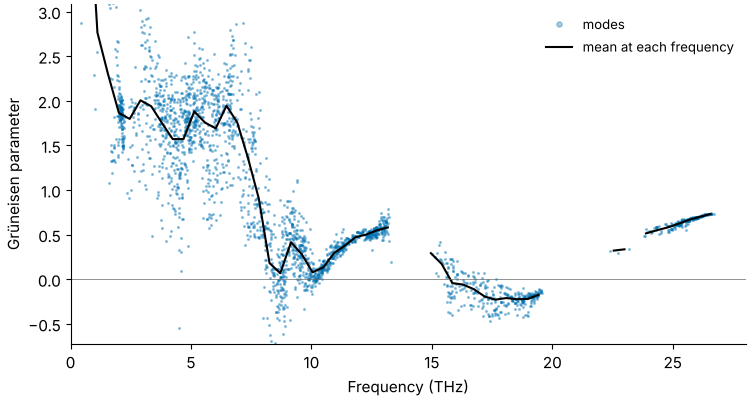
The volume Grüneisen parameters of 2,500 modes of ordering F2-230 picked at random from the mesh, of which 12 lie outside the plot. A positive one softens as the crystal swells. Modes with a negative one hold 12.3% of the heat capacity at 300 K.

#### Expansion to first order

Warming at a fixed cell builds up a thermal pressure, positive in compression, whose slope with temperature is Σ c·γᵢ/V over the modes, where c is a mode's heat capacity. Letting the cell yield turns that into α = S·Σ c·γ/V. At 300 K, Cv = 2.3957 k per atom and V = 13.290 Å³ per atom, so Cv/V = 2.4887 MPa/K.

| Direction | γ, weighted by heat capacity | Thermal pressure's slope (MPa/K) | α (10⁻⁶/K) |
| --- | --- | --- | --- |
| xx | 1.033 | 2.572 | 6.23 |
| yy | 1.054 | 2.623 | 8.49 |
| zz | 1.045 | 2.601 | 7.35 |
| yz | 0.026 | 0.065 | −0.17 |
| xz | 0.023 | 0.057 | 0.01 |
| xy | −0.025 | −0.062 | 0.08 |

The first three add up to a volume coefficient of 22.1×10⁻⁶/K, and the shears are engineering strains. The tensor's principal values are 6.2, 7.3, 8.5×10⁻⁶/K. Zero-point motion alone swells the static cell by 0.35% in volume. The heat capacity at constant pressure adds T·V·α·C·α, which is 0.0166 k per atom at 300 K.

| T (K) | γ = αBV/Cv | α along a (10⁻⁶/K) | along b | along c | α volume | Volume over the static one (%) | Cp (J/(K mol of atoms)) |
| --- | --- | --- | --- | --- | --- | --- | --- |
| 30 | 1.947 | 0.65 | 0.98 | 0.85 | 2.48 | 0.351 | 1.196 |
| 40 | 1.870 | 1.18 | 1.74 | 1.47 | 4.39 | 0.355 | 2.207 |
| 50 | 1.805 | 1.74 | 2.54 | 2.14 | 6.43 | 0.360 | 3.352 |
| 75 | 1.636 | 3.06 | 4.31 | 3.68 | 11.05 | 0.382 | 6.360 |
| 100 | 1.483 | 4.03 | 5.59 | 4.79 | 14.41 | 0.414 | 9.152 |
| 125 | 1.365 | 4.70 | 6.46 | 5.56 | 16.71 | 0.454 | 11.542 |
| 150 | 1.277 | 5.16 | 7.06 | 6.09 | 18.31 | 0.497 | 13.526 |
| 200 | 1.159 | 5.72 | 7.80 | 6.74 | 20.26 | 0.594 | 16.519 |
| 250 | 1.087 | 6.03 | 8.22 | 7.12 | 21.37 | 0.699 | 18.589 |
| 300 | 1.042 | 6.23 | 8.49 | 7.35 | 22.07 | 0.807 | 20.056 |
| 350 | 1.012 | 6.37 | 8.66 | 7.51 | 22.55 | 0.919 | 21.121 |
| 400 | 0.991 | 6.47 | 8.79 | 7.63 | 22.88 | 1.033 | 21.913 |
| 450 | 0.976 | 6.54 | 8.88 | 7.71 | 23.13 | 1.148 | 22.515 |
| 500 | 0.965 | 6.60 | 8.95 | 7.77 | 23.32 | 1.264 | 22.982 |
| 600 | 0.950 | 6.68 | 9.04 | 7.86 | 23.58 | 1.498 | 23.653 |
| 700 | 0.941 | 6.73 | 9.10 | 7.91 | 23.75 | 1.735 | 24.105 |
| 800 | 0.935 | 6.77 | 9.14 | 7.95 | 23.86 | 1.973 | 24.429 |
| 900 | 0.931 | 6.79 | 9.17 | 7.98 | 23.94 | 2.212 | 24.675 |
| 1000 | 0.928 | 6.81 | 9.19 | 8.00 | 24.00 | 2.452 | 24.869 |

Under 30 K the mesh is too coarse for the few modes that count.

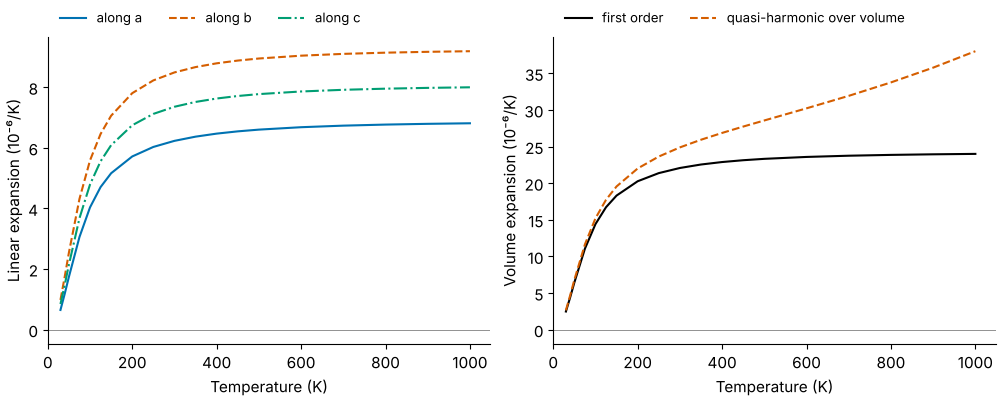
The coefficients of thermal expansion of ordering F2-230, along the conventional cell's axes to first order (left) and of its volume (right). The quasi-harmonic curve ends where its least free energy leaves the volumes in the fit, or at 1,000 K.

#### The quasi-harmonic approximation over volume

At each of these volumes the cell's shape and the atoms were relaxed in the static potential, and the phonons were calculated again. Energies are in meV per atom, the static one being measured from the static minimum.

| Change (%) | Volume (Å³/atom) | Static energy | Static pressure (GPa) | Lowest mode (THz) | Mean (THz) | Phonons' free energy at 0 K | 300 K | 600 K | 900 K | In the fit |
| --- | --- | --- | --- | --- | --- | --- | --- | --- | --- | --- |
| −3.5 | 12.825 | 6.57 | 4.763 | 0.57i | 9.952 | 61.74 | 31.49 | −60.28 | −189.38 | yes |
| −2.0 | 13.025 | 2.06 | 2.550 | 0.58i | 9.864 | 61.19 | 30.39 | −62.28 | −192.31 | yes |
| −1.0 | 13.158 | 0.50 | 1.224 | 0.59i | 9.808 | 60.85 | 29.63 | −63.66 | −194.34 | yes |
| 0.0 | 13.290 | 0.00 | 0.000 | 0.59i | 9.753 | 60.50 | 28.86 | −65.08 | −196.43 | yes |
| 1.0 | 13.423 | 0.47 | −1.126 | 0.61i | 9.699 | 60.17 | 28.07 | −66.56 | −198.62 | yes |
| 2.0 | 13.556 | 1.84 | −2.156 | 0.61i | 9.645 | 59.83 | 27.25 | −68.08 | −200.88 | yes |
| 3.5 | 13.756 | 5.40 | −3.530 | 0.62i | 9.566 | 59.34 | 25.99 | −70.47 | −204.41 | yes |
| 5.0 | 13.955 | 9.55 | −3.629 | 0.70i | 9.455 | 58.66 | 23.76 | −74.86 | −210.98 | no |
| 7.0 | 14.221 | 13.03 | −0.948 | 1.82i | 9.438 | 58.55 | 21.88 | −78.92 | −217.16 | no |
| 9.5 | 14.553 | 14.70 | −0.705 | 1.71i | 9.431 | 58.51 | 20.58 | −81.70 | −221.38 | no |

Modes that are imaginary or under 0.1 THz are left out of the sums, and take their entropy with them. So the fit uses the longest run of volumes round the static one in which a real lowest mode keeps a third of its frequency, the share that is left out changes by under 0.05%, the cell relaxed, and the results lie on smooth curves.

The static energy is fitted by a third-order Birch–Murnaghan curve, which gives the calculated pressures within 0.02 GPa, and the phonons' free energy by a parabola, which misses it at 300 K by at most 0.006 meV per atom. Their sum F is least at the equilibrium volume. There B = V·∂²F/∂V², α = (∂s/∂V)/B with s the entropy, and Cp = Cv + T·V·B·α².

| T (K) | Volume (Å³/atom) | B (GPa) | α volume (10⁻⁶/K) | The same to first order | Cp (J/(K mol of atoms)) |
| --- | --- | --- | --- | --- | --- |
| 0 | 13.3376 | 114.8 | 0.0 | 0.0 | 0.000 |
| 50 | 13.3390 | 114.5 | 6.8 | 6.4 | 3.388 |
| 75 | 13.3423 | 114.1 | 11.6 | 11.0 | 6.404 |
| 100 | 13.3467 | 113.6 | 15.2 | 14.4 | 9.198 |
| 125 | 13.3523 | 113.0 | 17.7 | 16.7 | 11.586 |
| 150 | 13.3586 | 112.3 | 19.6 | 18.3 | 13.569 |
| 200 | 13.3725 | 110.8 | 22.0 | 20.3 | 16.561 |
| 250 | 13.3876 | 109.2 | 23.6 | 21.4 | 18.634 |
| 300 | 13.4039 | 107.6 | 24.9 | 22.1 | 20.107 |
| 350 | 13.4211 | 105.9 | 25.9 | 22.5 | 21.180 |
| 400 | 13.4388 | 104.2 | 26.9 | 22.9 | 21.982 |
| 450 | 13.4572 | 102.5 | 27.7 | 23.1 | 22.597 |
| 500 | 13.4760 | 100.8 | 28.6 | 23.3 | 23.080 |
| 600 | 13.5158 | 97.3 | 30.2 | 23.6 | 23.790 |
| 700 | 13.5576 | 93.7 | 31.9 | 23.7 | 24.294 |
| 800 | 13.6023 | 90.0 | 33.8 | 23.9 | 24.686 |
| 900 | 13.6497 | 86.2 | 35.8 | 23.9 | 25.017 |
| 1000 | 13.7000 | 82.3 | 38.0 | 24.0 | 25.319 |

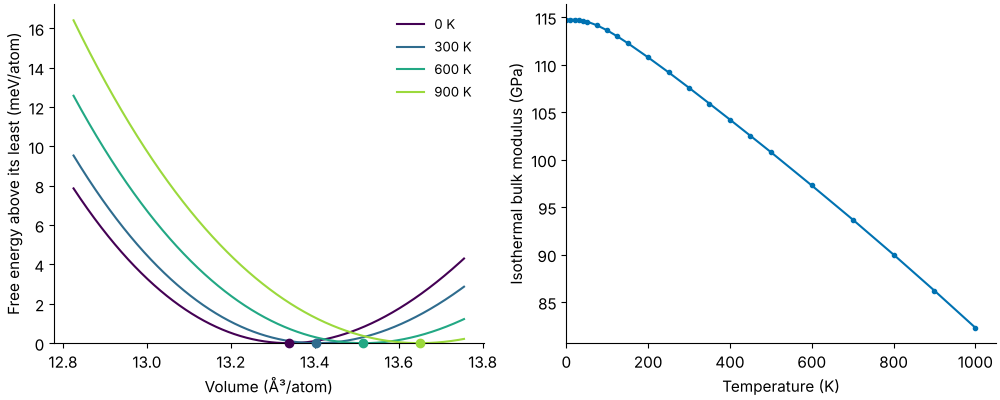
The fitted quasi-harmonic free energy of ordering F2-230 against volume, each curve measured from its own lowest value, with a dot on each minimum that lies inside the range (left). The bulk modulus is the curvature at the minimum (right).

#### Error bars

The first-order calculation was repeated with a supercell of 1320 atoms, a mesh of 6×6×4 and strains of ±1.0%. Its lowest mode is 0.58i THz. At 300 K the two runs give the following.

| Run | α along a (10⁻⁶/K) | along b | along c | α volume | γ = αBV/Cv | Static B (GPa) | Cp (J/(K mol of atoms)) | Entropy (J/(K mol of atoms)) |
| --- | --- | --- | --- | --- | --- | --- | --- | --- |
| Main | 6.23 | 8.49 | 7.35 | 22.07 | 1.04 | 117.47 | 20.06 | 21.95 |
| Repeated | 5.96 | 9.69 | 7.56 | 23.21 | 1.10 | 117.52 | 20.07 | 21.97 |

The fit over volume was repeated without an outer volume.

| Fit | B (GPa) | α volume (10⁻⁶/K) |
| --- | --- | --- |
| All volumes | 107.56 | 24.88 |
| Without the smallest | 107.38 | 24.92 |
| Without the largest | 108.08 | 24.75 |

The potential was tested against r²SCAN+rVV10 in a cell of 60 atoms of ordering F2-230, at rest and with every atom moved at random by about 0.06 Å along each axis, one way and then the opposite way. The part of the forces that changes sign is harmonic, and the part that keeps its sign is anharmonic.

| Part | DFT's rms force (eV/Å) | The potential's over DFT's, by least squares | Rms miss |
| --- | --- | --- | --- |
| Harmonic | 1.3078 | 1.00 | 3% |
| Anharmonic | 0.3331 | 1.00 | 3% |

Scaling each set of constants to match DFT gives a further row. The expansion goes as the cubic constants over the square of the harmonic ones, γ as their plain ratio, B as the harmonic ones, and the entropy as −1.5R times their logarithm.

| Value | Source | Arithmetic | Change |
| --- | --- | --- | --- |
| Volume expansion, first order (10⁻⁶/K) | supercell, mesh and strain | 23.21 − 22.07 | 1.14 |
| Volume expansion, first order (10⁻⁶/K) | the two theories | 24.88 − 22.07 | 2.81 |
| Volume expansion, first order (10⁻⁶/K) | the potential against DFT | 22.07 × (1.00²/1.00 − 1) | 0.00 |
| Volume expansion, quasi-harmonic over volume (10⁻⁶/K) | the two theories | 22.07 − 24.88 | −2.81 |
| Volume expansion, quasi-harmonic over volume (10⁻⁶/K) | the fit's range | 24.75 − 24.88 | −0.13 |
| Volume expansion, quasi-harmonic over volume (10⁻⁶/K) | the potential against DFT | 24.88 × (1.00²/1.00 − 1) | 0.00 |
| Grüneisen parameter, αBV/Cv | supercell, mesh and strain | 1.10 − 1.04 | 0.06 |
| Grüneisen parameter, αBV/Cv | the two theories | 2.81 × 0.0472, which is BV/Cv in 10⁶ K | 0.13 |
| Grüneisen parameter, αBV/Cv | the potential against DFT | 1.04 × (1.00/1.00 − 1) | 0.00 |
| Cp (J/(K mol of atoms)) | supercell, mesh and strain | 20.07 − 20.06 | 0.01 |
| Cp (J/(K mol of atoms)) | the expansion's bar | 2 × 3.03/22.07 × 0.14, which is Cp − Cv | 0.04 |
| Vibrational entropy (J/(K mol of atoms)) | supercell, mesh and strain | 21.97 − 21.95 | 0.02 |
| Vibrational entropy (J/(K mol of atoms)) | the potential against DFT | 1.5R × ln 1.00 | 0.00 |
| Static bulk modulus (GPa) | supercell, mesh and strain | 117.52 − 117.47 | 0.05 |
| Static bulk modulus (GPa) | the potential against DFT | 117.47 × (1/1.00 − 1) | 0.00 |
| Bulk modulus, quasi-harmonic over volume (GPa) | the fit's range | 108.08 − 107.56 | 0.52 |
| Bulk modulus, quasi-harmonic over volume (GPa) | the potential against DFT | 107.56 × (1/1.00 − 1) | 0.00 |

A value's bar is the root of the sum of the squares of its changes, and at least one in the last place that is printed.

### Ordering F2-133

The ordering (P1, 60 atoms) was taken from DFT and relaxed again in the learned potential, since phonons need a structure at rest in the forces that are used. Its volume went from 13.362 to 13.290 Å³ per atom, a change of −0.5%, and the furthest that an atom moved within the cell was 0.106 Å. The conventional cell is then a = 8.101, b = 8.102 and c = 12.149 Å, with α = 89.8°, β = 90.2° and γ = 90.2°.

The force constants come from moving each of the 60 atoms of the primitive cell by ±0.02 Å along three axes, in a supercell of 3240 atoms whose shortest repeat is 36.3 Å. On a mesh of 8×8×4 wave vectors, which avoids Γ, the frequencies reach 26.82 THz and average 9.75 THz. As interpolated, the lowest is imaginary, at 0.50i THz, and the 0.01% of the modes that are imaginary or under 0.1 THz are left out of every sum.

The softest interpolated modes were calculated again in supercells that hold their wave vectors, which are given in the conventional cell's reciprocal axes.

| q | Atoms in the supercell | Lowest mode as interpolated (THz) | Calculated directly (THz) |
| --- | --- | --- | --- |
| (−1/15, 1/15, 2/15) | 900 | 0.50i | 0.36 |
| (0, −1/8, −1/8) | 480 | 0.39i | 0.41 |

The mesh's modes are spread as follows, per atom of the crystal. Each mode is divided among the elements by their shares of its kinetic energy.

| Frequency (THz) | All | O | Tl | Rb | Nb | K |
| --- | --- | --- | --- | --- | --- | --- |
| 0.00 to 0.89 | 0.0026 | 0.0005 | 0.0008 | 0.0003 | 0.0009 | 0.0001 |
| 0.89 to 1.79 | 0.0309 | 0.0030 | 0.0185 | 0.0019 | 0.0067 | 0.0008 |
| 1.79 to 2.68 | 0.1924 | 0.0054 | 0.1644 | 0.0061 | 0.0148 | 0.0018 |
| 2.68 to 3.58 | 0.1065 | 0.0148 | 0.0076 | 0.0414 | 0.0360 | 0.0066 |
| 3.58 to 4.47 | 0.2408 | 0.0280 | 0.0034 | 0.0955 | 0.0839 | 0.0300 |
| 4.47 to 5.36 | 0.2715 | 0.0393 | 0.0021 | 0.0338 | 0.0968 | 0.0995 |
| 5.36 to 6.26 | 0.2124 | 0.0939 | 0.0013 | 0.0127 | 0.0621 | 0.0423 |
| 6.26 to 7.15 | 0.1771 | 0.0957 | 0.0008 | 0.0051 | 0.0622 | 0.0133 |
| 7.15 to 8.05 | 0.1460 | 0.1069 | 0.0003 | 0.0013 | 0.0350 | 0.0026 |
| 8.05 to 8.94 | 0.2254 | 0.1806 | 0.0002 | 0.0006 | 0.0433 | 0.0008 |
| 8.94 to 9.83 | 0.2461 | 0.1886 | 0.0002 | 0.0006 | 0.0555 | 0.0011 |
| 9.83 to 10.73 | 0.1727 | 0.1606 | 0.0001 | 0.0002 | 0.0114 | 0.0003 |
| 10.73 to 11.62 | 0.1313 | 0.1216 | 0.0000 | 0.0001 | 0.0093 | 0.0002 |
| 11.62 to 12.52 | 0.1043 | 0.0983 | 0.0000 | 0.0001 | 0.0058 | 0.0001 |
| 12.52 to 13.41 | 0.1400 | 0.1247 | 0.0001 | 0.0002 | 0.0146 | 0.0003 |
| 14.30 to 15.20 | 0.0072 | 0.0069 | 0.0000 | 0.0000 | 0.0003 | 0.0000 |
| 15.20 to 16.09 | 0.0785 | 0.0735 | 0.0000 | 0.0000 | 0.0050 | 0.0000 |
| 16.09 to 16.99 | 0.0591 | 0.0533 | 0.0000 | 0.0000 | 0.0058 | 0.0000 |
| 16.99 to 17.88 | 0.0714 | 0.0629 | 0.0000 | 0.0000 | 0.0084 | 0.0000 |
| 17.88 to 18.78 | 0.0771 | 0.0657 | 0.0000 | 0.0000 | 0.0113 | 0.0000 |
| 18.78 to 19.67 | 0.1070 | 0.0885 | 0.0000 | 0.0000 | 0.0184 | 0.0001 |
| 19.67 to 20.56 | 0.0003 | 0.0002 | 0.0000 | 0.0000 | 0.0000 | 0.0000 |
| 22.35 to 23.25 | 0.0010 | 0.0009 | 0.0000 | 0.0000 | 0.0001 | 0.0000 |
| 23.25 to 24.14 | 0.0081 | 0.0073 | 0.0000 | 0.0000 | 0.0008 | 0.0000 |
| 24.14 to 25.03 | 0.0380 | 0.0348 | 0.0000 | 0.0000 | 0.0031 | 0.0000 |
| 25.03 to 25.93 | 0.0939 | 0.0880 | 0.0000 | 0.0000 | 0.0058 | 0.0001 |
| 25.93 to 26.82 | 0.0585 | 0.0560 | 0.0000 | 0.0000 | 0.0024 | 0.0000 |

#### Heat capacity and entropy

With x = hν/kT, a mode adds k·x²eˣ/(eˣ − 1)² to the heat capacity, k[x/(eˣ − 1) − ln(1 − e⁻ˣ)] to the entropy, and hν/2 + kT ln(1 − e⁻ˣ) to the free energy. These are averaged over the mesh, and given per atom. The mean square frequency is 133.63 THz², which corresponds to a Debye temperature of (h/k)·√(5⟨ν²⟩/3) = 716 K.

| T (K) | Free energy (meV) | Energy (meV) | Entropy (k) | Cv (k) | Cv (J/(g K)) |
| --- | --- | --- | --- | --- | --- |
| 0 | 60.51 | 60.51 | 0.0000 | 0.0000 | 0.0000 |
| 30 | 60.48 | 60.61 | 0.0514 | 0.1444 | 0.0240 |
| 40 | 60.41 | 60.79 | 0.1091 | 0.2659 | 0.0441 |
| 50 | 60.29 | 61.08 | 0.1830 | 0.4033 | 0.0669 |
| 75 | 59.65 | 62.33 | 0.4147 | 0.7639 | 0.1267 |
| 100 | 58.48 | 64.35 | 0.6813 | 1.0984 | 0.1822 |
| 125 | 56.71 | 67.03 | 0.9581 | 1.3841 | 0.2297 |
| 150 | 54.35 | 70.28 | 1.2321 | 1.6211 | 0.2690 |
| 200 | 47.91 | 78.08 | 1.7505 | 1.9774 | 0.3281 |
| 250 | 39.34 | 87.16 | 2.2197 | 2.2228 | 0.3688 |
| 300 | 28.85 | 97.13 | 2.6412 | 2.3956 | 0.3975 |
| 350 | 16.64 | 107.73 | 3.0203 | 2.5201 | 0.4181 |
| 400 | 2.87 | 118.80 | 3.3631 | 2.6118 | 0.4334 |
| 450 | −12.30 | 130.21 | 3.6749 | 2.6806 | 0.4448 |
| 500 | −28.76 | 141.88 | 3.9602 | 2.7333 | 0.4535 |
| 600 | −65.12 | 165.77 | 4.4655 | 2.8069 | 0.4657 |
| 700 | −105.52 | 190.18 | 4.9020 | 2.8544 | 0.4736 |
| 800 | −149.45 | 214.92 | 5.2854 | 2.8865 | 0.4789 |
| 900 | −196.49 | 239.90 | 5.6268 | 2.9092 | 0.4827 |
| 1000 | −246.33 | 265.04 | 5.9342 | 2.9257 | 0.4854 |

#### Stiffness

The cell was strained by ±0.6% in each of the six Voigt directions, with shears as engineering strains, and its atoms were relaxed each time. x, y and z are the Cartesian axes in which the conventional cell's unit vectors are a = (1.000, −0.002, 0.002), b = (−0.006, −1.000, −0.002), c = (−0.002, −0.002, −1.000). Stresses are in GPa, and positive in tension.

| Strain | xx | yy | zz | yz | xz | xy | Energy (meV/atom) | Largest shift (Å) |
| --- | --- | --- | --- | --- | --- | --- | --- | --- |
| +xx | 0.781 | 0.623 | 0.629 | 0.024 | −0.038 | −0.035 | 0.198 | 0.011 |
| −xx | −0.862 | −0.663 | −0.668 | −0.027 | 0.042 | 0.039 | 0.211 | 0.012 |
| +yy | 0.623 | 0.778 | 0.626 | −0.038 | 0.023 | −0.041 | 0.197 | 0.012 |
| −yy | −0.663 | −0.862 | −0.665 | 0.042 | −0.026 | 0.046 | 0.211 | 0.012 |
| +zz | 0.628 | 0.625 | 0.784 | −0.038 | −0.038 | 0.023 | 0.199 | 0.012 |
| −zz | −0.668 | −0.666 | −0.866 | 0.042 | 0.042 | −0.027 | 0.212 | 0.012 |
| +yz | 0.025 | −0.043 | −0.043 | 0.550 | −0.008 | −0.008 | 0.137 | 0.002 |
| −yz | −0.025 | 0.035 | 0.036 | −0.551 | 0.008 | 0.008 | 0.137 | 0.002 |
| +xz | −0.043 | 0.023 | −0.043 | −0.008 | 0.552 | −0.007 | 0.138 | 0.002 |
| −xz | 0.035 | −0.025 | 0.036 | 0.008 | −0.553 | 0.007 | 0.138 | 0.002 |
| +xy | −0.040 | −0.047 | 0.024 | −0.008 | −0.007 | 0.550 | 0.137 | 0.002 |
| −xy | 0.033 | 0.039 | −0.025 | 0.008 | 0.007 | −0.551 | 0.137 | 0.002 |

Each column of the stiffness is the difference between two such stresses over 0.012. So C₁₁ = (0.781 − (−0.862))/0.012 = 137.0 GPa. Making the matrix symmetric and giving it the relaxed structure's symmetry changes no entry by more than 0.1 GPa.

| C (GPa) | xx | yy | zz | yz | xz | xy |
| --- | --- | --- | --- | --- | --- | --- |
| xx | 137.0 | 107.2 | 108.1 | 4.2 | −6.6 | −6.1 |
| yy | 107.2 | 136.7 | 107.6 | −6.6 | 4.0 | −7.2 |
| zz | 108.1 | 107.6 | 137.5 | −6.6 | −6.6 | 4.2 |
| yz | 4.2 | −6.6 | −6.6 | 91.7 | −1.3 | −1.3 |
| xz | −6.6 | 4.0 | −6.6 | −1.3 | 92.1 | −1.2 |
| xy | −6.1 | −7.2 | 4.2 | −1.3 | −1.2 | 91.8 |

Its least eigenvalue is 27.5 GPa, so it resists every strain. Its inverse is the compliance S, and one over the sum of S's upper left nine entries is the static bulk modulus under even pressure, 117.1 GPa.

#### Grüneisen parameters

The force constants were calculated again in each of the twelve strained cells. A mode with eigenvector e and angular frequency ω then has γᵢ = −⟨e|∂D/∂εᵢ|e⟩/(2ω²) = −∂ln ω/∂εᵢ, where D is the dynamical matrix, and its volume parameter is the mean of γ along x, y and z. The optical modes at Γ are these. Modes within 0.005 THz share their mean. No separate long-range electric term is added to the phonons, so the splitting of longitudinal from transverse optical modes is missing at Γ and rough near it.

| Mode | THz | Mostly | γ xx | γ yy | γ zz | γ volume |
| --- | --- | --- | --- | --- | --- | --- |
| 4 | 1.98 | Tl 93% | 1.52 | 1.76 | 1.86 | 1.72 |
| 5 | 2.00 | Tl 93% | 1.66 | 1.43 | 1.92 | 1.67 |
| 6 | 2.09 | Tl 95% | 2.23 | 2.51 | 1.62 | 2.12 |
| 7 | 2.10 | Tl 97% | 1.89 | 1.83 | 2.24 | 1.99 |
| 8 | 2.15 | Tl 97% | 1.76 | 1.95 | 1.87 | 1.86 |
| 9 | 2.16 | Tl 96% | 1.93 | 1.61 | 2.07 | 1.87 |
| 10 | 2.21 | Tl 92% | 1.95 | 2.03 | 1.71 | 1.90 |
| 11 | 2.24 | Tl 94% | 1.60 | 1.75 | 1.73 | 1.69 |
| 12 | 2.29 | Tl 96% | 1.85 | 1.76 | 1.80 | 1.80 |
| 13 | 2.38 | Tl 66% | 1.38 | 1.64 | 1.88 | 1.63 |
| 14 | 2.41 | Tl 68% | 1.66 | 1.37 | 1.91 | 1.65 |
| 15 | 2.48 | Tl 68% | 1.70 | 1.76 | 1.82 | 1.76 |
| 16 | 3.13 | Nb 43% | 0.53 | 0.40 | 1.91 | 0.95 |
| 17 | 3.16 | Nb 43% | 0.46 | 0.45 | 1.91 | 0.94 |
| 18 | 3.43 | Nb 57% | −0.28 | 0.69 | 1.63 | 0.68 |
| 19 | 3.47 | Nb 58% | 0.51 | −0.10 | 1.73 | 0.71 |
| 20 | 3.68 | Rb 67% | 2.30 | 2.54 | 2.84 | 2.56 |
| 21 | 3.75 | Rb 67% | 2.33 | 1.96 | 2.70 | 2.33 |
| 22 | 3.82 | Rb 71% | 1.90 | 2.11 | 1.80 | 1.94 |
| 23 | 3.85 | Rb 56% | 1.23 | 1.42 | 0.70 | 1.12 |
| 24 | 3.88 | Nb 63% | 0.68 | 1.48 | −0.97 | 0.40 |
| 25 | 3.90 | Nb 65% | 0.80 | −0.48 | 0.57 | 0.30 |
| 26 | 3.91 | Nb 71% | −0.28 | 0.71 | −0.11 | 0.10 |
| 27 | 3.92 | Nb 56% | 0.95 | 0.98 | −0.31 | 0.54 |
| 28 | 3.99 | Rb 66% | 1.40 | 1.30 | 1.45 | 1.38 |
| 29 | 4.00 | Rb 77% | 1.37 | 1.53 | 1.84 | 1.58 |
| 30 | 4.02 | Rb 74% | 1.37 | 1.49 | 1.54 | 1.46 |
| 31 | 4.17 | Rb 57% | 1.57 | 1.78 | 2.00 | 1.78 |
| 32 | 4.25 | Rb 56% | 1.00 | 1.54 | 1.97 | 1.50 |
| 33 | 4.31 | Rb 58% | 1.41 | 1.38 | 1.91 | 1.57 |
| 34 | 4.37 | Rb 44% | 1.35 | 1.09 | 1.96 | 1.47 |
| 35 | 4.46 | Nb 85% | −2.08 | −1.18 | −0.16 | −1.14 |
| 36 | 4.49 | Nb 81% | −0.90 | −2.95 | 0.92 | −0.98 |
| 37 | 4.52 | Rb 47% | 0.76 | 0.35 | 1.48 | 0.86 |
| 38 | 4.54 | Nb 59% | −2.13 | 1.24 | 1.56 | 0.22 |
| 39 | 4.56 | Nb 77% | −0.53 | −2.66 | 0.87 | −0.77 |
| 40 | 4.65 | K 58% | 2.34 | 1.64 | 1.96 | 1.98 |
| 41 | 4.69 | Nb 48% | 1.25 | 0.93 | −0.66 | 0.51 |
| 42 | 4.73 | Nb 39% | −0.04 | 1.50 | 1.50 | 0.98 |
| 43 | 4.75 | Nb 42% | 1.29 | 1.21 | −0.48 | 0.67 |
| 44 | 4.84 | K 78% | 1.93 | 1.10 | 1.98 | 1.67 |
| 45 | 4.93 | K 66% | 1.67 | 1.09 | 1.12 | 1.29 |
| 46 | 4.95 | K 77% | 1.88 | 1.67 | 1.91 | 1.82 |
| 47 | 4.97 | K 60% | 1.36 | 1.26 | 2.09 | 1.57 |
| 48 | 5.02 | K 81% | 1.64 | 1.65 | 1.74 | 1.68 |
| 49 | 5.07 | K 80% | 1.69 | 1.50 | 1.68 | 1.62 |
| 50 | 5.21 | K 58% | 1.55 | 1.77 | 2.52 | 1.95 |
| 51 | 5.31 | K 69% | 1.91 | 1.72 | 1.59 | 1.74 |
| 52 | 5.35 | K 49% | 1.48 | 1.62 | 1.80 | 1.64 |
| 53 | 5.40 | O 64% | 0.50 | 0.81 | 1.04 | 0.79 |
| 54 | 5.49 | O 72% | 0.56 | 0.66 | 1.07 | 0.76 |
| 55 | 5.55 | O 74% | 0.66 | 0.87 | 1.23 | 0.92 |
| 56 | 5.62 | O 86% | 0.15 | 0.27 | 1.05 | 0.49 |
| 57 | 5.77 | O 83% | 0.84 | 0.57 | 0.95 | 0.78 |
| 58 | 5.83 | O 63% | 1.14 | 1.22 | 2.39 | 1.59 |
| 59 | 5.91 | O 67% | 0.91 | 0.85 | 1.37 | 1.04 |
| 60 | 6.00 | O 68% | 0.71 | 1.30 | 1.03 | 1.01 |
| 61 | 6.02 | O 67% | 1.94 | 1.36 | 1.45 | 1.58 |
| 62 | 6.10 | O 50% | 1.34 | 1.75 | 2.20 | 1.76 |
| 63 | 6.10 | O 67% | 1.34 | 1.75 | 2.20 | 1.76 |
| 64 | 6.26 | Nb 52% | 1.24 | 1.08 | 5.15 | 2.49 |
| 65 | 6.33 | Nb 52% | 1.07 | 1.15 | 4.46 | 2.23 |
| 66 | 6.62 | O 63% | 1.08 | 1.18 | 3.40 | 1.89 |
| 67 | 6.62 | O 64% | 1.08 | 1.18 | 3.40 | 1.89 |
| 68 | 6.65 | O 42% | 2.37 | 1.40 | 4.39 | 2.72 |
| 69 | 6.66 | O 40% | 1.28 | 2.58 | 4.43 | 2.76 |
| 70 | 6.80 | Nb 57% | 3.29 | 3.23 | 1.20 | 2.57 |
| 71 | 6.81 | Nb 57% | 3.29 | 3.23 | 1.20 | 2.57 |
| 72 | 6.89 | O 50% | 0.82 | 0.75 | 4.97 | 2.18 |
| 73 | 6.93 | Nb 44% | 4.11 | 3.67 | 1.40 | 3.06 |
| 74 | 7.08 | Nb 57% | 0.89 | 0.92 | 5.54 | 2.45 |
| 75 | 7.50 | O 56% | 2.70 | 1.85 | 0.53 | 1.69 |
| 76 | 7.54 | O 55% | 1.78 | 2.68 | 0.68 | 1.71 |
| 77 | 7.55 | Nb 51% | 3.76 | 3.32 | 0.37 | 2.48 |
| 78 | 7.61 | Nb 50% | 3.49 | 3.23 | 0.60 | 2.44 |
| 79 | 7.66 | O 54% | 1.45 | 2.50 | 0.73 | 1.56 |
| 80 | 7.70 | O 52% | 2.22 | 2.30 | 1.12 | 1.88 |
| 81 | 7.72 | O 53% | 2.46 | 1.60 | 0.82 | 1.63 |
| 82 | 7.94 | O 72% | −5.20 | −2.12 | 0.76 | −2.19 |
| 83 | 7.99 | O 72% | 0.63 | −2.14 | −5.49 | −2.33 |
| 84 | 8.22 | O 95% | −0.79 | −0.23 | 0.97 | −0.02 |
| 85 | 8.23 | O 83% | −2.30 | −2.56 | 1.39 | −1.16 |
| 86 | 8.28 | O 86% | −2.01 | 0.76 | −0.96 | −0.74 |
| 87 | 8.32 | O 87% | 0.42 | −1.14 | −1.28 | −0.66 |
| 88 | 8.40 | O 88% | −0.46 | −1.34 | −0.31 | −0.71 |
| 89 | 8.74 | O 95% | 0.25 | −0.05 | 0.65 | 0.28 |
| 90 | 8.79 | O 95% | 0.07 | 0.44 | 0.58 | 0.37 |
| 91 | 8.89 | O 82% | −0.67 | −1.21 | −0.25 | −0.71 |
| 92 | 8.93 | O 92% | −0.09 | 0.34 | 0.01 | 0.09 |
| 93 | 8.94 | O 92% | 0.57 | 0.01 | 0.52 | 0.36 |
| 94 | 9.01 | O 63% | −0.06 | 0.73 | −0.34 | 0.11 |
| 95 | 9.03 | O 85% | 0.01 | 0.42 | 0.48 | 0.30 |
| 96 | 9.07 | O 83% | −0.20 | −0.62 | −0.75 | −0.52 |
| 97 | 9.17 | O 76% | −0.60 | 0.09 | 0.60 | 0.03 |
| 98 | 9.21 | O 82% | −0.80 | −0.26 | 0.90 | −0.05 |
| 99 | 9.22 | O 81% | −0.06 | 0.28 | −0.19 | 0.01 |
| 100 | 9.24 | O 79% | 0.74 | −0.25 | −0.19 | 0.10 |
| 101 | 9.28 | O 86% | 0.58 | 0.08 | 0.49 | 0.38 |
| 102 | 9.32 | O 88% | −0.28 | 0.19 | 0.36 | 0.09 |
| 103 | 9.32 | O 81% | −0.28 | 0.19 | 0.36 | 0.09 |
| 104 | 9.35 | O 80% | 0.71 | 0.85 | 0.63 | 0.73 |
| 105 | 9.38 | Nb 52% | 1.41 | 1.17 | 0.00 | 0.86 |
| 106 | 9.47 | O 84% | 1.13 | 0.30 | 0.27 | 0.57 |
| 107 | 9.59 | O 96% | −0.26 | 0.35 | 0.90 | 0.33 |
| 108 | 9.65 | O 92% | 0.42 | 0.38 | −0.16 | 0.21 |
| 109 | 9.72 | O 91% | 0.47 | 0.43 | 0.33 | 0.41 |
| 110 | 9.73 | O 92% | 0.12 | 0.40 | 0.40 | 0.31 |
| 111 | 9.77 | O 91% | 0.67 | −0.38 | 0.13 | 0.14 |
| 112 | 9.81 | O 88% | 0.54 | 0.40 | 0.32 | 0.42 |
| 113 | 9.87 | O 93% | 0.34 | −0.31 | 0.36 | 0.13 |
| 114 | 9.88 | O 88% | 0.69 | 0.59 | 0.09 | 0.45 |
| 115 | 9.91 | O 95% | 0.43 | 0.50 | 0.04 | 0.32 |
| 116 | 9.93 | O 96% | −0.15 | 0.79 | 0.03 | 0.22 |
| 117 | 10.02 | O 89% | 0.86 | 0.45 | 0.16 | 0.49 |
| 118 | 10.06 | O 96% | −0.01 | 0.44 | 0.16 | 0.20 |
| 119 | 10.08 | O 93% | −0.17 | 0.09 | 0.14 | 0.02 |
| 120 | 10.12 | O 97% | 0.30 | −0.13 | 0.29 | 0.15 |
| 121 | 10.15 | O 92% | −0.02 | 0.03 | 0.30 | 0.10 |
| 122 | 10.38 | O 92% | 0.34 | −0.72 | 0.46 | 0.02 |
| 123 | 10.42 | O 90% | −0.58 | 0.20 | 0.62 | 0.08 |
| 124 | 10.50 | O 91% | 0.24 | 0.26 | 0.00 | 0.17 |
| 125 | 10.65 | O 76% | 0.45 | 0.68 | −0.16 | 0.32 |
| 126 | 10.69 | O 79% | 0.62 | 0.38 | 0.09 | 0.36 |
| 127 | 11.05 | O 73% | 1.17 | 0.28 | 0.20 | 0.55 |
| 128 | 11.15 | O 73% | 0.31 | 1.19 | 0.30 | 0.60 |
| 129 | 11.27 | O 69% | 0.70 | 0.67 | 0.41 | 0.59 |
| 130 | 11.68 | O 96% | 0.43 | 0.30 | 0.79 | 0.51 |
| 131 | 11.79 | O 96% | 0.24 | 0.27 | 0.81 | 0.44 |
| 132 | 12.13 | O 99% | 0.57 | 0.44 | 0.68 | 0.56 |
| 133 | 12.29 | O 98% | 0.79 | 0.82 | 0.17 | 0.59 |
| 134 | 12.34 | O 94% | 0.54 | 0.57 | 0.50 | 0.54 |
| 135 | 12.56 | O 96% | 0.74 | 0.62 | 0.42 | 0.59 |
| 136 | 12.57 | O 85% | 0.65 | 0.76 | 0.81 | 0.74 |
| 137 | 12.79 | O 91% | 1.14 | 0.49 | 0.46 | 0.70 |
| 138 | 12.83 | O 89% | 0.62 | 0.62 | 0.54 | 0.59 |
| 139 | 12.87 | O 91% | 0.45 | 1.05 | 0.49 | 0.66 |
| 140 | 13.02 | O 92% | 0.67 | 0.67 | 0.56 | 0.63 |
| 141 | 13.06 | O 86% | 0.47 | 0.63 | 0.97 | 0.69 |
| 142 | 13.09 | O 84% | 0.51 | 0.40 | 1.17 | 0.69 |
| 143 | 13.24 | O 78% | 0.65 | 1.44 | 0.36 | 0.82 |
| 144 | 13.27 | O 79% | 1.44 | 0.66 | 0.28 | 0.79 |
| 145 | 14.71 | O 97% | 0.57 | 0.28 | 0.05 | 0.30 |
| 146 | 14.75 | O 97% | 0.75 | 0.48 | −0.31 | 0.30 |
| 147 | 14.97 | O 98% | −0.23 | 0.11 | 1.31 | 0.40 |
| 148 | 15.04 | O 97% | −0.23 | −0.33 | 1.72 | 0.38 |
| 149 | 15.38 | O 94% | 1.16 | −0.27 | −2.25 | −0.46 |
| 150 | 15.41 | O 98% | 1.58 | 0.30 | −0.45 | 0.48 |
| 151 | 15.48 | O 98% | −0.63 | 0.49 | 1.50 | 0.46 |
| 152 | 15.59 | O 95% | −3.08 | 0.19 | 2.02 | −0.29 |
| 153 | 15.75 | O 94% | 1.11 | −2.27 | 0.10 | −0.35 |
| 154 | 15.79 | O 93% | 1.37 | −3.24 | 0.83 | −0.35 |
| 155 | 15.88 | O 94% | −4.33 | 1.79 | 1.55 | −0.33 |
| 156 | 17.16 | O 93% | −0.75 | −0.34 | −0.34 | −0.48 |
| 157 | 17.24 | O 92% | 0.27 | −0.67 | −1.00 | −0.47 |
| 158 | 17.43 | O 93% | −1.24 | −0.34 | 0.28 | −0.43 |
| 159 | 17.54 | O 94% | −1.37 | −1.19 | 1.10 | −0.49 |
| 160 | 18.42 | O 81% | 0.89 | 0.99 | −2.66 | −0.26 |
| 161 | 18.81 | O 95% | −0.52 | −0.33 | −0.67 | −0.51 |
| 162 | 18.85 | O 82% | 0.35 | 1.10 | −2.15 | −0.23 |
| 163 | 18.93 | O 82% | −0.30 | 0.95 | −1.15 | −0.17 |
| 164 | 18.99 | O 81% | 1.04 | −0.60 | −0.89 | −0.15 |
| 165 | 19.17 | O 79% | −0.95 | −0.72 | 1.07 | −0.20 |
| 166 | 19.26 | O 79% | −0.94 | −1.05 | 1.40 | −0.20 |
| 167 | 19.45 | O 81% | 0.11 | 0.55 | −1.02 | −0.12 |
| 168 | 19.48 | O 81% | 0.76 | −0.10 | −1.04 | −0.12 |
| 169 | 19.63 | O 79% | −0.96 | −1.15 | 1.65 | −0.15 |
| 170 | 24.19 | O 92% | 0.91 | 0.87 | −0.15 | 0.54 |
| 171 | 24.74 | O 94% | −0.10 | 0.85 | 0.89 | 0.55 |
| 172 | 24.79 | O 94% | 0.85 | −0.12 | 0.88 | 0.54 |
| 173 | 24.98 | O 92% | 0.92 | 0.91 | −0.06 | 0.59 |
| 174 | 25.58 | O 96% | 0.52 | 0.76 | 0.73 | 0.67 |
| 175 | 25.61 | O 96% | 0.78 | 0.49 | 0.72 | 0.67 |
| 176 | 25.87 | O 96% | 0.55 | 0.78 | 0.68 | 0.67 |
| 177 | 25.92 | O 96% | 0.78 | 0.55 | 0.69 | 0.67 |
| 178 | 25.99 | O 97% | 0.66 | 0.63 | 0.76 | 0.68 |
| 179 | 26.50 | O 97% | 0.72 | 0.70 | 0.76 | 0.73 |
| 180 | 26.73 | O 97% | 0.72 | 0.70 | 0.76 | 0.73 |

Over the whole mesh, with the branches numbered by frequency at each wave vector:

| Branch | Range (THz) | Mean γ | Its standard deviation | Heat capacity at 300 K (k) | Mostly |
| --- | --- | --- | --- | --- | --- |
| 1 | 0.50i to 1.86 | 3.24 | 2.15 | 0.988 | Tl 57% |
| 2 | 0.15i to 1.90 | 1.96 | 0.63 | 0.987 | Tl 66% |
| 3 | 0.77 to 1.98 | 2.13 | 0.33 | 0.993 | Tl 77% |
| 4 | 1.65 to 2.00 | 1.90 | 0.36 | 0.992 | Tl 84% |
| 5 | 1.81 to 2.03 | 1.92 | 0.21 | 0.992 | Tl 90% |
| 6 | 1.98 to 2.09 | 1.95 | 0.13 | 0.991 | Tl 92% |
| 7 | 2.02 to 2.11 | 1.88 | 0.12 | 0.991 | Tl 94% |
| 8 | 2.05 to 2.15 | 1.82 | 0.10 | 0.991 | Tl 94% |
| 9 | 2.07 to 2.16 | 1.81 | 0.11 | 0.991 | Tl 95% |
| 10 | 2.11 to 2.21 | 1.76 | 0.09 | 0.990 | Tl 94% |
| 11 | 2.12 to 2.24 | 1.72 | 0.08 | 0.990 | Tl 95% |
| 12 | 2.18 to 2.27 | 1.64 | 0.07 | 0.990 | Tl 95% |
| 13 | 2.35 to 2.98 | 2.14 | 0.59 | 0.986 | Tl 38% |
| 14 | 2.38 to 3.08 | 1.96 | 0.51 | 0.985 | Tl 31% |
| 15 | 2.51 to 3.23 | 2.10 | 0.41 | 0.982 | Rb 31% |
| 16 | 2.79 to 3.28 | 1.76 | 0.49 | 0.980 | Nb 36% |
| 17 | 2.87 to 3.39 | 2.12 | 0.54 | 0.978 | Rb 36% |
| 18 | 3.19 to 3.52 | 1.84 | 0.53 | 0.976 | Rb 41% |
| 19 | 3.30 to 3.63 | 1.81 | 0.50 | 0.975 | Rb 44% |
| 20 | 3.41 to 3.67 | 1.88 | 0.41 | 0.974 | Rb 49% |
| 21 | 3.46 to 3.73 | 1.89 | 0.34 | 0.973 | Rb 53% |
| 22 | 3.53 to 3.82 | 1.73 | 0.40 | 0.972 | Rb 50% |
| 23 | 3.59 to 3.85 | 1.83 | 0.34 | 0.971 | Rb 54% |
| 24 | 3.67 to 3.88 | 1.77 | 0.31 | 0.970 | Rb 55% |
| 25 | 3.75 to 3.93 | 1.76 | 0.33 | 0.969 | Rb 55% |
| 26 | 3.83 to 3.98 | 1.73 | 0.28 | 0.968 | Rb 52% |
| 27 | 3.89 to 4.08 | 1.68 | 0.34 | 0.967 | Rb 44% |
| 28 | 3.95 to 4.17 | 1.63 | 0.37 | 0.966 | Rb 38% |
| 29 | 3.99 to 4.22 | 1.60 | 0.43 | 0.965 | Nb 39% |
| 30 | 4.05 to 4.28 | 1.58 | 0.43 | 0.964 | Nb 40% |
| 31 | 4.11 to 4.35 | 1.52 | 0.44 | 0.963 | Nb 41% |
| 32 | 4.16 to 4.42 | 1.54 | 0.42 | 0.961 | Nb 42% |
| 33 | 4.23 to 4.47 | 1.55 | 0.46 | 0.960 | Nb 40% |
| 34 | 4.26 to 4.53 | 1.46 | 0.49 | 0.959 | Nb 41% |
| 35 | 4.33 to 4.58 | 1.50 | 0.49 | 0.958 | Nb 39% |
| 36 | 4.39 to 4.61 | 1.41 | 0.62 | 0.958 | Nb 40% |
| 37 | 4.49 to 4.70 | 1.54 | 0.52 | 0.956 | Nb 38% |
| 38 | 4.54 to 4.76 | 1.53 | 0.54 | 0.956 | Nb 38% |
| 39 | 4.58 to 4.83 | 1.53 | 0.54 | 0.955 | Nb 42% |
| 40 | 4.62 to 4.89 | 1.60 | 0.49 | 0.953 | Nb 39% |
| 41 | 4.69 to 4.99 | 1.62 | 0.55 | 0.952 | Nb 39% |
| 42 | 4.73 to 5.02 | 1.72 | 0.45 | 0.951 | K 41% |
| 43 | 4.76 to 5.09 | 1.79 | 0.45 | 0.950 | K 42% |
| 44 | 4.84 to 5.13 | 1.87 | 0.26 | 0.949 | K 42% |
| 45 | 4.89 to 5.18 | 1.83 | 0.28 | 0.948 | K 43% |
| 46 | 4.93 to 5.22 | 1.81 | 0.31 | 0.947 | K 45% |
| 47 | 4.96 to 5.30 | 1.87 | 0.34 | 0.946 | K 43% |
| 48 | 5.02 to 5.35 | 1.87 | 0.37 | 0.945 | K 42% |
| 49 | 5.05 to 5.42 | 1.91 | 0.32 | 0.944 | K 39% |
| 50 | 5.13 to 5.48 | 2.00 | 0.30 | 0.942 | K 36% |
| 51 | 5.22 to 5.55 | 1.98 | 0.28 | 0.941 | Nb 35% |
| 52 | 5.27 to 5.59 | 1.92 | 0.30 | 0.940 | Nb 33% |
| 53 | 5.32 to 5.70 | 1.89 | 0.38 | 0.938 | Nb 33% |
| 54 | 5.35 to 5.74 | 1.81 | 0.42 | 0.937 | O 37% |
| 55 | 5.42 to 5.83 | 1.71 | 0.50 | 0.935 | O 43% |
| 56 | 5.47 to 5.87 | 1.58 | 0.52 | 0.933 | O 48% |
| 57 | 5.53 to 5.93 | 1.59 | 0.44 | 0.932 | O 48% |
| 58 | 5.59 to 5.98 | 1.56 | 0.46 | 0.931 | O 49% |
| 59 | 5.64 to 6.04 | 1.62 | 0.44 | 0.929 | O 48% |
| 60 | 5.70 to 6.10 | 1.65 | 0.43 | 0.928 | O 48% |
| 61 | 5.73 to 6.15 | 1.63 | 0.42 | 0.927 | O 50% |
| 62 | 5.77 to 6.19 | 1.67 | 0.42 | 0.925 | O 49% |
| 63 | 5.81 to 6.30 | 1.60 | 0.48 | 0.924 | O 52% |
| 64 | 6.10 to 6.52 | 1.89 | 0.38 | 0.920 | O 50% |
| 65 | 6.18 to 6.62 | 1.92 | 0.36 | 0.918 | O 50% |
| 66 | 6.27 to 6.67 | 1.95 | 0.36 | 0.915 | O 52% |
| 67 | 6.36 to 6.74 | 2.02 | 0.34 | 0.914 | O 50% |
| 68 | 6.48 to 6.76 | 2.00 | 0.43 | 0.912 | O 52% |
| 69 | 6.52 to 6.78 | 2.03 | 0.41 | 0.911 | O 52% |
| 70 | 6.56 to 6.83 | 1.91 | 0.46 | 0.909 | O 55% |
| 71 | 6.60 to 6.91 | 1.88 | 0.44 | 0.908 | O 55% |
| 72 | 6.68 to 7.00 | 1.85 | 0.48 | 0.906 | O 55% |
| 73 | 6.85 to 7.16 | 1.64 | 0.49 | 0.903 | O 57% |
| 74 | 6.93 to 7.28 | 1.75 | 0.73 | 0.899 | O 56% |
| 75 | 7.02 to 7.44 | 1.42 | 0.63 | 0.896 | O 65% |
| 76 | 7.10 to 7.50 | 1.29 | 0.50 | 0.894 | O 68% |
| 77 | 7.20 to 7.66 | 1.22 | 0.45 | 0.891 | O 70% |
| 78 | 7.33 to 7.68 | 1.28 | 0.50 | 0.888 | O 69% |
| 79 | 7.40 to 7.84 | 1.07 | 0.46 | 0.885 | O 76% |
| 80 | 7.51 to 7.94 | 1.02 | 0.43 | 0.883 | O 76% |
| 81 | 7.55 to 8.12 | 0.87 | 0.71 | 0.880 | O 79% |
| 82 | 7.66 to 8.20 | 0.47 | 0.71 | 0.876 | O 85% |
| 83 | 7.79 to 8.26 | 0.38 | 0.56 | 0.873 | O 85% |
| 84 | 7.88 to 8.32 | 0.32 | 0.41 | 0.871 | O 85% |
| 85 | 7.92 to 8.39 | 0.32 | 0.37 | 0.869 | O 86% |
| 86 | 8.02 to 8.43 | 0.26 | 0.41 | 0.867 | O 84% |
| 87 | 8.08 to 8.55 | 0.17 | 0.41 | 0.864 | O 84% |
| 88 | 8.12 to 8.68 | 0.10 | 0.38 | 0.862 | O 84% |
| 89 | 8.17 to 8.78 | 0.06 | 0.32 | 0.860 | O 83% |
| 90 | 8.20 to 8.85 | 0.03 | 0.29 | 0.858 | O 81% |
| 91 | 8.26 to 8.89 | 0.12 | 0.33 | 0.856 | O 78% |
| 92 | 8.34 to 8.92 | 0.09 | 0.29 | 0.854 | O 78% |
| 93 | 8.41 to 8.99 | 0.08 | 0.28 | 0.852 | O 78% |
| 94 | 8.44 to 9.01 | 0.13 | 0.30 | 0.850 | O 75% |
| 95 | 8.51 to 9.09 | 0.17 | 0.27 | 0.849 | O 74% |
| 96 | 8.55 to 9.14 | 0.19 | 0.27 | 0.847 | O 74% |
| 97 | 8.62 to 9.18 | 0.23 | 0.28 | 0.845 | O 73% |
| 98 | 8.70 to 9.23 | 0.30 | 0.27 | 0.844 | O 72% |
| 99 | 8.75 to 9.27 | 0.34 | 0.24 | 0.842 | O 73% |
| 100 | 8.78 to 9.31 | 0.43 | 0.29 | 0.840 | O 72% |
| 101 | 8.85 to 9.34 | 0.45 | 0.22 | 0.839 | O 72% |
| 102 | 8.91 to 9.39 | 0.41 | 0.23 | 0.837 | O 72% |
| 103 | 8.96 to 9.41 | 0.45 | 0.26 | 0.835 | O 71% |
| 104 | 9.04 to 9.46 | 0.40 | 0.24 | 0.834 | O 72% |
| 105 | 9.06 to 9.50 | 0.39 | 0.26 | 0.832 | O 74% |
| 106 | 9.15 to 9.57 | 0.38 | 0.29 | 0.830 | O 76% |
| 107 | 9.24 to 9.64 | 0.40 | 0.31 | 0.828 | O 77% |
| 108 | 9.32 to 9.68 | 0.40 | 0.33 | 0.826 | O 79% |
| 109 | 9.52 to 10.05 | 0.20 | 0.23 | 0.823 | O 87% |
| 110 | 9.63 to 10.10 | 0.17 | 0.20 | 0.820 | O 89% |
| 111 | 9.68 to 10.16 | 0.16 | 0.20 | 0.818 | O 90% |
| 112 | 9.70 to 10.22 | 0.16 | 0.22 | 0.815 | O 91% |
| 113 | 9.78 to 10.34 | 0.13 | 0.20 | 0.813 | O 91% |
| 114 | 9.85 to 10.41 | 0.11 | 0.20 | 0.810 | O 92% |
| 115 | 9.92 to 10.48 | 0.08 | 0.15 | 0.808 | O 93% |
| 116 | 9.97 to 10.52 | 0.07 | 0.10 | 0.805 | O 93% |
| 117 | 10.04 to 10.56 | 0.07 | 0.08 | 0.802 | O 94% |
| 118 | 10.11 to 10.66 | 0.08 | 0.06 | 0.799 | O 94% |
| 119 | 10.15 to 10.74 | 0.12 | 0.05 | 0.796 | O 94% |
| 120 | 10.19 to 10.90 | 0.16 | 0.05 | 0.793 | O 94% |
| 121 | 10.40 to 10.92 | 0.19 | 0.05 | 0.790 | O 94% |
| 122 | 10.43 to 10.98 | 0.23 | 0.05 | 0.787 | O 94% |
| 123 | 10.53 to 11.05 | 0.25 | 0.03 | 0.784 | O 93% |
| 124 | 10.62 to 11.15 | 0.28 | 0.04 | 0.781 | O 92% |
| 125 | 10.72 to 11.25 | 0.34 | 0.05 | 0.777 | O 92% |
| 126 | 10.96 to 11.30 | 0.36 | 0.05 | 0.773 | O 91% |
| 127 | 11.11 to 11.40 | 0.39 | 0.05 | 0.769 | O 91% |
| 128 | 11.22 to 11.56 | 0.39 | 0.06 | 0.765 | O 92% |
| 129 | 11.28 to 11.67 | 0.43 | 0.06 | 0.759 | O 93% |
| 130 | 11.49 to 11.80 | 0.43 | 0.03 | 0.754 | O 95% |
| 131 | 11.56 to 12.17 | 0.50 | 0.04 | 0.747 | O 97% |
| 132 | 11.67 to 12.24 | 0.50 | 0.05 | 0.741 | O 96% |
| 133 | 12.13 to 12.37 | 0.56 | 0.04 | 0.733 | O 92% |
| 134 | 12.23 to 12.44 | 0.57 | 0.03 | 0.730 | O 94% |
| 135 | 12.29 to 12.60 | 0.59 | 0.05 | 0.727 | O 92% |
| 136 | 12.33 to 12.65 | 0.58 | 0.04 | 0.725 | O 93% |
| 137 | 12.48 to 12.77 | 0.56 | 0.06 | 0.721 | O 92% |
| 138 | 12.54 to 12.82 | 0.56 | 0.05 | 0.719 | O 91% |
| 139 | 12.58 to 12.89 | 0.57 | 0.05 | 0.715 | O 91% |
| 140 | 12.62 to 13.00 | 0.58 | 0.05 | 0.713 | O 90% |
| 141 | 12.74 to 13.04 | 0.59 | 0.04 | 0.710 | O 90% |
| 142 | 12.77 to 13.16 | 0.60 | 0.06 | 0.707 | O 88% |
| 143 | 12.97 to 13.20 | 0.60 | 0.07 | 0.703 | O 86% |
| 144 | 13.05 to 13.29 | 0.58 | 0.11 | 0.700 | O 84% |
| 145 | 14.78 to 16.19 | 0.18 | 0.12 | 0.617 | O 94% |
| 146 | 14.86 to 16.35 | 0.14 | 0.14 | 0.611 | O 94% |
| 147 | 14.98 to 16.38 | 0.04 | 0.17 | 0.606 | O 93% |
| 148 | 15.14 to 16.81 | 0.00 | 0.16 | 0.599 | O 92% |
| 149 | 15.47 to 17.09 | −0.01 | 0.15 | 0.593 | O 92% |
| 150 | 15.50 to 17.12 | −0.02 | 0.16 | 0.588 | O 92% |
| 151 | 15.63 to 17.27 | −0.08 | 0.14 | 0.583 | O 91% |
| 152 | 15.68 to 17.38 | −0.15 | 0.12 | 0.575 | O 90% |
| 153 | 15.84 to 17.59 | −0.14 | 0.11 | 0.565 | O 89% |
| 154 | 15.93 to 17.66 | −0.17 | 0.11 | 0.558 | O 89% |
| 155 | 16.07 to 17.84 | −0.21 | 0.12 | 0.546 | O 89% |
| 156 | 17.18 to 18.00 | −0.22 | 0.11 | 0.538 | O 88% |
| 157 | 17.38 to 18.14 | −0.24 | 0.10 | 0.531 | O 87% |
| 158 | 17.44 to 18.32 | −0.24 | 0.09 | 0.523 | O 87% |
| 159 | 17.67 to 18.42 | −0.22 | 0.08 | 0.517 | O 86% |
| 160 | 18.03 to 18.78 | −0.21 | 0.07 | 0.508 | O 85% |
| 161 | 18.34 to 18.87 | −0.20 | 0.05 | 0.502 | O 84% |
| 162 | 18.45 to 18.96 | −0.23 | 0.08 | 0.497 | O 85% |
| 163 | 18.69 to 19.14 | −0.22 | 0.07 | 0.491 | O 84% |
| 164 | 18.90 to 19.19 | −0.21 | 0.04 | 0.486 | O 83% |
| 165 | 18.99 to 19.25 | −0.20 | 0.03 | 0.483 | O 82% |
| 166 | 19.11 to 19.52 | −0.17 | 0.04 | 0.478 | O 83% |
| 167 | 19.26 to 19.58 | −0.17 | 0.03 | 0.474 | O 82% |
| 168 | 19.35 to 19.64 | −0.17 | 0.02 | 0.471 | O 82% |
| 169 | 19.61 to 24.75 | 0.55 | 0.14 | 0.334 | O 90% |
| 170 | 24.11 to 25.07 | 0.63 | 0.04 | 0.314 | O 91% |
| 171 | 24.60 to 25.26 | 0.63 | 0.04 | 0.305 | O 92% |
| 172 | 24.83 to 25.39 | 0.64 | 0.04 | 0.300 | O 93% |
| 173 | 24.98 to 25.50 | 0.65 | 0.03 | 0.296 | O 93% |
| 174 | 25.26 to 25.64 | 0.66 | 0.02 | 0.293 | O 94% |
| 175 | 25.31 to 25.82 | 0.67 | 0.02 | 0.289 | O 94% |
| 176 | 25.60 to 26.04 | 0.68 | 0.01 | 0.284 | O 95% |
| 177 | 25.74 to 26.05 | 0.69 | 0.01 | 0.281 | O 95% |
| 178 | 25.82 to 26.20 | 0.69 | 0.01 | 0.278 | O 95% |
| 179 | 26.05 to 26.48 | 0.71 | 0.01 | 0.273 | O 96% |
| 180 | 26.27 to 26.82 | 0.73 | 0.00 | 0.265 | O 96% |

#### Expansion to first order

Warming at a fixed cell builds up a thermal pressure, positive in compression, whose slope with temperature is Σ c·γᵢ/V over the modes, where c is a mode's heat capacity. Letting the cell yield turns that into α = S·Σ c·γ/V. At 300 K, Cv = 2.3956 k per atom and V = 13.290 Å³ per atom, so Cv/V = 2.4888 MPa/K.

| Direction | γ, weighted by heat capacity | Thermal pressure's slope (MPa/K) | α (10⁻⁶/K) |
| --- | --- | --- | --- |
| xx | 1.045 | 2.601 | 7.04 |
| yy | 1.055 | 2.625 | 8.09 |
| zz | 1.049 | 2.610 | 7.13 |
| yz | −0.024 | −0.061 | 0.11 |
| xz | −0.023 | −0.058 | 0.03 |
| xy | −0.024 | −0.061 | 0.12 |

The first three add up to a volume coefficient of 22.3×10⁻⁶/K, and the shears are engineering strains. The tensor's principal values are 7.0, 7.1, 8.1×10⁻⁶/K. Zero-point motion alone swells the static cell by 0.36% in volume. The heat capacity at constant pressure adds T·V·α·C·α, which is 0.0168 k per atom at 300 K.

| T (K) | γ = αBV/Cv | α along a (10⁻⁶/K) | along b | along c | α volume | Volume over the static one (%) | Cp (J/(K mol of atoms)) |
| --- | --- | --- | --- | --- | --- | --- | --- |
| 30 | 1.968 | 0.60 | 1.00 | 0.92 | 2.52 | 0.358 | 1.201 |
| 40 | 1.883 | 1.17 | 1.71 | 1.56 | 4.44 | 0.362 | 2.211 |
| 50 | 1.813 | 1.81 | 2.45 | 2.22 | 6.49 | 0.367 | 3.355 |
| 75 | 1.640 | 3.31 | 4.11 | 3.69 | 11.12 | 0.389 | 6.360 |
| 100 | 1.487 | 4.42 | 5.32 | 4.75 | 14.49 | 0.422 | 9.152 |
| 125 | 1.369 | 5.20 | 6.15 | 5.47 | 16.81 | 0.461 | 11.541 |
| 150 | 1.281 | 5.74 | 6.72 | 5.96 | 18.42 | 0.505 | 13.526 |
| 200 | 1.163 | 6.41 | 7.42 | 6.57 | 20.40 | 0.603 | 16.519 |
| 250 | 1.092 | 6.79 | 7.83 | 6.92 | 21.54 | 0.708 | 18.590 |
| 300 | 1.047 | 7.04 | 8.09 | 7.13 | 22.25 | 0.817 | 20.058 |
| 350 | 1.017 | 7.20 | 8.26 | 7.28 | 22.74 | 0.930 | 21.124 |
| 400 | 0.996 | 7.32 | 8.39 | 7.38 | 23.09 | 1.045 | 21.916 |
| 450 | 0.982 | 7.41 | 8.48 | 7.46 | 23.34 | 1.161 | 22.518 |
| 500 | 0.971 | 7.47 | 8.55 | 7.52 | 23.54 | 1.278 | 22.987 |
| 600 | 0.956 | 7.56 | 8.64 | 7.60 | 23.81 | 1.515 | 23.658 |
| 700 | 0.947 | 7.62 | 8.70 | 7.65 | 23.98 | 1.754 | 24.111 |
| 800 | 0.941 | 7.66 | 8.74 | 7.69 | 24.09 | 1.994 | 24.436 |
| 900 | 0.937 | 7.69 | 8.77 | 7.71 | 24.18 | 2.235 | 24.683 |
| 1000 | 0.934 | 7.71 | 8.79 | 7.73 | 24.24 | 2.478 | 24.878 |

Under 30 K the mesh is too coarse for the few modes that count.

#### The quasi-harmonic approximation over volume

At each of these volumes the cell's shape and the atoms were relaxed in the static potential, and the phonons were calculated again. Energies are in meV per atom, the static one being measured from the static minimum.

| Change (%) | Volume (Å³/atom) | Static energy | Static pressure (GPa) | Lowest mode (THz) | Mean (THz) | Phonons' free energy at 0 K | 300 K | 600 K | 900 K | In the fit |
| --- | --- | --- | --- | --- | --- | --- | --- | --- | --- | --- |
| −3.5 | 12.825 | 6.58 | 4.773 | 0.47i | 9.955 | 61.76 | 31.50 | −60.29 | −189.41 | yes |
| −2.0 | 13.024 | 2.05 | 2.552 | 0.48i | 9.868 | 61.22 | 30.40 | −62.27 | −192.30 | yes |
| −1.0 | 13.157 | 0.50 | 1.222 | 0.50i | 9.811 | 60.86 | 29.63 | −63.67 | −194.36 | yes |
| 0.0 | 13.290 | 0.00 | 0.000 | 0.50i | 9.755 | 60.51 | 28.85 | −65.11 | −196.49 | yes |
| 1.0 | 13.423 | 0.47 | −1.122 | 0.51i | 9.700 | 60.17 | 28.05 | −66.60 | −198.68 | yes |
| 2.0 | 13.555 | 1.83 | −2.150 | 0.51i | 9.646 | 59.84 | 27.24 | −68.12 | −200.93 | yes |
| 3.5 | 13.755 | 5.39 | −3.526 | 0.51i | 9.568 | 59.36 | 26.01 | −70.45 | −204.38 | yes |
| 5.0 | 13.954 | 9.56 | −3.883 | 0.39i | 9.458 | 58.67 | 23.89 | −74.59 | −210.57 | no |
| 7.0 | 14.220 | 13.71 | −1.159 | 1.68i | 9.437 | 58.54 | 21.98 | −78.68 | −216.77 | no |
| 9.5 | 14.552 | 15.52 | −0.817 | 1.85i | 9.420 | 58.44 | 20.66 | −81.50 | −221.06 | no |

Modes that are imaginary or under 0.1 THz are left out of the sums, and take their entropy with them. So the fit uses the longest run of volumes round the static one in which a real lowest mode keeps a third of its frequency, the share that is left out changes by under 0.05%, the cell relaxed, and the results lie on smooth curves.

The static energy is fitted by a third-order Birch–Murnaghan curve, which gives the calculated pressures within 0.01 GPa, and the phonons' free energy by a parabola, which misses it at 300 K by at most 0.008 meV per atom. Their sum F is least at the equilibrium volume. There B = V·∂²F/∂V², α = (∂s/∂V)/B with s the entropy, and Cp = Cv + T·V·B·α².

| T (K) | Volume (Å³/atom) | B (GPa) | α volume (10⁻⁶/K) | The same to first order | Cp (J/(K mol of atoms)) |
| --- | --- | --- | --- | --- | --- |
| 0 | 13.3369 | 114.8 | 0.0 | 0.0 | 0.000 |
| 50 | 13.3385 | 114.6 | 6.8 | 6.5 | 3.390 |
| 75 | 13.3416 | 114.2 | 11.6 | 11.1 | 6.404 |
| 100 | 13.3462 | 113.7 | 15.1 | 14.5 | 9.197 |
| 125 | 13.3516 | 113.1 | 17.6 | 16.8 | 11.585 |
| 150 | 13.3578 | 112.4 | 19.5 | 18.4 | 13.568 |
| 200 | 13.3718 | 110.9 | 21.9 | 20.4 | 16.560 |
| 250 | 13.3869 | 109.3 | 23.5 | 21.5 | 18.633 |
| 300 | 13.4032 | 107.7 | 24.7 | 22.3 | 20.105 |
| 350 | 13.4199 | 106.1 | 25.7 | 22.7 | 21.177 |
| 400 | 13.4376 | 104.5 | 26.6 | 23.1 | 21.979 |
| 450 | 13.4557 | 102.8 | 27.5 | 23.3 | 22.593 |
| 500 | 13.4746 | 101.1 | 28.3 | 23.5 | 23.075 |
| 600 | 13.5139 | 97.7 | 29.9 | 23.8 | 23.782 |
| 700 | 13.5553 | 94.2 | 31.5 | 24.0 | 24.282 |
| 800 | 13.5992 | 90.6 | 33.2 | 24.1 | 24.668 |
| 900 | 13.6455 | 86.9 | 35.1 | 24.2 | 24.991 |
| 1000 | 13.6951 | 83.1 | 37.2 | 24.2 | 25.284 |

#### Error bars

The first-order calculation was repeated with a supercell of 1320 atoms, a mesh of 6×6×4 and strains of ±1.0%. Its lowest mode is 0.35i THz. At 300 K the two runs give the following.

| Run | α along a (10⁻⁶/K) | along b | along c | α volume | γ = αBV/Cv | Static B (GPa) | Cp (J/(K mol of atoms)) | Entropy (J/(K mol of atoms)) |
| --- | --- | --- | --- | --- | --- | --- | --- | --- |
| Main | 7.04 | 8.09 | 7.13 | 22.25 | 1.05 | 117.11 | 20.06 | 21.96 |
| Repeated | 7.09 | 8.22 | 7.27 | 22.57 | 1.06 | 117.21 | 20.06 | 21.96 |

The fit over volume was repeated without an outer volume.

| Fit | B (GPa) | α volume (10⁻⁶/K) |
| --- | --- | --- |
| All volumes | 107.73 | 24.73 |
| Without the smallest | 108.04 | 24.69 |
| Without the largest | 107.39 | 25.03 |

The potential was tested against r²SCAN+rVV10 in a cell of 60 atoms of ordering F2-133, at rest and with every atom moved at random by about 0.06 Å along each axis, one way and then the opposite way. The part of the forces that changes sign is harmonic, and the part that keeps its sign is anharmonic.

| Part | DFT's rms force (eV/Å) | The potential's over DFT's, by least squares | Rms miss |
| --- | --- | --- | --- |
| Harmonic | 1.1339 | 1.00 | 4% |
| Anharmonic | 0.3747 | 1.01 | 3% |

Scaling each set of constants to match DFT gives a further row. The expansion goes as the cubic constants over the square of the harmonic ones, γ as their plain ratio, B as the harmonic ones, and the entropy as −1.5R times their logarithm.

| Value | Source | Arithmetic | Change |
| --- | --- | --- | --- |
| Volume expansion, first order (10⁻⁶/K) | supercell, mesh and strain | 22.57 − 22.25 | 0.32 |
| Volume expansion, first order (10⁻⁶/K) | the two theories | 24.73 − 22.25 | 2.48 |
| Volume expansion, first order (10⁻⁶/K) | the potential against DFT | 22.25 × (1.00²/1.01 − 1) | −0.22 |
| Volume expansion, quasi-harmonic over volume (10⁻⁶/K) | the two theories | 22.25 − 24.73 | −2.48 |
| Volume expansion, quasi-harmonic over volume (10⁻⁶/K) | the fit's range | 25.03 − 24.73 | 0.30 |
| Volume expansion, quasi-harmonic over volume (10⁻⁶/K) | the potential against DFT | 24.73 × (1.00²/1.01 − 1) | −0.24 |
| Grüneisen parameter, αBV/Cv | supercell, mesh and strain | 1.06 − 1.05 | 0.01 |
| Grüneisen parameter, αBV/Cv | the two theories | 2.48 × 0.0471, which is BV/Cv in 10⁶ K | 0.12 |
| Grüneisen parameter, αBV/Cv | the potential against DFT | 1.05 × (1.00/1.01 − 1) | −0.01 |
| Cp (J/(K mol of atoms)) | supercell, mesh and strain | 20.06 − 20.06 | 0.00 |
| Cp (J/(K mol of atoms)) | the expansion's bar | 2 × 2.51/22.25 × 0.14, which is Cp − Cv | 0.03 |
| Vibrational entropy (J/(K mol of atoms)) | supercell, mesh and strain | 21.96 − 21.96 | 0.00 |
| Vibrational entropy (J/(K mol of atoms)) | the potential against DFT | 1.5R × ln 1.00 | 0.00 |
| Static bulk modulus (GPa) | supercell, mesh and strain | 117.21 − 117.11 | 0.10 |
| Static bulk modulus (GPa) | the potential against DFT | 117.11 × (1/1.00 − 1) | 0.00 |
| Bulk modulus, quasi-harmonic over volume (GPa) | the fit's range | 107.39 − 107.73 | −0.34 |
| Bulk modulus, quasi-harmonic over volume (GPa) | the potential against DFT | 107.73 × (1/1.00 − 1) | 0.00 |

A value's bar is the root of the sum of the squares of its changes, and at least one in the last place that is printed.

### Ordering F2-36

The ordering (C2, 60 atoms) was taken from DFT and relaxed again in the learned potential, since phonons need a structure at rest in the forces that are used. Its volume went from 13.353 to 13.289 Å³ per atom, a change of −0.5%, and the furthest that an atom moved within the cell was 0.106 Å. The conventional cell is then a = 11.433, b = 11.475 and c = 12.155 Å, with α = 90.3°, β = 90.0° and γ = 90.0°. A shaken copy fell 0.7 meV per atom lower than the unshaken one had relaxed to, ending in P1, and that copy is the one used.

The force constants come from moving each of the 60 atoms of the primitive cell by ±0.02 Å along three axes, in a supercell of 3240 atoms whose shortest repeat is 36.3 Å. On a mesh of 8×8×4 wave vectors, which avoids Γ, the frequencies reach 26.76 THz and average 9.75 THz. As interpolated, the lowest is imaginary, at 0.49i THz, and the 0.00% of the modes that are imaginary or under 0.1 THz are left out of every sum.

The softest interpolated modes were calculated again in supercells that hold their wave vectors, which are given in the conventional cell's reciprocal axes.

| q | Atoms in the supercell | Lowest mode as interpolated (THz) | Calculated directly (THz) |
| --- | --- | --- | --- |
| (0, 1/7, −1/7) | 840 | 0.50i | 0.39 |
| (1/8, 1/8, −1/4) | 480 | 0.31i | 0.55 |

The mesh's modes are spread as follows, per atom of the crystal. Each mode is divided among the elements by their shares of its kinetic energy.

| Frequency (THz) | All | O | Tl | Rb | K | Nb |
| --- | --- | --- | --- | --- | --- | --- |
| 0.00 to 0.89 | 0.0027 | 0.0005 | 0.0008 | 0.0003 | 0.0001 | 0.0010 |
| 0.89 to 1.78 | 0.0281 | 0.0030 | 0.0157 | 0.0021 | 0.0008 | 0.0066 |
| 1.78 to 2.68 | 0.1858 | 0.0045 | 0.1632 | 0.0035 | 0.0015 | 0.0131 |
| 2.68 to 3.57 | 0.1217 | 0.0161 | 0.0122 | 0.0478 | 0.0064 | 0.0392 |
| 3.57 to 4.46 | 0.2375 | 0.0272 | 0.0030 | 0.0935 | 0.0325 | 0.0813 |
| 4.46 to 5.35 | 0.2664 | 0.0378 | 0.0020 | 0.0309 | 0.0995 | 0.0962 |
| 5.35 to 6.25 | 0.2146 | 0.0942 | 0.0014 | 0.0135 | 0.0415 | 0.0640 |
| 6.25 to 7.14 | 0.1772 | 0.0974 | 0.0008 | 0.0051 | 0.0122 | 0.0618 |
| 7.14 to 8.03 | 0.1413 | 0.1031 | 0.0003 | 0.0013 | 0.0023 | 0.0343 |
| 8.03 to 8.92 | 0.2281 | 0.1835 | 0.0002 | 0.0005 | 0.0008 | 0.0431 |
| 8.92 to 9.81 | 0.2474 | 0.1882 | 0.0002 | 0.0006 | 0.0011 | 0.0571 |
| 9.81 to 10.71 | 0.1633 | 0.1522 | 0.0000 | 0.0002 | 0.0003 | 0.0105 |
| 10.71 to 11.60 | 0.1417 | 0.1311 | 0.0000 | 0.0002 | 0.0002 | 0.0102 |
| 11.60 to 12.49 | 0.0943 | 0.0894 | 0.0000 | 0.0001 | 0.0001 | 0.0046 |
| 12.49 to 13.38 | 0.1497 | 0.1336 | 0.0001 | 0.0002 | 0.0004 | 0.0155 |
| 14.28 to 15.17 | 0.0063 | 0.0060 | 0.0000 | 0.0000 | 0.0000 | 0.0003 |
| 15.17 to 16.06 | 0.0789 | 0.0740 | 0.0000 | 0.0000 | 0.0000 | 0.0049 |
| 16.06 to 16.95 | 0.0582 | 0.0525 | 0.0000 | 0.0000 | 0.0000 | 0.0057 |
| 16.95 to 17.84 | 0.0704 | 0.0622 | 0.0000 | 0.0000 | 0.0000 | 0.0082 |
| 17.84 to 18.74 | 0.0767 | 0.0655 | 0.0000 | 0.0000 | 0.0000 | 0.0111 |
| 18.74 to 19.63 | 0.1099 | 0.0909 | 0.0000 | 0.0000 | 0.0001 | 0.0189 |
| 19.63 to 20.52 | 0.0001 | 0.0001 | 0.0000 | 0.0000 | 0.0000 | 0.0000 |
| 22.31 to 23.20 | 0.0010 | 0.0009 | 0.0000 | 0.0000 | 0.0000 | 0.0001 |
| 23.20 to 24.09 | 0.0061 | 0.0055 | 0.0000 | 0.0000 | 0.0000 | 0.0006 |
| 24.09 to 24.98 | 0.0359 | 0.0328 | 0.0000 | 0.0000 | 0.0000 | 0.0031 |
| 24.98 to 25.87 | 0.0951 | 0.0890 | 0.0000 | 0.0000 | 0.0001 | 0.0060 |
| 25.87 to 26.77 | 0.0613 | 0.0588 | 0.0000 | 0.0000 | 0.0000 | 0.0025 |

#### Heat capacity and entropy

With x = hν/kT, a mode adds k·x²eˣ/(eˣ − 1)² to the heat capacity, k[x/(eˣ − 1) − ln(1 − e⁻ˣ)] to the entropy, and hν/2 + kT ln(1 − e⁻ˣ) to the free energy. These are averaged over the mesh, and given per atom. The mean square frequency is 133.50 THz², which corresponds to a Debye temperature of (h/k)·√(5⟨ν²⟩/3) = 716 K.

| T (K) | Free energy (meV) | Energy (meV) | Entropy (k) | Cv (k) | Cv (J/(g K)) |
| --- | --- | --- | --- | --- | --- |
| 0 | 60.50 | 60.50 | 0.0000 | 0.0000 | 0.0000 |
| 30 | 60.46 | 60.60 | 0.0511 | 0.1437 | 0.0238 |
| 40 | 60.40 | 60.77 | 0.1086 | 0.2653 | 0.0440 |
| 50 | 60.27 | 61.06 | 0.1824 | 0.4029 | 0.0669 |
| 75 | 59.64 | 62.32 | 0.4141 | 0.7639 | 0.1268 |
| 100 | 58.46 | 64.33 | 0.6807 | 1.0986 | 0.1823 |
| 125 | 56.70 | 67.01 | 0.9575 | 1.3844 | 0.2297 |
| 150 | 54.34 | 70.26 | 1.2316 | 1.6214 | 0.2690 |
| 200 | 47.90 | 78.06 | 1.7501 | 1.9779 | 0.3282 |
| 250 | 39.33 | 87.14 | 2.2195 | 2.2233 | 0.3689 |
| 300 | 28.84 | 97.12 | 2.6410 | 2.3961 | 0.3976 |
| 350 | 16.63 | 107.72 | 3.0202 | 2.5206 | 0.4182 |
| 400 | 2.87 | 118.79 | 3.3630 | 2.6121 | 0.4334 |
| 450 | −12.30 | 130.20 | 3.6749 | 2.6810 | 0.4448 |
| 500 | −28.76 | 141.87 | 3.9602 | 2.7336 | 0.4536 |
| 600 | −65.12 | 165.77 | 4.4656 | 2.8072 | 0.4658 |
| 700 | −105.53 | 190.18 | 4.9022 | 2.8546 | 0.4736 |
| 800 | −149.46 | 214.92 | 5.2856 | 2.8867 | 0.4790 |
| 900 | −196.50 | 239.90 | 5.6269 | 2.9094 | 0.4827 |
| 1000 | −246.34 | 265.05 | 5.9344 | 2.9259 | 0.4855 |

#### Stiffness

The cell was strained by ±0.6% in each of the six Voigt directions, with shears as engineering strains, and its atoms were relaxed each time. x, y and z are the Cartesian axes in which the conventional cell's unit vectors are a = (1.000, 0.000, 0.000), b = (0.000, 1.000, −0.003), c = (0.000, −0.003, 1.000). Stresses are in GPa, and positive in tension.

| Strain | xx | yy | zz | yz | xz | xy | Energy (meV/atom) | Largest shift (Å) |
| --- | --- | --- | --- | --- | --- | --- | --- | --- |
| +xx | 1.328 | 0.168 | 0.611 | 0.000 | 0.000 | 0.000 | 0.334 | 0.006 |
| −xx | −1.405 | −0.201 | −0.628 | −0.001 | 0.000 | 0.000 | 0.346 | 0.006 |
| +yy | 0.169 | 1.167 | 0.661 | 0.021 | 0.000 | 0.000 | 0.294 | 0.007 |
| −yy | −0.201 | −1.245 | −0.676 | −0.022 | 0.000 | 0.000 | 0.306 | 0.007 |
| +zz | 0.602 | 0.649 | 0.778 | 0.054 | 0.000 | −0.001 | 0.197 | 0.012 |
| −zz | −0.638 | −0.691 | −0.860 | −0.060 | 0.000 | 0.000 | 0.211 | 0.012 |
| +yz | −0.001 | 0.020 | 0.054 | 0.545 | 0.000 | 0.000 | 0.136 | 0.002 |
| −yz | −0.002 | −0.024 | −0.061 | −0.544 | 0.000 | 0.000 | 0.135 | 0.002 |
| +xz | −0.002 | −0.002 | −0.003 | 0.000 | 0.559 | 0.047 | 0.139 | 0.002 |
| −xz | −0.002 | −0.002 | −0.004 | 0.000 | −0.559 | −0.047 | 0.139 | 0.002 |
| +xy | −0.007 | −0.003 | −0.012 | 0.000 | 0.047 | 0.089 | 0.022 | 0.009 |
| −xy | −0.007 | −0.003 | −0.011 | 0.000 | −0.047 | −0.089 | 0.022 | 0.009 |

Each column of the stiffness is the difference between two such stresses over 0.012. So C₁₁ = (1.328 − (−1.405))/0.012 = 227.7 GPa. Making the matrix symmetric and giving it the relaxed structure's symmetry changes no entry by more than 0.1 GPa.

| C (GPa) | xx | yy | zz | yz | xz | xy |
| --- | --- | --- | --- | --- | --- | --- |
| xx | 227.7 | 30.8 | 103.3 | 0.1 | 0.0 | 0.0 |
| yy | 30.8 | 201.0 | 111.6 | 3.6 | 0.0 | 0.0 |
| zz | 103.3 | 111.6 | 136.5 | 9.5 | 0.0 | −0.1 |
| yz | 0.1 | 3.6 | 9.5 | 90.7 | 0.0 | 0.1 |
| xz | 0.0 | 0.0 | 0.0 | 0.0 | 93.2 | 7.8 |
| xy | 0.0 | 0.0 | −0.1 | 0.1 | 7.8 | 14.9 |

Its least eigenvalue is 14.1 GPa, so it resists every strain. Its inverse is the compliance S, and one over the sum of S's upper left nine entries is the static bulk modulus under even pressure, 117.1 GPa.

#### Grüneisen parameters

The force constants were calculated again in each of the twelve strained cells. A mode with eigenvector e and angular frequency ω then has γᵢ = −⟨e|∂D/∂εᵢ|e⟩/(2ω²) = −∂ln ω/∂εᵢ, where D is the dynamical matrix, and its volume parameter is the mean of γ along x, y and z. The optical modes at Γ are these. Modes within 0.005 THz share their mean. No separate long-range electric term is added to the phonons, so the splitting of longitudinal from transverse optical modes is missing at Γ and rough near it.

| Mode | THz | Mostly | γ xx | γ yy | γ zz | γ volume |
| --- | --- | --- | --- | --- | --- | --- |
| 4 | 1.98 | Tl 93% | 2.87 | 1.12 | 1.68 | 1.89 |
| 5 | 2.03 | Tl 93% | 0.72 | 2.17 | 1.73 | 1.54 |
| 6 | 2.06 | Tl 95% | 2.28 | 1.54 | 2.04 | 1.95 |
| 7 | 2.08 | Tl 94% | 2.88 | 0.62 | 1.72 | 1.74 |
| 8 | 2.10 | Tl 93% | 0.28 | 2.63 | 1.97 | 1.63 |
| 9 | 2.18 | Tl 93% | 2.39 | 1.13 | 1.91 | 1.81 |
| 10 | 2.18 | Tl 95% | 0.68 | 2.28 | 1.76 | 1.57 |
| 11 | 2.20 | Tl 96% | 1.67 | 1.86 | 2.13 | 1.89 |
| 12 | 2.25 | Tl 96% | 2.00 | 1.64 | 1.72 | 1.79 |
| 13 | 2.60 | Tl 74% | 1.35 | 1.63 | 2.32 | 1.77 |
| 14 | 2.60 | Tl 71% | 3.21 | 0.66 | 1.34 | 1.73 |
| 15 | 2.65 | Tl 71% | 0.36 | 2.47 | 1.42 | 1.42 |
| 16 | 3.17 | Nb 41% | 1.66 | 0.26 | 1.41 | 1.11 |
| 17 | 3.22 | Nb 42% | −0.05 | 1.13 | 1.48 | 0.85 |
| 18 | 3.24 | Nb 51% | −0.27 | 0.71 | 1.59 | 0.68 |
| 19 | 3.27 | Nb 51% | 0.79 | −0.47 | 1.68 | 0.67 |
| 20 | 3.64 | Rb 78% | 1.99 | 2.50 | 2.40 | 2.29 |
| 21 | 3.78 | Rb 72% | 1.68 | 1.41 | 2.46 | 1.85 |
| 22 | 3.79 | Rb 71% | 1.39 | 1.66 | 2.27 | 1.77 |
| 23 | 3.81 | Rb 55% | 1.76 | 2.28 | 1.95 | 2.00 |
| 24 | 3.88 | Nb 63% | 0.74 | 0.54 | −0.14 | 0.38 |
| 25 | 3.90 | Nb 66% | 0.81 | 0.75 | −0.51 | 0.35 |
| 26 | 3.91 | Nb 70% | 0.30 | 0.22 | −0.04 | 0.16 |
| 27 | 3.92 | Nb 73% | 0.00 | −0.06 | 0.21 | 0.05 |
| 28 | 3.98 | Rb 45% | 1.17 | 1.53 | 1.23 | 1.31 |
| 29 | 3.99 | Rb 50% | 1.82 | 1.02 | 1.58 | 1.47 |
| 30 | 4.04 | Rb 81% | 1.27 | 1.81 | 1.94 | 1.67 |
| 31 | 4.22 | Rb 68% | 1.29 | 1.58 | 2.31 | 1.73 |
| 32 | 4.27 | Rb 43% | 1.93 | 1.59 | 1.91 | 1.81 |
| 33 | 4.30 | Rb 64% | 2.05 | 0.66 | 1.55 | 1.42 |
| 34 | 4.36 | Rb 56% | 1.59 | 1.13 | 1.62 | 1.45 |
| 35 | 4.39 | Nb 42% | −0.23 | 0.92 | 1.49 | 0.73 |
| 36 | 4.46 | Nb 80% | −1.85 | −1.96 | 1.11 | −0.90 |
| 37 | 4.47 | Nb 74% | −1.46 | −1.29 | 1.01 | −0.58 |
| 38 | 4.54 | Nb 57% | 0.08 | −0.83 | 1.04 | 0.10 |
| 39 | 4.57 | Nb 76% | −1.50 | −1.42 | 0.45 | −0.82 |
| 40 | 4.62 | Nb 50% | 0.81 | −0.03 | 0.57 | 0.45 |
| 41 | 4.70 | Nb 76% | 0.04 | 0.27 | −2.56 | −0.75 |
| 42 | 4.76 | K 63% | 1.72 | 1.32 | 2.23 | 1.76 |
| 43 | 4.78 | K 62% | 1.56 | 1.63 | 1.87 | 1.68 |
| 44 | 4.88 | K 76% | 2.59 | 1.05 | 1.72 | 1.79 |
| 45 | 4.89 | K 68% | 1.31 | 1.84 | 0.71 | 1.29 |
| 46 | 4.91 | K 80% | 1.56 | 1.79 | 2.26 | 1.87 |
| 47 | 4.99 | K 80% | 0.67 | 2.40 | 1.79 | 1.62 |
| 48 | 5.04 | K 75% | 1.26 | 1.87 | 1.83 | 1.65 |
| 49 | 5.06 | K 76% | 1.88 | 1.39 | 1.69 | 1.65 |
| 50 | 5.22 | K 56% | 1.41 | 1.96 | 2.37 | 1.91 |
| 51 | 5.29 | K 56% | 3.24 | 0.24 | 1.72 | 1.74 |
| 52 | 5.31 | K 64% | 0.28 | 2.81 | 1.76 | 1.62 |
| 53 | 5.34 | O 65% | 0.85 | −0.12 | 1.01 | 0.58 |
| 54 | 5.51 | O 74% | 1.14 | −0.06 | 0.96 | 0.68 |
| 55 | 5.59 | O 72% | 0.31 | 1.30 | 0.99 | 0.87 |
| 56 | 5.67 | O 83% | 0.17 | 0.22 | 1.27 | 0.56 |
| 57 | 5.77 | O 88% | 1.32 | 0.16 | 0.55 | 0.68 |
| 58 | 5.83 | O 62% | 0.58 | 1.76 | 2.44 | 1.59 |
| 59 | 5.92 | O 72% | 0.98 | 1.01 | 0.93 | 0.97 |
| 60 | 6.00 | O 67% | 1.27 | 1.09 | 1.45 | 1.27 |
| 61 | 6.05 | O 70% | 1.72 | 1.00 | 1.44 | 1.39 |
| 62 | 6.09 | O 56% | 1.65 | 1.34 | 2.22 | 1.73 |
| 63 | 6.12 | O 54% | 1.30 | 1.49 | 2.46 | 1.75 |
| 64 | 6.24 | Nb 52% | 1.08 | 1.14 | 5.23 | 2.48 |
| 65 | 6.29 | Nb 54% | 1.09 | 1.14 | 4.94 | 2.39 |
| 66 | 6.57 | O 50% | 1.80 | 1.45 | 3.83 | 2.36 |
| 67 | 6.60 | O 59% | 1.64 | 1.19 | 3.27 | 2.04 |
| 68 | 6.65 | O 51% | 1.53 | 1.34 | 4.07 | 2.31 |
| 69 | 6.68 | O 54% | 1.53 | 1.22 | 3.89 | 2.21 |
| 70 | 6.82 | Nb 58% | 3.14 | 3.25 | 1.10 | 2.50 |
| 71 | 6.83 | Nb 56% | 3.26 | 3.12 | 1.11 | 2.50 |
| 72 | 6.90 | O 46% | 2.40 | 2.15 | 3.27 | 2.61 |
| 73 | 6.91 | Nb 45% | 2.40 | 2.15 | 3.27 | 2.61 |
| 74 | 7.08 | Nb 58% | 0.57 | 1.07 | 5.87 | 2.50 |
| 75 | 7.53 | O 54% | 2.56 | 2.55 | 0.43 | 1.85 |
| 76 | 7.56 | O 55% | 2.16 | 2.08 | 0.69 | 1.65 |
| 77 | 7.58 | O 49% | 2.99 | 3.24 | 0.29 | 2.17 |
| 78 | 7.59 | O 53% | 2.55 | 2.59 | 0.28 | 1.81 |
| 79 | 7.64 | O 52% | 2.31 | 2.78 | 0.75 | 1.95 |
| 80 | 7.65 | O 52% | 2.30 | 2.28 | 0.72 | 1.76 |
| 81 | 7.68 | O 54% | 1.31 | 2.27 | 1.27 | 1.62 |
| 82 | 7.96 | O 71% | −3.28 | −4.71 | 0.71 | −2.43 |
| 83 | 8.00 | O 70% | −1.17 | −0.84 | −5.34 | −2.45 |
| 84 | 8.17 | O 83% | −1.47 | −1.54 | 0.65 | −0.78 |
| 85 | 8.22 | O 83% | −2.37 | −2.74 | 1.93 | −1.06 |
| 86 | 8.27 | O 92% | −0.08 | 0.01 | −1.06 | −0.38 |
| 87 | 8.32 | O 92% | 0.09 | 0.21 | −0.87 | −0.19 |
| 88 | 8.37 | O 85% | −0.78 | −1.00 | −0.50 | −0.76 |
| 89 | 8.73 | O 95% | 0.26 | −0.10 | 0.77 | 0.31 |
| 90 | 8.78 | O 93% | 0.29 | 0.08 | 0.44 | 0.27 |
| 91 | 8.89 | O 94% | 0.40 | 0.22 | 0.39 | 0.34 |
| 92 | 8.93 | O 94% | 0.48 | 0.32 | 0.25 | 0.35 |
| 93 | 8.96 | O 78% | −1.15 | −1.50 | 0.68 | −0.66 |
| 94 | 9.02 | O 74% | −0.93 | −1.22 | −0.20 | −0.78 |
| 95 | 9.03 | O 69% | −1.26 | −1.82 | 0.51 | −0.86 |
| 96 | 9.11 | O 75% | −0.10 | −0.08 | −0.78 | −0.32 |
| 97 | 9.14 | O 85% | 0.08 | 0.30 | −1.32 | −0.31 |
| 98 | 9.17 | O 89% | 0.39 | 0.72 | 0.40 | 0.50 |
| 99 | 9.19 | O 81% | 0.10 | 0.23 | 0.90 | 0.41 |
| 100 | 9.23 | O 93% | −0.14 | 0.01 | 0.01 | −0.04 |
| 101 | 9.24 | O 93% | −0.13 | −0.32 | 0.05 | −0.13 |
| 102 | 9.31 | O 62% | 0.94 | 1.07 | 0.29 | 0.76 |
| 103 | 9.33 | O 76% | 0.46 | 0.43 | 0.09 | 0.33 |
| 104 | 9.37 | O 56% | 0.98 | 0.97 | 0.00 | 0.65 |
| 105 | 9.39 | O 83% | 0.56 | 0.99 | 0.71 | 0.75 |
| 106 | 9.45 | O 77% | 0.95 | 1.29 | 0.44 | 0.89 |
| 107 | 9.60 | O 91% | 0.25 | 0.48 | 0.62 | 0.45 |
| 108 | 9.63 | O 94% | 0.02 | 0.32 | 0.78 | 0.37 |
| 109 | 9.67 | O 89% | 0.34 | 0.60 | 0.26 | 0.40 |
| 110 | 9.72 | O 94% | 0.22 | 0.28 | 0.01 | 0.17 |
| 111 | 9.75 | O 97% | 0.12 | 0.22 | −0.03 | 0.10 |
| 112 | 9.78 | O 90% | 0.32 | 0.42 | 0.20 | 0.31 |
| 113 | 9.80 | O 84% | 0.52 | 0.48 | 0.09 | 0.37 |
| 114 | 9.85 | O 95% | 0.33 | 0.48 | 0.14 | 0.32 |
| 115 | 9.88 | O 95% | 0.21 | 0.20 | 0.06 | 0.16 |
| 116 | 9.93 | O 87% | 0.64 | 0.71 | 0.20 | 0.52 |
| 117 | 10.00 | O 98% | 0.18 | 0.12 | 0.04 | 0.11 |
| 118 | 10.02 | O 93% | 0.57 | 0.37 | 0.29 | 0.41 |
| 119 | 10.04 | O 96% | 0.14 | 0.20 | −0.07 | 0.09 |
| 120 | 10.24 | O 93% | 0.01 | −0.31 | 0.34 | 0.01 |
| 121 | 10.29 | O 92% | −0.05 | −0.35 | 0.46 | 0.02 |
| 122 | 10.35 | O 92% | 0.09 | −0.15 | 0.41 | 0.11 |
| 123 | 10.38 | O 93% | −0.01 | −0.31 | 0.56 | 0.08 |
| 124 | 10.48 | O 91% | 0.45 | 0.23 | −0.24 | 0.15 |
| 125 | 10.75 | O 74% | 0.19 | 0.61 | 0.35 | 0.39 |
| 126 | 10.79 | O 77% | 0.33 | 0.60 | 0.27 | 0.40 |
| 127 | 11.01 | O 75% | 0.59 | 0.92 | −0.02 | 0.50 |
| 128 | 11.19 | O 70% | 0.67 | 0.87 | 0.11 | 0.55 |
| 129 | 11.25 | O 72% | 0.64 | 0.96 | 0.19 | 0.60 |
| 130 | 11.74 | O 98% | 0.31 | 0.37 | 0.69 | 0.46 |
| 131 | 11.92 | O 93% | 0.35 | 0.27 | 0.71 | 0.44 |
| 132 | 12.02 | O 98% | 0.40 | 0.50 | 0.76 | 0.56 |
| 133 | 12.16 | O 97% | 0.45 | 0.38 | 0.70 | 0.51 |
| 134 | 12.29 | O 97% | 0.73 | 0.70 | −0.04 | 0.46 |
| 135 | 12.52 | O 98% | 0.74 | 0.77 | 0.07 | 0.53 |
| 136 | 12.76 | O 87% | 0.57 | 0.59 | 0.91 | 0.69 |
| 137 | 12.78 | O 84% | 0.48 | 0.43 | 0.91 | 0.61 |
| 138 | 12.84 | O 91% | 0.54 | 0.67 | 0.45 | 0.55 |
| 139 | 12.90 | O 92% | 0.71 | 0.79 | 0.30 | 0.60 |
| 140 | 12.96 | O 92% | 0.65 | 0.75 | 0.44 | 0.62 |
| 141 | 13.02 | O 90% | 0.57 | 0.56 | 0.80 | 0.64 |
| 142 | 13.12 | O 84% | 0.48 | 0.45 | 1.12 | 0.68 |
| 143 | 13.19 | O 75% | 0.95 | 1.27 | 0.22 | 0.81 |
| 144 | 13.24 | O 79% | 0.93 | 1.16 | 0.29 | 0.79 |
| 145 | 14.74 | O 97% | 0.48 | 0.44 | −0.05 | 0.29 |
| 146 | 14.79 | O 97% | 0.63 | 0.56 | −0.29 | 0.30 |
| 147 | 14.95 | O 98% | −0.62 | 0.24 | 1.52 | 0.38 |
| 148 | 14.99 | O 98% | −0.80 | 0.18 | 1.70 | 0.36 |
| 149 | 15.43 | O 98% | 0.49 | 0.56 | 0.31 | 0.45 |
| 150 | 15.43 | O 98% | 0.25 | 0.54 | 0.62 | 0.47 |
| 151 | 15.48 | O 94% | 0.32 | −0.04 | −1.61 | −0.44 |
| 152 | 15.53 | O 94% | −1.04 | −2.18 | 2.05 | −0.39 |
| 153 | 15.66 | O 94% | −0.73 | −1.58 | 1.13 | −0.39 |
| 154 | 15.72 | O 94% | −0.35 | −1.04 | 0.38 | −0.33 |
| 155 | 15.85 | O 94% | −0.30 | −1.04 | 0.46 | −0.30 |
| 156 | 17.22 | O 93% | −0.16 | −0.97 | −0.35 | −0.49 |
| 157 | 17.25 | O 92% | 0.10 | −0.33 | −1.29 | −0.51 |
| 158 | 17.38 | O 94% | −0.20 | −1.41 | 0.23 | −0.46 |
| 159 | 17.46 | O 94% | −0.45 | −2.12 | 1.16 | −0.47 |
| 160 | 18.49 | O 81% | 0.95 | 0.99 | −2.69 | −0.25 |
| 161 | 18.76 | O 93% | 0.05 | −0.55 | −1.03 | −0.51 |
| 162 | 18.84 | O 83% | 0.78 | 0.64 | −2.20 | −0.26 |
| 163 | 18.96 | O 83% | 0.46 | 0.32 | −1.22 | −0.15 |
| 164 | 19.09 | O 81% | 0.42 | 0.34 | −1.16 | −0.14 |
| 165 | 19.13 | O 79% | −0.97 | −1.32 | 1.67 | −0.21 |
| 166 | 19.18 | O 79% | −0.96 | −1.18 | 1.53 | −0.20 |
| 167 | 19.37 | O 81% | 0.47 | 0.34 | −1.19 | −0.13 |
| 168 | 19.46 | O 80% | 0.04 | −0.13 | −0.33 | −0.14 |
| 169 | 19.50 | O 79% | −0.66 | −0.98 | 1.21 | −0.14 |
| 170 | 24.25 | O 91% | 0.75 | 0.96 | −0.17 | 0.51 |
| 171 | 24.75 | O 94% | 0.52 | 0.23 | 0.88 | 0.54 |
| 172 | 24.76 | O 94% | 0.50 | 0.21 | 0.87 | 0.53 |
| 173 | 24.96 | O 92% | 0.76 | 0.95 | −0.10 | 0.54 |
| 174 | 25.58 | O 96% | 0.69 | 0.61 | 0.70 | 0.67 |
| 175 | 25.60 | O 96% | 0.67 | 0.61 | 0.72 | 0.67 |
| 176 | 25.85 | O 96% | 0.71 | 0.64 | 0.68 | 0.68 |
| 177 | 25.87 | O 96% | 0.68 | 0.63 | 0.68 | 0.66 |
| 178 | 25.96 | O 97% | 0.77 | 0.54 | 0.76 | 0.69 |
| 179 | 26.48 | O 97% | 0.78 | 0.66 | 0.76 | 0.73 |
| 180 | 26.70 | O 97% | 0.79 | 0.68 | 0.75 | 0.74 |

Over the whole mesh, with the branches numbered by frequency at each wave vector:

| Branch | Range (THz) | Mean γ | Its standard deviation | Heat capacity at 300 K (k) | Mostly |
| --- | --- | --- | --- | --- | --- |
| 1 | 0.49i to 1.89 | 3.30 | 2.60 | 0.988 | Tl 55% |
| 2 | 0.30 to 1.92 | 2.02 | 0.83 | 0.994 | Tl 63% |
| 3 | 0.80 to 1.97 | 2.12 | 0.39 | 0.993 | Tl 76% |
| 4 | 1.70 to 2.01 | 1.86 | 0.32 | 0.992 | Tl 84% |
| 5 | 1.81 to 2.03 | 1.88 | 0.22 | 0.992 | Tl 89% |
| 6 | 1.99 to 2.07 | 1.87 | 0.14 | 0.991 | Tl 92% |
| 7 | 2.02 to 2.10 | 1.78 | 0.10 | 0.991 | Tl 93% |
| 8 | 2.05 to 2.10 | 1.76 | 0.11 | 0.991 | Tl 94% |
| 9 | 2.06 to 2.18 | 1.73 | 0.12 | 0.991 | Tl 95% |
| 10 | 2.09 to 2.18 | 1.64 | 0.12 | 0.990 | Tl 95% |
| 11 | 2.14 to 2.20 | 1.65 | 0.10 | 0.990 | Tl 96% |
| 12 | 2.17 to 2.26 | 1.57 | 0.12 | 0.990 | Tl 95% |
| 13 | 2.53 to 3.00 | 1.94 | 0.60 | 0.985 | Tl 37% |
| 14 | 2.57 to 3.07 | 1.96 | 0.57 | 0.984 | Tl 33% |
| 15 | 2.66 to 3.20 | 2.01 | 0.51 | 0.982 | Nb 31% |
| 16 | 2.79 to 3.27 | 1.85 | 0.45 | 0.980 | Rb 35% |
| 17 | 2.93 to 3.34 | 2.02 | 0.55 | 0.979 | Rb 39% |
| 18 | 3.16 to 3.54 | 1.71 | 0.47 | 0.977 | Rb 44% |
| 19 | 3.25 to 3.59 | 1.63 | 0.33 | 0.976 | Rb 49% |
| 20 | 3.36 to 3.67 | 1.69 | 0.28 | 0.974 | Rb 53% |
| 21 | 3.47 to 3.71 | 1.89 | 0.45 | 0.973 | Rb 50% |
| 22 | 3.56 to 3.77 | 1.88 | 0.35 | 0.972 | Rb 51% |
| 23 | 3.62 to 3.85 | 1.79 | 0.42 | 0.971 | Rb 49% |
| 24 | 3.73 to 3.89 | 1.74 | 0.28 | 0.970 | Rb 51% |
| 25 | 3.79 to 3.95 | 1.69 | 0.30 | 0.969 | Rb 48% |
| 26 | 3.84 to 4.00 | 1.77 | 0.28 | 0.968 | Rb 52% |
| 27 | 3.88 to 4.05 | 1.70 | 0.33 | 0.967 | Rb 46% |
| 28 | 3.94 to 4.13 | 1.67 | 0.30 | 0.966 | Rb 42% |
| 29 | 4.01 to 4.19 | 1.61 | 0.33 | 0.965 | Rb 37% |
| 30 | 4.05 to 4.27 | 1.52 | 0.41 | 0.964 | Nb 39% |
| 31 | 4.11 to 4.33 | 1.63 | 0.38 | 0.963 | Nb 37% |
| 32 | 4.16 to 4.39 | 1.54 | 0.41 | 0.962 | Nb 39% |
| 33 | 4.21 to 4.45 | 1.48 | 0.43 | 0.961 | Nb 42% |
| 34 | 4.26 to 4.49 | 1.43 | 0.44 | 0.960 | Nb 43% |
| 35 | 4.28 to 4.56 | 1.42 | 0.46 | 0.959 | Nb 42% |
| 36 | 4.38 to 4.59 | 1.41 | 0.57 | 0.958 | Nb 44% |
| 37 | 4.46 to 4.69 | 1.49 | 0.55 | 0.957 | Nb 41% |
| 38 | 4.55 to 4.75 | 1.38 | 0.80 | 0.956 | Nb 44% |
| 39 | 4.59 to 4.78 | 1.48 | 0.68 | 0.955 | Nb 41% |
| 40 | 4.63 to 4.92 | 1.58 | 0.55 | 0.953 | Nb 42% |
| 41 | 4.69 to 5.01 | 1.61 | 0.58 | 0.952 | Nb 38% |
| 42 | 4.76 to 5.07 | 1.80 | 0.32 | 0.951 | K 42% |
| 43 | 4.78 to 5.11 | 1.79 | 0.32 | 0.950 | K 42% |
| 44 | 4.86 to 5.13 | 1.78 | 0.28 | 0.949 | K 47% |
| 45 | 4.89 to 5.22 | 1.81 | 0.23 | 0.949 | K 48% |
| 46 | 4.92 to 5.24 | 1.83 | 0.31 | 0.947 | K 44% |
| 47 | 4.98 to 5.32 | 1.81 | 0.35 | 0.946 | K 43% |
| 48 | 5.01 to 5.36 | 1.89 | 0.32 | 0.945 | K 41% |
| 49 | 5.06 to 5.41 | 1.93 | 0.27 | 0.944 | K 45% |
| 50 | 5.17 to 5.46 | 2.00 | 0.26 | 0.942 | K 38% |
| 51 | 5.22 to 5.51 | 1.99 | 0.24 | 0.941 | Nb 35% |
| 52 | 5.25 to 5.58 | 1.87 | 0.34 | 0.940 | Nb 33% |
| 53 | 5.29 to 5.68 | 1.78 | 0.44 | 0.938 | O 35% |
| 54 | 5.35 to 5.73 | 1.77 | 0.42 | 0.937 | O 37% |
| 55 | 5.41 to 5.82 | 1.65 | 0.50 | 0.935 | O 42% |
| 56 | 5.48 to 5.88 | 1.55 | 0.47 | 0.933 | O 48% |
| 57 | 5.55 to 5.92 | 1.56 | 0.49 | 0.932 | O 49% |
| 58 | 5.58 to 5.99 | 1.64 | 0.39 | 0.930 | O 46% |
| 59 | 5.64 to 6.04 | 1.66 | 0.41 | 0.929 | O 46% |
| 60 | 5.68 to 6.12 | 1.69 | 0.41 | 0.928 | O 47% |
| 61 | 5.70 to 6.15 | 1.60 | 0.48 | 0.926 | O 51% |
| 62 | 5.77 to 6.19 | 1.62 | 0.47 | 0.925 | O 51% |
| 63 | 5.86 to 6.33 | 1.60 | 0.50 | 0.924 | O 52% |
| 64 | 6.12 to 6.51 | 1.86 | 0.33 | 0.920 | O 50% |
| 65 | 6.19 to 6.59 | 1.86 | 0.37 | 0.918 | O 52% |
| 66 | 6.23 to 6.68 | 1.88 | 0.36 | 0.915 | O 54% |
| 67 | 6.34 to 6.72 | 1.96 | 0.31 | 0.914 | O 51% |
| 68 | 6.46 to 6.74 | 1.97 | 0.39 | 0.913 | O 52% |
| 69 | 6.52 to 6.79 | 1.96 | 0.39 | 0.911 | O 53% |
| 70 | 6.55 to 6.85 | 1.86 | 0.48 | 0.909 | O 55% |
| 71 | 6.60 to 6.87 | 1.84 | 0.45 | 0.908 | O 55% |
| 72 | 6.69 to 7.01 | 1.82 | 0.48 | 0.906 | O 54% |
| 73 | 6.86 to 7.17 | 1.59 | 0.48 | 0.903 | O 57% |
| 74 | 6.95 to 7.31 | 1.73 | 0.76 | 0.899 | O 56% |
| 75 | 7.02 to 7.49 | 1.36 | 0.64 | 0.896 | O 66% |
| 76 | 7.08 to 7.54 | 1.26 | 0.56 | 0.894 | O 68% |
| 77 | 7.17 to 7.63 | 1.16 | 0.43 | 0.891 | O 71% |
| 78 | 7.33 to 7.66 | 1.27 | 0.52 | 0.888 | O 69% |
| 79 | 7.40 to 7.85 | 1.06 | 0.49 | 0.886 | O 76% |
| 80 | 7.50 to 7.91 | 0.97 | 0.40 | 0.883 | O 77% |
| 81 | 7.52 to 8.15 | 0.94 | 0.61 | 0.880 | O 78% |
| 82 | 7.69 to 8.23 | 0.47 | 0.75 | 0.876 | O 84% |
| 83 | 7.81 to 8.28 | 0.35 | 0.53 | 0.873 | O 86% |
| 84 | 7.87 to 8.34 | 0.26 | 0.48 | 0.871 | O 85% |
| 85 | 7.89 to 8.39 | 0.29 | 0.52 | 0.869 | O 84% |
| 86 | 8.01 to 8.43 | 0.17 | 0.43 | 0.867 | O 84% |
| 87 | 8.06 to 8.51 | 0.09 | 0.39 | 0.865 | O 83% |
| 88 | 8.12 to 8.66 | 0.05 | 0.40 | 0.862 | O 84% |
| 89 | 8.18 to 8.78 | 0.02 | 0.34 | 0.860 | O 83% |
| 90 | 8.21 to 8.85 | 0.01 | 0.30 | 0.857 | O 83% |
| 91 | 8.27 to 8.89 | 0.00 | 0.36 | 0.856 | O 81% |
| 92 | 8.35 to 8.96 | −0.06 | 0.38 | 0.854 | O 79% |
| 93 | 8.36 to 9.03 | 0.05 | 0.43 | 0.852 | O 77% |
| 94 | 8.40 to 9.06 | 0.04 | 0.38 | 0.850 | O 76% |
| 95 | 8.49 to 9.11 | 0.15 | 0.35 | 0.849 | O 73% |
| 96 | 8.55 to 9.15 | 0.15 | 0.31 | 0.847 | O 74% |
| 97 | 8.63 to 9.17 | 0.21 | 0.27 | 0.846 | O 73% |
| 98 | 8.70 to 9.21 | 0.36 | 0.26 | 0.844 | O 71% |
| 99 | 8.72 to 9.24 | 0.35 | 0.29 | 0.842 | O 72% |
| 100 | 8.77 to 9.31 | 0.35 | 0.30 | 0.841 | O 71% |
| 101 | 8.82 to 9.36 | 0.36 | 0.28 | 0.839 | O 71% |
| 102 | 8.88 to 9.38 | 0.38 | 0.30 | 0.838 | O 70% |
| 103 | 8.94 to 9.43 | 0.43 | 0.25 | 0.836 | O 71% |
| 104 | 8.99 to 9.46 | 0.42 | 0.30 | 0.835 | O 71% |
| 105 | 9.04 to 9.49 | 0.45 | 0.30 | 0.833 | O 72% |
| 106 | 9.10 to 9.58 | 0.44 | 0.27 | 0.831 | O 75% |
| 107 | 9.21 to 9.63 | 0.39 | 0.25 | 0.829 | O 78% |
| 108 | 9.28 to 9.68 | 0.40 | 0.37 | 0.827 | O 79% |
| 109 | 9.52 to 9.98 | 0.21 | 0.26 | 0.823 | O 88% |
| 110 | 9.58 to 10.13 | 0.15 | 0.23 | 0.821 | O 90% |
| 111 | 9.64 to 10.16 | 0.13 | 0.20 | 0.818 | O 91% |
| 112 | 9.69 to 10.29 | 0.09 | 0.20 | 0.816 | O 91% |
| 113 | 9.77 to 10.34 | 0.08 | 0.18 | 0.813 | O 91% |
| 114 | 9.83 to 10.38 | 0.09 | 0.17 | 0.811 | O 92% |
| 115 | 9.91 to 10.47 | 0.07 | 0.14 | 0.808 | O 93% |
| 116 | 9.98 to 10.58 | 0.08 | 0.12 | 0.805 | O 93% |
| 117 | 10.03 to 10.61 | 0.08 | 0.06 | 0.802 | O 94% |
| 118 | 10.10 to 10.71 | 0.11 | 0.05 | 0.799 | O 94% |
| 119 | 10.23 to 10.77 | 0.13 | 0.05 | 0.795 | O 94% |
| 120 | 10.29 to 10.87 | 0.15 | 0.05 | 0.793 | O 93% |
| 121 | 10.38 to 10.99 | 0.18 | 0.05 | 0.790 | O 93% |
| 122 | 10.40 to 11.02 | 0.24 | 0.06 | 0.786 | O 92% |
| 123 | 10.54 to 11.11 | 0.28 | 0.06 | 0.783 | O 92% |
| 124 | 10.69 to 11.18 | 0.31 | 0.05 | 0.779 | O 92% |
| 125 | 10.79 to 11.21 | 0.32 | 0.03 | 0.776 | O 93% |
| 126 | 10.96 to 11.29 | 0.35 | 0.05 | 0.772 | O 91% |
| 127 | 11.08 to 11.45 | 0.37 | 0.06 | 0.768 | O 91% |
| 128 | 11.19 to 11.49 | 0.38 | 0.05 | 0.766 | O 91% |
| 129 | 11.25 to 11.67 | 0.38 | 0.05 | 0.761 | O 95% |
| 130 | 11.44 to 11.82 | 0.39 | 0.04 | 0.756 | O 95% |
| 131 | 11.56 to 12.09 | 0.48 | 0.04 | 0.748 | O 97% |
| 132 | 11.64 to 12.18 | 0.47 | 0.04 | 0.743 | O 96% |
| 133 | 12.11 to 12.37 | 0.49 | 0.02 | 0.733 | O 94% |
| 134 | 12.27 to 12.51 | 0.49 | 0.04 | 0.729 | O 93% |
| 135 | 12.31 to 12.63 | 0.51 | 0.03 | 0.725 | O 93% |
| 136 | 12.42 to 12.73 | 0.53 | 0.05 | 0.723 | O 92% |
| 137 | 12.46 to 12.80 | 0.53 | 0.05 | 0.721 | O 91% |
| 138 | 12.51 to 12.83 | 0.54 | 0.05 | 0.719 | O 91% |
| 139 | 12.57 to 12.90 | 0.55 | 0.06 | 0.717 | O 90% |
| 140 | 12.58 to 12.96 | 0.55 | 0.05 | 0.714 | O 90% |
| 141 | 12.73 to 13.00 | 0.57 | 0.05 | 0.710 | O 89% |
| 142 | 12.76 to 13.13 | 0.57 | 0.06 | 0.707 | O 89% |
| 143 | 12.95 to 13.16 | 0.56 | 0.08 | 0.704 | O 87% |
| 144 | 13.03 to 13.35 | 0.55 | 0.12 | 0.701 | O 84% |
| 145 | 14.81 to 16.28 | 0.18 | 0.13 | 0.616 | O 94% |
| 146 | 14.87 to 16.35 | 0.15 | 0.14 | 0.610 | O 94% |
| 147 | 14.97 to 16.45 | 0.04 | 0.17 | 0.605 | O 93% |
| 148 | 15.09 to 16.81 | 0.00 | 0.19 | 0.599 | O 93% |
| 149 | 15.47 to 17.08 | −0.01 | 0.16 | 0.594 | O 92% |
| 150 | 15.53 to 17.13 | −0.06 | 0.17 | 0.589 | O 92% |
| 151 | 15.57 to 17.22 | −0.09 | 0.16 | 0.584 | O 91% |
| 152 | 15.61 to 17.40 | −0.16 | 0.13 | 0.576 | O 90% |
| 153 | 15.77 to 17.52 | −0.15 | 0.12 | 0.566 | O 89% |
| 154 | 15.91 to 17.69 | −0.18 | 0.11 | 0.558 | O 89% |
| 155 | 16.01 to 17.80 | −0.22 | 0.12 | 0.546 | O 89% |
| 156 | 17.17 to 18.05 | −0.23 | 0.12 | 0.538 | O 88% |
| 157 | 17.35 to 18.22 | −0.25 | 0.11 | 0.530 | O 88% |
| 158 | 17.45 to 18.29 | −0.25 | 0.09 | 0.523 | O 87% |
| 159 | 17.55 to 18.46 | −0.21 | 0.08 | 0.517 | O 86% |
| 160 | 17.96 to 18.76 | −0.23 | 0.08 | 0.508 | O 85% |
| 161 | 18.35 to 18.87 | −0.21 | 0.06 | 0.503 | O 84% |
| 162 | 18.47 to 18.95 | −0.23 | 0.07 | 0.497 | O 85% |
| 163 | 18.67 to 19.10 | −0.23 | 0.07 | 0.491 | O 84% |
| 164 | 18.91 to 19.16 | −0.21 | 0.04 | 0.487 | O 83% |
| 165 | 18.95 to 19.24 | −0.20 | 0.03 | 0.484 | O 82% |
| 166 | 19.06 to 19.45 | −0.19 | 0.04 | 0.479 | O 83% |
| 167 | 19.19 to 19.51 | −0.18 | 0.04 | 0.476 | O 82% |
| 168 | 19.25 to 19.55 | −0.18 | 0.03 | 0.473 | O 82% |
| 169 | 19.48 to 24.81 | 0.51 | 0.14 | 0.333 | O 90% |
| 170 | 24.10 to 25.12 | 0.59 | 0.04 | 0.312 | O 91% |
| 171 | 24.75 to 25.24 | 0.60 | 0.03 | 0.305 | O 92% |
| 172 | 24.79 to 25.39 | 0.62 | 0.04 | 0.300 | O 93% |
| 173 | 25.00 to 25.54 | 0.63 | 0.03 | 0.297 | O 93% |
| 174 | 25.19 to 25.63 | 0.65 | 0.02 | 0.293 | O 94% |
| 175 | 25.28 to 25.77 | 0.66 | 0.03 | 0.290 | O 94% |
| 176 | 25.53 to 25.99 | 0.68 | 0.01 | 0.285 | O 95% |
| 177 | 25.66 to 26.10 | 0.69 | 0.01 | 0.282 | O 95% |
| 178 | 25.80 to 26.21 | 0.70 | 0.01 | 0.278 | O 96% |
| 179 | 25.99 to 26.50 | 0.71 | 0.01 | 0.273 | O 96% |
| 180 | 26.23 to 26.76 | 0.73 | 0.00 | 0.266 | O 96% |

#### Expansion to first order

Warming at a fixed cell builds up a thermal pressure, positive in compression, whose slope with temperature is Σ c·γᵢ/V over the modes, where c is a mode's heat capacity. Letting the cell yield turns that into α = S·Σ c·γ/V. At 300 K, Cv = 2.3961 k per atom and V = 13.289 Å³ per atom, so Cv/V = 2.4893 MPa/K.

| Direction | γ, weighted by heat capacity | Thermal pressure's slope (MPa/K) | α (10⁻⁶/K) |
| --- | --- | --- | --- |
| xx | 1.040 | 2.589 | 6.60 |
| yy | 0.991 | 2.467 | 6.51 |
| zz | 1.035 | 2.577 | 8.57 |
| yz | 0.039 | 0.098 | −0.09 |
| xz | 0.001 | 0.002 | 0.02 |
| xy | 0.000 | −0.001 | −0.04 |

The first three add up to a volume coefficient of 21.7×10⁻⁶/K, and the shears are engineering strains. The tensor's principal values are 6.5, 6.6, 8.6×10⁻⁶/K. Zero-point motion alone swells the static cell by 0.34% in volume. The heat capacity at constant pressure adds T·V·α·C·α, which is 0.0159 k per atom at 300 K.

| T (K) | γ = αBV/Cv | α along a (10⁻⁶/K) | along b | along c | α volume | Volume over the static one (%) | Cp (J/(K mol of atoms)) |
| --- | --- | --- | --- | --- | --- | --- | --- |
| 30 | 1.931 | 0.66 | 0.63 | 1.17 | 2.46 | 0.346 | 1.195 |
| 40 | 1.843 | 1.24 | 1.20 | 1.90 | 4.34 | 0.349 | 2.206 |
| 50 | 1.775 | 1.86 | 1.81 | 2.67 | 6.35 | 0.354 | 3.352 |
| 75 | 1.606 | 3.25 | 3.22 | 4.42 | 10.88 | 0.376 | 6.360 |
| 100 | 1.455 | 4.24 | 4.26 | 5.68 | 14.18 | 0.408 | 9.153 |
| 125 | 1.338 | 4.92 | 4.97 | 6.56 | 16.44 | 0.446 | 11.543 |
| 150 | 1.251 | 5.39 | 5.45 | 7.16 | 17.99 | 0.489 | 13.527 |
| 200 | 1.134 | 5.99 | 6.02 | 7.90 | 19.91 | 0.585 | 16.519 |
| 250 | 1.064 | 6.36 | 6.32 | 8.31 | 20.99 | 0.687 | 18.589 |
| 300 | 1.020 | 6.60 | 6.51 | 8.57 | 21.68 | 0.794 | 20.055 |
| 350 | 0.990 | 6.78 | 6.63 | 8.74 | 22.15 | 0.904 | 21.118 |
| 400 | 0.970 | 6.90 | 6.71 | 8.86 | 22.48 | 1.015 | 21.909 |
| 450 | 0.955 | 7.00 | 6.78 | 8.95 | 22.72 | 1.128 | 22.509 |
| 500 | 0.944 | 7.07 | 6.82 | 9.01 | 22.91 | 1.242 | 22.976 |
| 600 | 0.930 | 7.18 | 6.89 | 9.10 | 23.17 | 1.473 | 23.644 |
| 700 | 0.921 | 7.24 | 6.93 | 9.16 | 23.33 | 1.705 | 24.093 |
| 800 | 0.915 | 7.29 | 6.96 | 9.20 | 23.44 | 1.939 | 24.415 |
| 900 | 0.911 | 7.32 | 6.98 | 9.22 | 23.52 | 2.174 | 24.659 |
| 1000 | 0.908 | 7.34 | 6.99 | 9.24 | 23.58 | 2.409 | 24.851 |

Under 30 K the mesh is too coarse for the few modes that count.

#### The quasi-harmonic approximation over volume

At each of these volumes the cell's shape and the atoms were relaxed in the static potential, and the phonons were calculated again. Energies are in meV per atom, the static one being measured from the static minimum.

| Change (%) | Volume (Å³/atom) | Static energy | Static pressure (GPa) | Lowest mode (THz) | Mean (THz) | Phonons' free energy at 0 K | 300 K | 600 K | 900 K | In the fit |
| --- | --- | --- | --- | --- | --- | --- | --- | --- | --- | --- |
| −3.5 | 12.824 | 6.55 | 4.761 | 0.43i | 9.946 | 61.70 | 31.43 | −60.39 | −189.54 | yes |
| −2.0 | 13.023 | 2.04 | 2.537 | 0.46i | 9.860 | 61.17 | 30.33 | −62.38 | −192.46 | yes |
| −1.0 | 13.156 | 0.50 | 1.219 | 0.47i | 9.806 | 60.83 | 29.60 | −63.72 | −194.44 | yes |
| 0.0 | 13.289 | 0.00 | 0.000 | 0.49i | 9.752 | 60.50 | 28.84 | −65.12 | −196.50 | yes |
| 1.0 | 13.422 | 0.47 | −1.123 | 0.49i | 9.698 | 60.16 | 28.06 | −66.57 | −198.64 | yes |
| 2.0 | 13.555 | 1.84 | −2.154 | 0.50i | 9.645 | 59.83 | 27.27 | −68.04 | −200.82 | yes |
| 3.5 | 13.754 | 5.40 | −3.539 | 0.52i | 9.566 | 59.34 | 26.03 | −70.40 | −204.31 | yes |
| 5.0 | 13.954 | 9.62 | −3.881 | 0.94i | 9.451 | 58.63 | 23.84 | −74.67 | −210.68 | no |
| 7.0 | 14.219 | 13.67 | −1.048 | 1.02i | 9.410 | 58.38 | 21.34 | −79.92 | −218.63 | no |
| 9.5 | 14.552 | 15.25 | −0.734 | 0.65i | 9.454 | 58.65 | 21.10 | −80.73 | −219.95 | no |

Modes that are imaginary or under 0.1 THz are left out of the sums, and take their entropy with them. So the fit uses the longest run of volumes round the static one in which a real lowest mode keeps a third of its frequency, the share that is left out changes by under 0.05%, the cell relaxed, and the results lie on smooth curves.

The static energy is fitted by a third-order Birch–Murnaghan curve, which gives the calculated pressures within 0.02 GPa, and the phonons' free energy by a parabola, which misses it at 300 K by at most 0.013 meV per atom. Their sum F is least at the equilibrium volume. There B = V·∂²F/∂V², α = (∂s/∂V)/B with s the entropy, and Cp = Cv + T·V·B·α².

| T (K) | Volume (Å³/atom) | B (GPa) | α volume (10⁻⁶/K) | The same to first order | Cp (J/(K mol of atoms)) |
| --- | --- | --- | --- | --- | --- |
| 0 | 13.3355 | 114.5 | 0.0 | 0.0 | 0.000 |
| 50 | 13.3369 | 114.3 | 6.6 | 6.3 | 3.386 |
| 75 | 13.3399 | 114.0 | 11.4 | 10.9 | 6.403 |
| 100 | 13.3444 | 113.5 | 14.9 | 14.2 | 9.197 |
| 125 | 13.3499 | 112.8 | 17.4 | 16.4 | 11.585 |
| 150 | 13.3560 | 112.2 | 19.2 | 18.0 | 13.568 |
| 200 | 13.3697 | 110.7 | 21.6 | 19.9 | 16.560 |
| 250 | 13.3846 | 109.2 | 23.1 | 21.0 | 18.631 |
| 300 | 13.4004 | 107.7 | 24.3 | 21.7 | 20.102 |
| 350 | 13.4172 | 106.1 | 25.3 | 22.1 | 21.173 |
| 400 | 13.4344 | 104.5 | 26.2 | 22.5 | 21.973 |
| 450 | 13.4523 | 102.8 | 27.0 | 22.7 | 22.585 |
| 500 | 13.4706 | 101.2 | 27.8 | 22.9 | 23.065 |
| 600 | 13.5092 | 97.9 | 29.3 | 23.2 | 23.768 |
| 700 | 13.5499 | 94.4 | 30.9 | 23.3 | 24.264 |
| 800 | 13.5930 | 90.9 | 32.5 | 23.4 | 24.645 |
| 900 | 13.6386 | 87.3 | 34.3 | 23.5 | 24.964 |
| 1000 | 13.6867 | 83.6 | 36.3 | 23.6 | 25.249 |

#### Error bars

The first-order calculation was repeated with a supercell of 1320 atoms, a mesh of 6×6×4 and strains of ±1.0%. Its lowest mode is 0.36i THz. At 300 K the two runs give the following.

| Run | α along a (10⁻⁶/K) | along b | along c | α volume | γ = αBV/Cv | Static B (GPa) | Cp (J/(K mol of atoms)) | Entropy (J/(K mol of atoms)) |
| --- | --- | --- | --- | --- | --- | --- | --- | --- |
| Main | 6.60 | 6.51 | 8.57 | 21.68 | 1.02 | 117.07 | 20.05 | 21.96 |
| Repeated | 6.43 | 6.25 | 9.13 | 21.80 | 1.03 | 117.11 | 20.05 | 21.96 |

The fit over volume was repeated without an outer volume.

| Fit | B (GPa) | α volume (10⁻⁶/K) |
| --- | --- | --- |
| All volumes | 107.67 | 24.31 |
| Without the smallest | 107.18 | 24.40 |
| Without the largest | 108.01 | 24.04 |

The potential was tested against r²SCAN+rVV10 in a cell of 60 atoms of ordering F2-36, at rest and with every atom moved at random by about 0.06 Å along each axis, one way and then the opposite way. The part of the forces that changes sign is harmonic, and the part that keeps its sign is anharmonic.

| Part | DFT's rms force (eV/Å) | The potential's over DFT's, by least squares | Rms miss |
| --- | --- | --- | --- |
| Harmonic | 1.2285 | 1.00 | 4% |
| Anharmonic | 0.4269 | 1.01 | 3% |

Scaling each set of constants to match DFT gives a further row. The expansion goes as the cubic constants over the square of the harmonic ones, γ as their plain ratio, B as the harmonic ones, and the entropy as −1.5R times their logarithm.

| Value | Source | Arithmetic | Change |
| --- | --- | --- | --- |
| Volume expansion, first order (10⁻⁶/K) | supercell, mesh and strain | 21.80 − 21.68 | 0.12 |
| Volume expansion, first order (10⁻⁶/K) | the two theories | 24.31 − 21.68 | 2.63 |
| Volume expansion, first order (10⁻⁶/K) | the potential against DFT | 21.68 × (1.00²/1.01 − 1) | −0.21 |
| Volume expansion, quasi-harmonic over volume (10⁻⁶/K) | the two theories | 21.68 − 24.31 | −2.63 |
| Volume expansion, quasi-harmonic over volume (10⁻⁶/K) | the fit's range | 24.04 − 24.31 | −0.27 |
| Volume expansion, quasi-harmonic over volume (10⁻⁶/K) | the potential against DFT | 24.31 × (1.00²/1.01 − 1) | −0.24 |
| Grüneisen parameter, αBV/Cv | supercell, mesh and strain | 1.03 − 1.02 | 0.01 |
| Grüneisen parameter, αBV/Cv | the two theories | 2.63 × 0.0470, which is BV/Cv in 10⁶ K | 0.12 |
| Grüneisen parameter, αBV/Cv | the potential against DFT | 1.02 × (1.00/1.01 − 1) | −0.01 |
| Cp (J/(K mol of atoms)) | supercell, mesh and strain | 20.05 − 20.05 | 0.00 |
| Cp (J/(K mol of atoms)) | the expansion's bar | 2 × 2.64/21.68 × 0.13, which is Cp − Cv | 0.03 |
| Vibrational entropy (J/(K mol of atoms)) | supercell, mesh and strain | 21.96 − 21.96 | 0.00 |
| Vibrational entropy (J/(K mol of atoms)) | the potential against DFT | 1.5R × ln 1.00 | 0.00 |
| Static bulk modulus (GPa) | supercell, mesh and strain | 117.11 − 117.07 | 0.04 |
| Static bulk modulus (GPa) | the potential against DFT | 117.07 × (1/1.00 − 1) | 0.00 |
| Bulk modulus, quasi-harmonic over volume (GPa) | the fit's range | 107.18 − 107.67 | −0.49 |
| Bulk modulus, quasi-harmonic over volume (GPa) | the potential against DFT | 107.67 × (1/1.00 − 1) | 0.00 |

A value's bar is the root of the sum of the squares of its changes, and at least one in the last place that is printed.

### Ordering S18

The ordering (Cm, 30 atoms) was taken from DFT and relaxed again in the learned potential, since phonons need a structure at rest in the forces that are used. Its volume went from 13.346 to 13.290 Å³ per atom, a change of −0.4%, and the furthest that an atom moved within the cell was 0.013 Å. The conventional cell is then a = 24.951, b = 5.717 and c = 5.737 Å, with α = 90.0°, β = 103.0° and γ = 90.0°.

The force constants come from moving each of the 30 atoms of the primitive cell by ±0.02 Å along three axes, in a supercell of 3060 atoms. On a mesh of 10×10×4 wave vectors, which avoids Γ, the frequencies reach 26.86 THz and average 9.75 THz. As interpolated, the lowest is imaginary, at 0.88i THz, and the 0.02% of the modes that are imaginary or under 0.1 THz are left out of every sum.

The softest interpolated modes were calculated again in supercells that hold their wave vectors, which are given in the conventional cell's reciprocal axes.

| q | Atoms in the supercell | Lowest mode as interpolated (THz) | Calculated directly (THz) |
| --- | --- | --- | --- |
| (−7/30, −1/30, −1/15) | 900 | 0.97i | 0.32 |
| (−1/4, 0, −1/8) | 240 | 0.52i | 0.64 |

The mesh's modes are spread as follows, per atom of the crystal. Each mode is divided among the elements by their shares of its kinetic energy.

| Frequency (THz) | All | O | K | Rb | Nb | Tl |
| --- | --- | --- | --- | --- | --- | --- |
| 0.00 to 0.90 | 0.0030 | 0.0005 | 0.0001 | 0.0003 | 0.0011 | 0.0009 |
| 0.90 to 1.79 | 0.0268 | 0.0028 | 0.0007 | 0.0021 | 0.0063 | 0.0148 |
| 1.79 to 2.69 | 0.1850 | 0.0044 | 0.0018 | 0.0029 | 0.0130 | 0.1629 |
| 2.69 to 3.58 | 0.1315 | 0.0169 | 0.0064 | 0.0542 | 0.0406 | 0.0134 |
| 3.58 to 4.48 | 0.2225 | 0.0261 | 0.0285 | 0.0858 | 0.0795 | 0.0027 |
| 4.48 to 5.37 | 0.2782 | 0.0427 | 0.1008 | 0.0344 | 0.0982 | 0.0020 |
| 5.37 to 6.27 | 0.2097 | 0.0896 | 0.0424 | 0.0126 | 0.0636 | 0.0015 |
| 6.27 to 7.16 | 0.1793 | 0.0989 | 0.0135 | 0.0047 | 0.0615 | 0.0008 |
| 7.16 to 8.06 | 0.1437 | 0.1055 | 0.0025 | 0.0012 | 0.0343 | 0.0002 |
| 8.06 to 8.95 | 0.2295 | 0.1845 | 0.0009 | 0.0005 | 0.0435 | 0.0002 |
| 8.95 to 9.85 | 0.2458 | 0.1874 | 0.0012 | 0.0006 | 0.0564 | 0.0002 |
| 9.85 to 10.75 | 0.1667 | 0.1557 | 0.0003 | 0.0002 | 0.0105 | 0.0000 |
| 10.75 to 11.64 | 0.1458 | 0.1350 | 0.0002 | 0.0002 | 0.0104 | 0.0000 |
| 11.64 to 12.54 | 0.0902 | 0.0855 | 0.0001 | 0.0001 | 0.0045 | 0.0000 |
| 12.54 to 13.43 | 0.1418 | 0.1263 | 0.0004 | 0.0002 | 0.0149 | 0.0001 |
| 14.33 to 15.22 | 0.0095 | 0.0091 | 0.0000 | 0.0000 | 0.0004 | 0.0000 |
| 15.22 to 16.12 | 0.0807 | 0.0753 | 0.0000 | 0.0000 | 0.0053 | 0.0000 |
| 16.12 to 17.01 | 0.0553 | 0.0499 | 0.0000 | 0.0000 | 0.0054 | 0.0000 |
| 17.01 to 17.91 | 0.0737 | 0.0648 | 0.0000 | 0.0000 | 0.0088 | 0.0000 |
| 17.91 to 18.81 | 0.0878 | 0.0743 | 0.0000 | 0.0000 | 0.0134 | 0.0000 |
| 18.81 to 19.70 | 0.0930 | 0.0772 | 0.0001 | 0.0000 | 0.0157 | 0.0000 |
| 19.70 to 20.60 | 0.0005 | 0.0004 | 0.0000 | 0.0000 | 0.0001 | 0.0000 |
| 20.60 to 21.49 | 0.0002 | 0.0002 | 0.0000 | 0.0000 | 0.0000 | 0.0000 |
| 22.39 to 23.28 | 0.0007 | 0.0006 | 0.0000 | 0.0000 | 0.0001 | 0.0000 |
| 23.28 to 24.18 | 0.0057 | 0.0051 | 0.0000 | 0.0000 | 0.0006 | 0.0000 |
| 24.18 to 25.07 | 0.0507 | 0.0464 | 0.0000 | 0.0000 | 0.0042 | 0.0000 |
| 25.07 to 25.97 | 0.0843 | 0.0792 | 0.0001 | 0.0000 | 0.0050 | 0.0000 |
| 25.97 to 26.86 | 0.0580 | 0.0555 | 0.0000 | 0.0000 | 0.0025 | 0.0000 |

#### Heat capacity and entropy

With x = hν/kT, a mode adds k·x²eˣ/(eˣ − 1)² to the heat capacity, k[x/(eˣ − 1) − ln(1 − e⁻ˣ)] to the entropy, and hν/2 + kT ln(1 − e⁻ˣ) to the free energy. These are averaged over the mesh, and given per atom. The mean square frequency is 133.63 THz², which corresponds to a Debye temperature of (h/k)·√(5⟨ν²⟩/3) = 716 K.

| T (K) | Free energy (meV) | Energy (meV) | Entropy (k) | Cv (k) | Cv (J/(g K)) |
| --- | --- | --- | --- | --- | --- |
| 0 | 60.51 | 60.51 | 0.0000 | 0.0000 | 0.0000 |
| 30 | 60.48 | 60.61 | 0.0508 | 0.1434 | 0.0238 |
| 40 | 60.41 | 60.79 | 0.1082 | 0.2652 | 0.0440 |
| 50 | 60.29 | 61.07 | 0.1820 | 0.4029 | 0.0668 |
| 75 | 59.66 | 62.33 | 0.4136 | 0.7637 | 0.1267 |
| 100 | 58.48 | 64.34 | 0.6802 | 1.0982 | 0.1822 |
| 125 | 56.72 | 67.03 | 0.9568 | 1.3839 | 0.2296 |
| 150 | 54.36 | 70.27 | 1.2308 | 1.6209 | 0.2689 |
| 200 | 47.93 | 78.07 | 1.7492 | 1.9773 | 0.3281 |
| 250 | 39.36 | 87.15 | 2.2184 | 2.2226 | 0.3688 |
| 300 | 28.88 | 97.12 | 2.6398 | 2.3955 | 0.3975 |
| 350 | 16.67 | 107.73 | 3.0189 | 2.5199 | 0.4181 |
| 400 | 2.92 | 118.79 | 3.3617 | 2.6116 | 0.4333 |
| 450 | −12.25 | 130.20 | 3.6734 | 2.6804 | 0.4447 |
| 500 | −28.70 | 141.87 | 3.9587 | 2.7331 | 0.4535 |
| 600 | −65.05 | 165.76 | 4.4640 | 2.8067 | 0.4657 |
| 700 | −105.44 | 190.16 | 4.9005 | 2.8541 | 0.4736 |
| 800 | −149.35 | 214.91 | 5.2838 | 2.8862 | 0.4789 |
| 900 | −196.38 | 239.88 | 5.6252 | 2.9089 | 0.4827 |
| 1000 | −246.20 | 265.02 | 5.9325 | 2.9255 | 0.4854 |

#### Stiffness

The cell was strained by ±0.6% in each of the six Voigt directions, with shears as engineering strains, and its atoms were relaxed each time. x, y and z are the Cartesian axes in which the conventional cell's unit vectors are a = (−1.000, 0.000, 0.000), b = (0.000, 1.000, 0.000), c = (0.225, 0.000, −0.974). Stresses are in GPa, and positive in tension.

| Strain | xx | yy | zz | yz | xz | xy | Energy (meV/atom) | Largest shift (Å) |
| --- | --- | --- | --- | --- | --- | --- | --- | --- |
| +xx | 0.920 | 0.580 | 0.565 | 0.000 | −0.234 | 0.000 | 0.232 | 0.011 |
| −xx | −1.006 | −0.613 | −0.597 | 0.000 | 0.236 | 0.000 | 0.247 | 0.012 |
| +yy | 0.588 | 1.331 | 0.189 | 0.000 | 0.100 | 0.000 | 0.337 | 0.006 |
| −yy | −0.604 | −1.408 | −0.219 | 0.000 | −0.095 | 0.000 | 0.350 | 0.006 |
| +zz | 0.570 | 0.190 | 1.208 | 0.000 | 0.082 | 0.000 | 0.306 | 0.006 |
| −zz | −0.591 | −0.219 | −1.278 | 0.000 | −0.076 | 0.000 | 0.317 | 0.006 |
| +yz | −0.010 | −0.006 | −0.003 | 0.090 | −0.003 | 0.062 | 0.023 | 0.009 |
| −yz | −0.011 | −0.006 | −0.003 | −0.090 | −0.003 | −0.062 | 0.023 | 0.009 |
| +xz | −0.236 | 0.094 | 0.074 | 0.000 | 0.457 | 0.000 | 0.116 | 0.004 |
| −xz | 0.233 | −0.100 | −0.083 | 0.000 | −0.456 | 0.000 | 0.116 | 0.004 |
| +xy | −0.004 | −0.002 | −0.002 | 0.062 | 0.000 | 0.554 | 0.140 | 0.003 |
| −xy | −0.004 | −0.002 | −0.001 | −0.062 | 0.000 | −0.554 | 0.140 | 0.003 |

Each column of the stiffness is the difference between two such stresses over 0.012. So C₁₁ = (0.920 − (−1.006))/0.012 = 160.5 GPa. Making the matrix symmetric and giving it the relaxed structure's symmetry changes no entry by more than 0.1 GPa.

| C (GPa) | xx | yy | zz | yz | xz | xy |
| --- | --- | --- | --- | --- | --- | --- |
| xx | 160.5 | 99.4 | 96.8 | 0.0 | −39.1 | 0.0 |
| yy | 99.4 | 228.2 | 34.0 | 0.0 | 16.2 | 0.0 |
| zz | 96.8 | 34.0 | 207.1 | 0.0 | 13.1 | 0.0 |
| yz | 0.0 | 0.0 | 0.0 | 15.1 | 0.0 | 10.3 |
| xz | −39.1 | 16.2 | 13.1 | 0.0 | 76.1 | 0.0 |
| xy | 0.0 | 0.0 | 0.0 | 10.3 | 0.0 | 92.3 |

Its least eigenvalue is 13.7 GPa, so it resists every strain. Its inverse is the compliance S, and one over the sum of S's upper left nine entries is the static bulk modulus under even pressure, 117.0 GPa.

#### Grüneisen parameters

The force constants were calculated again in each of the twelve strained cells. A mode with eigenvector e and angular frequency ω then has γᵢ = −⟨e|∂D/∂εᵢ|e⟩/(2ω²) = −∂ln ω/∂εᵢ, where D is the dynamical matrix, and its volume parameter is the mean of γ along x, y and z. The optical modes at Γ are these. Each tensor is given the relaxed structure's symmetry, since a supercell can have less. Modes within 0.005 THz share their mean. No separate long-range electric term is added to the phonons, so the splitting of longitudinal from transverse optical modes is missing at Γ and rough near it.

| Mode | THz | Mostly | γ xx | γ yy | γ zz | γ volume |
| --- | --- | --- | --- | --- | --- | --- |
| 4 | 1.98 | Tl 92% | 1.34 | 3.48 | 0.54 | 1.79 |
| 5 | 2.03 | Tl 91% | 1.66 | 0.16 | 2.37 | 1.40 |
| 6 | 2.36 | Tl 98% | 2.05 | 1.51 | 1.42 | 1.66 |
| 7 | 2.49 | Tl 66% | 1.30 | 3.42 | 0.58 | 1.77 |
| 8 | 2.53 | Tl 65% | 2.01 | 0.23 | 2.46 | 1.57 |
| 9 | 2.69 | Tl 71% | 1.88 | 1.66 | 1.10 | 1.54 |
| 10 | 3.16 | Rb 43% | 1.35 | 1.64 | 0.41 | 1.14 |
| 11 | 3.22 | Nb 40% | 1.58 | −0.13 | 1.15 | 0.86 |
| 12 | 3.28 | Nb 50% | 1.42 | 0.38 | 0.21 | 0.67 |
| 13 | 3.28 | Nb 50% | 1.42 | 0.38 | 0.21 | 0.67 |
| 14 | 4.05 | Rb 93% | 2.38 | 1.25 | 1.46 | 1.69 |
| 15 | 4.26 | Rb 42% | 1.53 | 2.29 | 0.10 | 1.31 |
| 16 | 4.32 | Rb 53% | 2.09 | −0.12 | 1.88 | 1.28 |
| 17 | 4.38 | Nb 31% | 1.65 | 3.21 | 1.19 | 2.01 |
| 18 | 4.42 | Rb 67% | 2.26 | 1.05 | 1.38 | 1.56 |
| 19 | 4.54 | Rb 52% | 2.00 | −0.16 | 2.41 | 1.42 |
| 20 | 4.80 | K 39% | 1.08 | 3.33 | 0.39 | 1.60 |
| 21 | 4.92 | K 46% | 1.32 | 0.22 | 2.94 | 1.49 |
| 22 | 5.16 | Nb 48% | 1.29 | 0.61 | 0.53 | 0.81 |
| 23 | 5.18 | K 88% | 2.55 | 1.33 | 1.54 | 1.81 |
| 24 | 5.22 | O 86% | 0.02 | 0.97 | −0.17 | 0.27 |
| 25 | 5.26 | Nb 41% | 0.96 | 0.06 | 1.40 | 0.81 |
| 26 | 5.30 | K 44% | 2.55 | 1.11 | 1.49 | 1.72 |
| 27 | 5.34 | Nb 44% | 1.63 | 1.16 | 0.17 | 0.99 |
| 28 | 5.34 | O 60% | 1.63 | 1.16 | 0.17 | 0.99 |
| 29 | 5.36 | K 48% | 0.87 | 2.86 | −0.32 | 1.13 |
| 30 | 5.42 | K 74% | 2.31 | −0.49 | 3.21 | 1.68 |
| 31 | 5.59 | O 80% | 0.96 | 0.11 | −0.03 | 0.35 |
| 32 | 5.80 | O 86% | 1.35 | 0.18 | 0.11 | 0.54 |
| 33 | 6.26 | Nb 52% | 5.08 | 1.06 | 1.18 | 2.44 |
| 34 | 6.33 | Nb 58% | 4.72 | 1.14 | 1.34 | 2.40 |
| 35 | 6.63 | O 55% | 1.12 | 3.92 | 2.09 | 2.38 |
| 36 | 6.65 | O 56% | 1.22 | 3.84 | 2.56 | 2.54 |
| 37 | 7.17 | O 75% | 1.78 | −0.08 | 1.51 | 1.07 |
| 38 | 7.27 | O 55% | 2.28 | 0.94 | 2.17 | 1.80 |
| 39 | 7.30 | Nb 63% | 0.31 | 4.39 | 4.76 | 3.15 |
| 40 | 7.36 | Nb 53% | 4.42 | 1.18 | 2.19 | 2.59 |
| 41 | 7.90 | O 69% | 0.77 | −3.38 | −4.71 | −2.44 |
| 42 | 8.00 | O 70% | −5.49 | −1.50 | −1.75 | −2.91 |
| 43 | 8.13 | O 81% | 1.61 | −1.80 | −1.45 | −0.55 |
| 44 | 8.19 | O 86% | 1.71 | −1.83 | −2.27 | −0.80 |
| 45 | 8.24 | O 97% | 0.43 | −0.43 | 0.32 | 0.11 |
| 46 | 8.48 | O 73% | 0.65 | 0.98 | 0.98 | 0.87 |
| 47 | 8.60 | O 77% | 0.72 | 0.99 | 1.21 | 0.97 |
| 48 | 8.78 | O 98% | 0.80 | 0.56 | 0.27 | 0.55 |
| 49 | 8.93 | O 76% | −0.67 | −1.72 | −2.29 | −1.56 |
| 50 | 8.97 | O 93% | 0.75 | 0.45 | −0.08 | 0.37 |
| 51 | 9.01 | O 75% | 0.23 | −0.66 | −1.29 | −0.57 |
| 52 | 9.13 | O 73% | 1.10 | −1.73 | −2.35 | −0.99 |
| 53 | 9.22 | O 93% | −0.10 | −0.30 | −0.56 | −0.32 |
| 54 | 9.23 | O 98% | −0.22 | −0.17 | −0.04 | −0.14 |
| 55 | 9.41 | Nb 70% | 0.94 | 1.68 | 1.43 | 1.35 |
| 56 | 9.51 | O 59% | 0.30 | 0.56 | 0.55 | 0.47 |
| 57 | 9.58 | O 80% | 0.94 | 0.29 | 0.27 | 0.50 |
| 58 | 9.67 | O 92% | 0.75 | 0.04 | 0.38 | 0.39 |
| 59 | 9.77 | O 99% | −0.23 | −0.04 | −0.09 | −0.12 |
| 60 | 9.79 | Nb 57% | 0.37 | 1.92 | 1.71 | 1.33 |
| 61 | 9.81 | O 99% | −0.13 | −0.03 | 0.10 | −0.02 |
| 62 | 10.95 | O 97% | 0.22 | 0.43 | 0.20 | 0.28 |
| 63 | 11.20 | O 88% | 0.13 | 0.23 | 0.35 | 0.24 |
| 64 | 11.24 | O 97% | 0.45 | 0.27 | 0.34 | 0.35 |
| 65 | 11.54 | O 89% | 0.45 | 0.21 | 0.27 | 0.31 |
| 66 | 12.06 | O 98% | −0.23 | 0.82 | 0.74 | 0.44 |
| 67 | 12.16 | O 99% | 0.70 | 0.41 | 0.52 | 0.54 |
| 68 | 12.42 | O 95% | 0.56 | 0.51 | 0.45 | 0.51 |
| 69 | 12.67 | O 94% | 0.46 | 0.72 | 0.55 | 0.58 |
| 70 | 12.85 | O 95% | 0.43 | 0.63 | 0.62 | 0.56 |
| 71 | 12.92 | O 88% | 0.84 | 0.57 | 0.52 | 0.64 |
| 72 | 13.05 | O 76% | 1.32 | 0.30 | 0.35 | 0.66 |
| 73 | 14.80 | O 98% | 1.62 | −0.85 | 0.33 | 0.37 |
| 74 | 15.12 | O 98% | 1.76 | −0.80 | 0.28 | 0.41 |
| 75 | 15.40 | O 98% | −0.89 | 1.35 | 0.96 | 0.47 |
| 76 | 15.55 | O 98% | 1.70 | −0.56 | 0.43 | 0.52 |
| 77 | 16.52 | O 86% | −3.44 | 1.24 | 0.98 | −0.41 |
| 78 | 17.31 | O 89% | −1.90 | 0.71 | 0.04 | −0.38 |
| 79 | 17.33 | O 91% | −0.30 | 0.06 | −1.13 | −0.46 |
| 80 | 17.61 | O 94% | 1.32 | −0.54 | −2.12 | −0.45 |
| 81 | 18.81 | O 97% | −0.18 | −0.18 | −1.39 | −0.58 |
| 82 | 19.03 | O 78% | 1.70 | −1.11 | −1.30 | −0.23 |
| 83 | 19.22 | O 79% | 1.77 | −1.07 | −1.26 | −0.19 |
| 84 | 19.30 | O 79% | −2.16 | 0.89 | 0.57 | −0.24 |
| 85 | 19.54 | O 78% | 1.79 | −1.02 | −1.21 | −0.15 |
| 86 | 23.92 | O 91% | −0.13 | 0.67 | 0.73 | 0.42 |
| 87 | 25.36 | O 92% | 0.08 | 0.79 | 0.84 | 0.57 |
| 88 | 26.09 | O 97% | 0.76 | 0.78 | 0.59 | 0.71 |
| 89 | 26.17 | O 97% | 0.78 | 0.77 | 0.57 | 0.71 |
| 90 | 26.84 | O 98% | 0.73 | 0.81 | 0.71 | 0.75 |

Over the whole mesh, with the branches numbered by frequency at each wave vector:

| Branch | Range (THz) | Mean γ | Its standard deviation | Heat capacity at 300 K (k) | Mostly |
| --- | --- | --- | --- | --- | --- |
| 1 | 0.88i to 2.02 | 2.83 | 1.86 | 0.979 | Tl 71% |
| 2 | 0.45 to 2.04 | 1.89 | 0.40 | 0.993 | Tl 78% |
| 3 | 0.82 to 2.09 | 1.94 | 0.34 | 0.992 | Tl 85% |
| 4 | 1.67 to 2.14 | 1.71 | 0.17 | 0.991 | Tl 91% |
| 5 | 1.84 to 2.23 | 1.61 | 0.17 | 0.990 | Tl 94% |
| 6 | 2.13 to 2.32 | 1.54 | 0.15 | 0.990 | Tl 95% |
| 7 | 2.35 to 3.57 | 2.00 | 0.63 | 0.982 | Nb 33% |
| 8 | 2.46 to 3.63 | 1.80 | 0.52 | 0.980 | Rb 33% |
| 9 | 2.69 to 3.67 | 2.08 | 0.51 | 0.978 | Rb 44% |
| 10 | 2.87 to 3.72 | 1.67 | 0.33 | 0.976 | Rb 51% |
| 11 | 2.97 to 3.79 | 1.82 | 0.36 | 0.973 | Rb 52% |
| 12 | 3.30 to 3.91 | 1.69 | 0.47 | 0.971 | Rb 51% |
| 13 | 3.41 to 4.05 | 1.56 | 0.44 | 0.969 | Rb 51% |
| 14 | 3.76 to 4.21 | 1.66 | 0.48 | 0.966 | Rb 44% |
| 15 | 3.95 to 4.29 | 1.63 | 0.47 | 0.964 | Nb 39% |
| 16 | 4.02 to 4.38 | 1.48 | 0.45 | 0.962 | Nb 43% |
| 17 | 4.20 to 4.55 | 1.42 | 0.69 | 0.960 | Nb 46% |
| 18 | 4.34 to 4.67 | 1.34 | 0.67 | 0.958 | Nb 44% |
| 19 | 4.42 to 4.72 | 1.48 | 0.64 | 0.956 | Nb 42% |
| 20 | 4.53 to 4.87 | 1.65 | 0.57 | 0.954 | Nb 39% |
| 21 | 4.62 to 5.03 | 1.67 | 0.50 | 0.952 | K 39% |
| 22 | 4.71 to 5.14 | 1.71 | 0.41 | 0.950 | K 46% |
| 23 | 4.83 to 5.22 | 1.84 | 0.30 | 0.948 | K 45% |
| 24 | 4.86 to 5.32 | 1.77 | 0.35 | 0.946 | K 42% |
| 25 | 4.89 to 5.48 | 1.81 | 0.45 | 0.944 | Nb 35% |
| 26 | 4.91 to 5.63 | 1.78 | 0.46 | 0.941 | Nb 35% |
| 27 | 5.28 to 5.76 | 1.89 | 0.49 | 0.937 | O 34% |
| 28 | 5.39 to 5.89 | 1.69 | 0.52 | 0.934 | O 39% |
| 29 | 5.42 to 6.08 | 1.53 | 0.55 | 0.931 | O 49% |
| 30 | 5.47 to 6.16 | 1.80 | 0.54 | 0.929 | O 43% |
| 31 | 5.64 to 6.62 | 1.87 | 0.47 | 0.924 | O 45% |
| 32 | 5.80 to 6.71 | 1.81 | 0.46 | 0.921 | O 47% |
| 33 | 5.86 to 6.80 | 1.70 | 0.52 | 0.918 | O 55% |
| 34 | 6.27 to 6.86 | 1.83 | 0.46 | 0.913 | O 55% |
| 35 | 6.41 to 6.89 | 1.91 | 0.39 | 0.910 | O 52% |
| 36 | 6.45 to 7.03 | 1.79 | 0.54 | 0.907 | O 57% |
| 37 | 6.86 to 7.51 | 1.39 | 0.46 | 0.900 | O 62% |
| 38 | 7.01 to 7.62 | 1.37 | 0.70 | 0.895 | O 66% |
| 39 | 7.18 to 7.72 | 1.20 | 0.61 | 0.889 | O 71% |
| 40 | 7.34 to 7.93 | 1.06 | 0.63 | 0.884 | O 77% |
| 41 | 7.55 to 8.36 | 0.82 | 0.60 | 0.876 | O 82% |
| 42 | 7.72 to 8.45 | 0.41 | 0.67 | 0.871 | O 82% |
| 43 | 7.83 to 8.74 | 0.15 | 0.60 | 0.867 | O 83% |
| 44 | 7.92 to 8.83 | 0.08 | 0.49 | 0.863 | O 84% |
| 45 | 8.00 to 8.99 | 0.02 | 0.46 | 0.858 | O 83% |
| 46 | 8.19 to 9.09 | 0.02 | 0.39 | 0.854 | O 81% |
| 47 | 8.24 to 9.24 | −0.02 | 0.41 | 0.851 | O 79% |
| 48 | 8.30 to 9.31 | 0.13 | 0.42 | 0.848 | O 76% |
| 49 | 8.56 to 9.38 | 0.16 | 0.44 | 0.845 | O 73% |
| 50 | 8.73 to 9.50 | 0.27 | 0.37 | 0.841 | O 71% |
| 51 | 8.84 to 9.56 | 0.40 | 0.38 | 0.838 | O 67% |
| 52 | 8.87 to 9.62 | 0.49 | 0.32 | 0.836 | O 69% |
| 53 | 9.05 to 9.67 | 0.42 | 0.30 | 0.832 | O 75% |
| 54 | 9.12 to 9.82 | 0.40 | 0.28 | 0.828 | O 79% |
| 55 | 9.42 to 10.02 | 0.22 | 0.32 | 0.822 | O 85% |
| 56 | 9.52 to 10.17 | 0.08 | 0.20 | 0.816 | O 91% |
| 57 | 9.57 to 10.37 | 0.05 | 0.12 | 0.811 | O 93% |
| 58 | 9.66 to 10.63 | 0.06 | 0.21 | 0.806 | O 92% |
| 59 | 9.82 to 10.75 | 0.12 | 0.17 | 0.802 | O 93% |
| 60 | 9.91 to 10.85 | 0.11 | 0.06 | 0.795 | O 94% |
| 61 | 10.43 to 11.09 | 0.20 | 0.07 | 0.787 | O 93% |
| 62 | 10.53 to 11.22 | 0.31 | 0.11 | 0.779 | O 91% |
| 63 | 10.64 to 11.55 | 0.32 | 0.05 | 0.772 | O 95% |
| 64 | 10.92 to 11.69 | 0.35 | 0.05 | 0.766 | O 94% |
| 65 | 11.07 to 12.03 | 0.41 | 0.05 | 0.759 | O 94% |
| 66 | 11.38 to 12.16 | 0.44 | 0.07 | 0.751 | O 92% |
| 67 | 12.16 to 12.69 | 0.50 | 0.05 | 0.729 | O 94% |
| 68 | 12.34 to 12.82 | 0.48 | 0.06 | 0.723 | O 92% |
| 69 | 12.45 to 12.93 | 0.50 | 0.05 | 0.718 | O 92% |
| 70 | 12.49 to 13.03 | 0.52 | 0.07 | 0.714 | O 89% |
| 71 | 12.54 to 13.14 | 0.55 | 0.06 | 0.710 | O 90% |
| 72 | 12.60 to 13.37 | 0.53 | 0.12 | 0.705 | O 85% |
| 73 | 14.70 to 16.66 | 0.10 | 0.17 | 0.616 | O 94% |
| 74 | 15.14 to 16.81 | 0.00 | 0.18 | 0.602 | O 92% |
| 75 | 15.52 to 17.29 | −0.04 | 0.20 | 0.589 | O 92% |
| 76 | 15.63 to 17.77 | −0.10 | 0.20 | 0.578 | O 91% |
| 77 | 15.83 to 18.00 | −0.17 | 0.15 | 0.558 | O 90% |
| 78 | 16.06 to 18.29 | −0.23 | 0.09 | 0.542 | O 88% |
| 79 | 17.23 to 18.53 | −0.27 | 0.11 | 0.527 | O 87% |
| 80 | 17.45 to 18.93 | −0.25 | 0.10 | 0.514 | O 86% |
| 81 | 17.77 to 19.06 | −0.22 | 0.08 | 0.503 | O 84% |
| 82 | 18.04 to 19.21 | −0.20 | 0.07 | 0.495 | O 83% |
| 83 | 18.97 to 19.58 | −0.19 | 0.06 | 0.478 | O 84% |
| 84 | 19.16 to 19.70 | −0.17 | 0.03 | 0.471 | O 82% |
| 85 | 19.52 to 25.08 | 0.52 | 0.12 | 0.320 | O 91% |
| 86 | 23.76 to 25.57 | 0.56 | 0.07 | 0.308 | O 92% |
| 87 | 25.09 to 25.98 | 0.63 | 0.03 | 0.293 | O 94% |
| 88 | 25.37 to 26.26 | 0.66 | 0.03 | 0.286 | O 94% |
| 89 | 25.79 to 26.37 | 0.69 | 0.01 | 0.278 | O 95% |
| 90 | 26.07 to 26.86 | 0.72 | 0.02 | 0.268 | O 96% |

#### Expansion to first order

Warming at a fixed cell builds up a thermal pressure, positive in compression, whose slope with temperature is Σ c·γᵢ/V over the modes, where c is a mode's heat capacity. Letting the cell yield turns that into α = S·Σ c·γ/V. At 300 K, Cv = 2.3955 k per atom and V = 13.290 Å³ per atom, so Cv/V = 2.4886 MPa/K.

| Direction | γ, weighted by heat capacity | Thermal pressure's slope (MPa/K) | α (10⁻⁶/K) |
| --- | --- | --- | --- |
| xx | 1.043 | 2.595 | 8.76 |
| yy | 1.026 | 2.554 | 6.33 |
| zz | 0.963 | 2.395 | 6.34 |
| yz | 0.000 | 0.000 | 0.00 |
| xz | −0.020 | −0.051 | 1.39 |
| xy | 0.000 | 0.000 | 0.00 |

The first three add up to a volume coefficient of 21.4×10⁻⁶/K, and the shears are engineering strains. The tensor's principal values are 6.2, 6.3, 8.9×10⁻⁶/K. Zero-point motion alone swells the static cell by 0.34% in volume. The heat capacity at constant pressure adds T·V·α·C·α, which is 0.0156 k per atom at 300 K.

| T (K) | γ = αBV/Cv | α along a (10⁻⁶/K) | along b | along c | α volume | Volume over the static one (%) | Cp (J/(K mol of atoms)) |
| --- | --- | --- | --- | --- | --- | --- | --- |
| 30 | 1.930 | 1.16 | 0.66 | 0.61 | 2.46 | 0.339 | 1.193 |
| 40 | 1.835 | 1.94 | 1.21 | 1.12 | 4.32 | 0.343 | 2.206 |
| 50 | 1.763 | 2.75 | 1.80 | 1.69 | 6.31 | 0.348 | 3.352 |
| 75 | 1.593 | 4.53 | 3.13 | 3.03 | 10.80 | 0.370 | 6.358 |
| 100 | 1.442 | 5.81 | 4.08 | 4.02 | 14.06 | 0.401 | 9.149 |
| 125 | 1.326 | 6.68 | 4.72 | 4.70 | 16.29 | 0.439 | 11.538 |
| 150 | 1.239 | 7.28 | 5.18 | 5.17 | 17.82 | 0.482 | 13.521 |
| 200 | 1.122 | 8.03 | 5.75 | 5.71 | 19.70 | 0.576 | 16.513 |
| 250 | 1.052 | 8.48 | 6.10 | 5.99 | 20.77 | 0.677 | 18.581 |
| 300 | 1.008 | 8.76 | 6.33 | 6.16 | 21.44 | 0.783 | 20.047 |
| 350 | 0.979 | 8.96 | 6.49 | 6.27 | 21.89 | 0.892 | 21.110 |
| 400 | 0.958 | 9.10 | 6.61 | 6.34 | 22.22 | 1.002 | 21.900 |
| 450 | 0.944 | 9.20 | 6.70 | 6.40 | 22.46 | 1.114 | 22.500 |
| 500 | 0.933 | 9.28 | 6.77 | 6.44 | 22.64 | 1.226 | 22.966 |
| 600 | 0.919 | 9.39 | 6.86 | 6.50 | 22.89 | 1.454 | 23.632 |
| 700 | 0.910 | 9.46 | 6.92 | 6.53 | 23.05 | 1.684 | 24.081 |
| 800 | 0.904 | 9.50 | 6.96 | 6.56 | 23.16 | 1.915 | 24.402 |
| 900 | 0.900 | 9.54 | 6.99 | 6.57 | 23.23 | 2.147 | 24.644 |
| 1000 | 0.897 | 9.56 | 7.02 | 6.59 | 23.29 | 2.379 | 24.835 |

Under 30 K the mesh is too coarse for the few modes that count.

#### The quasi-harmonic approximation over volume

At each of these volumes the cell's shape and the atoms were relaxed in the static potential, and the phonons were calculated again. Energies are in meV per atom, the static one being measured from the static minimum.

| Change (%) | Volume (Å³/atom) | Static energy | Static pressure (GPa) | Lowest mode (THz) | Mean (THz) | Phonons' free energy at 0 K | 300 K | 600 K | 900 K | In the fit |
| --- | --- | --- | --- | --- | --- | --- | --- | --- | --- | --- |
| −3.5 | 12.825 | 6.54 | 4.745 | 0.85i | 9.944 | 61.69 | 31.42 | −60.40 | −189.55 | yes |
| −2.0 | 13.024 | 2.05 | 2.529 | 0.86i | 9.858 | 61.16 | 30.33 | −62.38 | −192.45 | yes |
| −1.0 | 13.157 | 0.50 | 1.219 | 0.87i | 9.807 | 60.84 | 29.63 | −63.66 | −194.34 | yes |
| 0.0 | 13.290 | 0.00 | 0.000 | 0.88i | 9.754 | 60.51 | 28.88 | −65.05 | −196.39 | yes |
| 1.0 | 13.423 | 0.47 | −1.124 | 0.88i | 9.702 | 60.19 | 28.11 | −66.48 | −198.50 | yes |
| 2.0 | 13.556 | 1.84 | −2.157 | 0.87i | 9.649 | 59.86 | 27.30 | −67.99 | −200.73 | yes |
| 3.5 | 13.755 | 5.41 | −3.543 | 0.89i | 9.569 | 59.36 | 26.04 | −70.37 | −204.27 | yes |
| 5.0 | 13.954 | 9.65 | −3.858 | 0.91i | 9.452 | 58.64 | 23.81 | −74.73 | −210.76 | no |
| 7.0 | 14.220 | 13.65 | −1.271 | 1.17i | 9.414 | 58.40 | 21.47 | −79.64 | −218.20 | no |
| 9.5 | 14.552 | 16.03 | −0.796 | 1.25i | 9.424 | 58.46 | 20.49 | −81.86 | −221.60 | no |

Modes that are imaginary or under 0.1 THz are left out of the sums, and take their entropy with them. So the fit uses the longest run of volumes round the static one in which a real lowest mode keeps a third of its frequency, the share that is left out changes by under 0.05%, the cell relaxed, and the results lie on smooth curves.

The static energy is fitted by a third-order Birch–Murnaghan curve, which gives the calculated pressures within 0.02 GPa, and the phonons' free energy by a parabola, which misses it at 300 K by at most 0.029 meV per atom. Their sum F is least at the equilibrium volume. There B = V·∂²F/∂V², α = (∂s/∂V)/B with s the entropy, and Cp = Cv + T·V·B·α².

| T (K) | Volume (Å³/atom) | B (GPa) | α volume (10⁻⁶/K) | The same to first order | Cp (J/(K mol of atoms)) |
| --- | --- | --- | --- | --- | --- |
| 0 | 13.3353 | 114.3 | 0.0 | 0.0 | 0.000 |
| 50 | 13.3370 | 114.1 | 6.7 | 6.3 | 3.386 |
| 75 | 13.3400 | 113.7 | 11.5 | 10.8 | 6.401 |
| 100 | 13.3444 | 113.2 | 15.0 | 14.1 | 9.193 |
| 125 | 13.3497 | 112.5 | 17.5 | 16.3 | 11.580 |
| 150 | 13.3560 | 111.8 | 19.3 | 17.8 | 13.563 |
| 200 | 13.3697 | 110.3 | 21.7 | 19.7 | 16.555 |
| 250 | 13.3849 | 108.7 | 23.3 | 20.8 | 18.627 |
| 300 | 13.4007 | 107.1 | 24.5 | 21.4 | 20.099 |
| 350 | 13.4177 | 105.4 | 25.5 | 21.9 | 21.171 |
| 400 | 13.4351 | 103.7 | 26.5 | 22.2 | 21.972 |
| 450 | 13.4532 | 102.0 | 27.4 | 22.5 | 22.586 |
| 500 | 13.4718 | 100.3 | 28.2 | 22.6 | 23.068 |
| 600 | 13.5111 | 96.7 | 29.9 | 22.9 | 23.777 |
| 700 | 13.5528 | 93.1 | 31.7 | 23.0 | 24.280 |
| 800 | 13.5970 | 89.3 | 33.6 | 23.2 | 24.672 |
| 900 | 13.6442 | 85.4 | 35.7 | 23.2 | 25.005 |
| 1000 | 13.6944 | 81.5 | 38.1 | 23.3 | 25.309 |

#### Error bars

The first-order calculation was repeated with a supercell of 1350 atoms, a mesh of 8×8×4 and strains of ±1.0%. Its lowest mode is 0.48i THz. At 300 K the two runs give the following.

| Run | α along a (10⁻⁶/K) | along b | along c | α volume | γ = αBV/Cv | Static B (GPa) | Cp (J/(K mol of atoms)) | Entropy (J/(K mol of atoms)) |
| --- | --- | --- | --- | --- | --- | --- | --- | --- |
| Main | 8.76 | 6.33 | 6.16 | 21.44 | 1.01 | 117.03 | 20.05 | 21.95 |
| Repeated | 8.88 | 6.31 | 6.12 | 21.51 | 1.01 | 117.19 | 20.05 | 21.95 |

The fit over volume was repeated without an outer volume.

| Fit | B (GPa) | α volume (10⁻⁶/K) |
| --- | --- | --- |
| All volumes | 107.12 | 24.50 |
| Without the smallest | 106.21 | 24.65 |
| Without the largest | 107.93 | 24.09 |

The potential was tested against r²SCAN+rVV10 in a cell of 30 atoms of ordering S18, at rest and with every atom moved at random by about 0.06 Å along each axis, one way and then the opposite way. The part of the forces that changes sign is harmonic, and the part that keeps its sign is anharmonic.

| Part | DFT's rms force (eV/Å) | The potential's over DFT's, by least squares | Rms miss |
| --- | --- | --- | --- |
| Harmonic | 1.4858 | 1.01 | 2% |
| Anharmonic | 0.3504 | 1.00 | 4% |

Scaling each set of constants to match DFT gives a further row. The expansion goes as the cubic constants over the square of the harmonic ones, γ as their plain ratio, B as the harmonic ones, and the entropy as −1.5R times their logarithm.

| Value | Source | Arithmetic | Change |
| --- | --- | --- | --- |
| Volume expansion, first order (10⁻⁶/K) | supercell, mesh and strain | 21.51 − 21.44 | 0.07 |
| Volume expansion, first order (10⁻⁶/K) | the two theories | 24.50 − 21.44 | 3.06 |
| Volume expansion, first order (10⁻⁶/K) | the potential against DFT | 21.44 × (1.01²/1.00 − 1) | 0.43 |
| Volume expansion, quasi-harmonic over volume (10⁻⁶/K) | the two theories | 21.44 − 24.50 | −3.06 |
| Volume expansion, quasi-harmonic over volume (10⁻⁶/K) | the fit's range | 24.09 − 24.50 | −0.41 |
| Volume expansion, quasi-harmonic over volume (10⁻⁶/K) | the potential against DFT | 24.50 × (1.01²/1.00 − 1) | 0.49 |
| Grüneisen parameter, αBV/Cv | supercell, mesh and strain | 1.01 − 1.01 | 0.00 |
| Grüneisen parameter, αBV/Cv | the two theories | 3.06 × 0.0470, which is BV/Cv in 10⁶ K | 0.14 |
| Grüneisen parameter, αBV/Cv | the potential against DFT | 1.01 × (1.01/1.00 − 1) | 0.01 |
| Cp (J/(K mol of atoms)) | supercell, mesh and strain | 20.05 − 20.05 | 0.00 |
| Cp (J/(K mol of atoms)) | the expansion's bar | 2 × 3.09/21.44 × 0.13, which is Cp − Cv | 0.04 |
| Vibrational entropy (J/(K mol of atoms)) | supercell, mesh and strain | 21.95 − 21.95 | 0.00 |
| Vibrational entropy (J/(K mol of atoms)) | the potential against DFT | 1.5R × ln 1.01 | 0.12 |
| Static bulk modulus (GPa) | supercell, mesh and strain | 117.19 − 117.03 | 0.16 |
| Static bulk modulus (GPa) | the potential against DFT | 117.03 × (1/1.01 − 1) | −1.16 |
| Bulk modulus, quasi-harmonic over volume (GPa) | the fit's range | 106.21 − 107.12 | −0.91 |
| Bulk modulus, quasi-harmonic over volume (GPa) | the potential against DFT | 107.12 × (1/1.01 − 1) | −1.06 |

A value's bar is the root of the sum of the squares of its changes, and at least one in the last place that is printed.

### The polymorph's values

| At 300 K | Value | Error bar | The bar covers | Spread among orderings |
| --- | --- | --- | --- | --- |
| Volume expansion, first order (10⁻⁶/K) | 22.0 | ±2.9 | supercell, mesh and strain; the two theories; the potential against DFT | 0.2 |
| Volume expansion, quasi-harmonic over volume (10⁻⁶/K) | 24.8 | ±2.8 | the two theories; the fit's range; the potential against DFT | 0.2 |
| Grüneisen parameter, αBV/Cv | 1.04 | ±0.14 | supercell, mesh and strain; the two theories; the potential against DFT | 0.01 |
| Cp (J/(K mol of atoms)) | 20.06 | ±0.04 | supercell, mesh and strain; the expansion's bar | 0.00 |
| Vibrational entropy (J/(K mol of atoms)) | 21.95 | ±0.02 | supercell, mesh and strain; the potential against DFT | 0.00 |
| Static bulk modulus (GPa) | 117.4 | ±0.1 | supercell, mesh and strain; the potential against DFT | 0.2 |
| Bulk modulus, quasi-harmonic over volume (GPa) | 107.6 | ±0.5 | the fit's range; the potential against DFT | 0.1 |
| Cp (J/(g K)) | 0.400 | ±0.001 | supercell, mesh and strain; the expansion's bar | 0.000 |
| Debye temperature of the hot limit, from the mean square frequency (K) | 716 | not calculated | nothing | 0 |

The linear expansion of ordering F2-230 at 300 K, to first order and in 10⁻⁶/K, is:

| Run | Along a | Along b | Along c | Least principal value | Middle | Greatest |
| --- | --- | --- | --- | --- | --- | --- |
| Main | 6.2 | 8.5 | 7.4 | 6.2 | 7.3 | 8.5 |
| Repeated with other settings | 6.0 | 9.7 | 7.6 | 6.0 | 7.6 | 9.7 |

Each error bar is the weighted mean of the orderings' own. No bar covers anharmonicity beyond the quasi-harmonic level or the functional's error. The test against DFT enters only as overall ratios of the forces in a fixed cell, and strains nothing, so the potential's error can be far over these bars, most of all in the bulk modulus. The two runs' linear values differ by over half of their range, so the anisotropy isn't resolved. With the force constants interpolated between the supercell's own wave vectors, ordering F2-230 has imaginary modes down to 0.62i THz, which are left out of any sum that meets them. At q = (1/12, 1/12, 1/6) in the conventional cell's reciprocal axes, interpolation gives 0.62i THz, and a supercell that holds that wave vector gives 0.45 THz. So that mode is an artefact of the interpolation. False softness tends to overstate the atoms' thermal motion, and makes other values that hang on the lowest modes less sure. With the force constants interpolated between the supercell's own wave vectors, ordering F2-133 has imaginary modes down to 0.50i THz, which are left out of any sum that meets them. At q = (−1/15, 1/15, 2/15) in the conventional cell's reciprocal axes, interpolation gives 0.50i THz, and a supercell that holds that wave vector gives 0.36 THz. So that mode is an artefact of the interpolation. False softness tends to overstate the atoms' thermal motion, and makes other values that hang on the lowest modes less sure. In the learned potential ordering F2-36 doesn't keep DFT's structure (C2). Relaxed and then shaken, it falls by a further 0.7 meV per atom to a distorted one (P1), and its phonons are those of that structure. With the force constants interpolated between the supercell's own wave vectors, ordering F2-36 has imaginary modes down to 0.50i THz, which are left out of any sum that meets them. At q = (0, 1/7, −1/7) in the conventional cell's reciprocal axes, interpolation gives 0.50i THz, and a supercell that holds that wave vector gives 0.39 THz. So that mode is an artefact of the interpolation. False softness tends to overstate the atoms' thermal motion, and makes other values that hang on the lowest modes less sure. With the force constants interpolated between the supercell's own wave vectors, ordering S18 has imaginary modes down to 0.97i THz, which are left out of any sum that meets them. At q = (−7/30, −1/30, −1/15) in the conventional cell's reciprocal axes, interpolation gives 0.97i THz, and a supercell that holds that wave vector gives 0.32 THz. So that mode is an artefact of the interpolation. False softness tends to overstate the atoms' thermal motion, and makes other values that hang on the lowest modes less sure. No separate long-range electric term is added to the phonons, so the splitting of longitudinal from transverse optical modes is missing at Γ and rough near it. Values above room temperature assume that the phase survives.

## Thermal conductivity of the lattice of polymorph F2

The phonons here are calculated in the learned interatomic potential that was used for the structure search.

Phonons carry heat in two ways. Each mode travels as a particle until it is scattered, which gives κ = Σ c·v·v·τ/V from its heat capacity c, group velocity v and lifetime τ. Where branches lie closer together than their widths, heat also passes between them like a wave. That second part, the coherence, comes from the terms of the Green–Kubo formula that join two different branches at one wave vector, each weighted by a Lorentzian of their difference in frequency with the sum of their widths. It is negligible in simple crystals, but its share grows with temperature, and it can dominate in large or soft cells. Both need the modes' widths, and so the cubic part of the energy.

Polymorph F2 is an ensemble of orderings. The values are for ordering F2-230 (P1, 60 atoms), ordering F2-133 (P1, 60 atoms), ordering F2-36 (C2, 60 atoms) and ordering S18 (Cm, 30 atoms), which stand for 71%, 15%, 13% and 1% of its weight at 300 K, each for itself and for any uncalculated orderings that are assigned to it. Its values are their averages with those weights, scaled to add up to one, at every temperature, and a spread is their weighted standard deviation. Each is a periodic ordering, so disorder within a crystal isn't included.

### Ordering F2-230

The structure (60 atoms in the primitive cell) is at rest in the potential, and its harmonic constants come from a supercell of 3240 atoms.

#### How anharmonic it is

Six supercells were drawn at each temperature from the harmonic phonons' own distribution of displacements, with zero-point motion and without modes under 0.3 THz. The measure is the rms of the force that the harmonic constants miss, over the rms of the whole force. The test's supercell is smaller than the phonons', and has harmonic constants of its own. Perturbation theory is taken here to be rough where that passes 0.4.

| T (K) | All atoms | O | Tl | K | Rb | Nb |
| --- | --- | --- | --- | --- | --- | --- |
| 100 | 0.193 | 0.171 | 0.110 | 0.128 | 0.137 | 0.226 |
| 300 | 0.225 | 0.206 | 0.164 | 0.206 | 0.166 | 0.256 |
| 600 | 0.292 | 0.274 | 0.199 | 0.267 | 0.233 | 0.321 |

#### Third-order force constants

Each atom of the primitive cell was moved by ±0.03 Å along each axis, together with each atom within 5.26 Å of it, in a supercell of 240 atoms. That took 110,160 supercells. From the force F on a third atom, Φ = −[F(+,+) − F(+,−) − F(−,+) + F(−,−)]/(4h²), where h is the step. The constants were kept for the 74,580 ordered sets of three atoms, the first in the primitive cell, that all lie within that range of one another. They should not depend on the order of the three, and averaging over the orders changed them by 0.48%. They should also sum to zero over any one atom, since moving the whole crystal costs nothing. The cut-off breaks that rule slightly, and restoring it changed them by 2.21%.

#### Widths

A mode decays into two others, or merges with one, at a rate given by the golden rule, and its width is that rate over 2π. The sum runs over a mesh of 75 wave vectors, of which 38 are distinct, with tetrahedra for the conservation of energy. Natural isotopes add a width that doesn't depend on temperature. Widths here are full widths in THz, and a lifetime is τ = 1/(2π × width). These are the optical modes at Γ. The rule fails for a mode that is wider than its frequency, and overstates the isotopes' width in a flat branch. No separate long-range electric term is added to the phonons, so the splitting of longitudinal from transverse optical modes is missing at Γ and rough near it.

| Mode | THz | Width at 100 K | 300 K | 600 K | From isotopes | Lifetime at 300 K (ps) |
| --- | --- | --- | --- | --- | --- | --- |
| 4 | 2.01 | 0.0028 | 0.0120 | 0.0254 | 0.0002 | 13.0 |
| 5 | 2.02 | 0.0026 | 0.0114 | 0.0241 | 0.0002 | 13.8 |
| 6 | 2.04 | 0.0026 | 0.0113 | 0.0239 | 0.0002 | 13.8 |
| 7 | 2.09 | 0.0028 | 0.0123 | 0.0260 | 0.0006 | 12.4 |
| 8 | 2.14 | 0.0030 | 0.0125 | 0.0263 | 0.0008 | 11.9 |
| 9 | 2.17 | 0.0029 | 0.0123 | 0.0257 | 0.0002 | 12.8 |
| 10 | 2.19 | 0.0030 | 0.0130 | 0.0274 | 0.0005 | 11.8 |
| 11 | 2.23 | 0.0033 | 0.0142 | 0.0300 | 0.0001 | 11.2 |
| 12 | 2.23 | 0.0029 | 0.0129 | 0.0275 | 0.0000 | 12.3 |
| 13 | 2.44 | 0.0043 | 0.0178 | 0.0374 | 0.0000 | 8.93 |
| 14 | 2.49 | 0.0036 | 0.0150 | 0.0314 | 0.0000 | 10.6 |
| 15 | 2.71 | 0.0032 | 0.0142 | 0.0301 | 0.0001 | 11.2 |
| 16 | 3.15 | 0.0038 | 0.0192 | 0.0412 | 0.0002 | 8.22 |
| 17 | 3.18 | 0.0038 | 0.0189 | 0.0405 | 0.0001 | 8.39 |
| 18 | 3.27 | 0.0047 | 0.0237 | 0.0510 | 0.0001 | 6.68 |
| 19 | 3.32 | 0.0041 | 0.0205 | 0.0440 | 0.0001 | 7.70 |
| 20 | 3.74 | 0.0084 | 0.0432 | 0.0925 | 0.0009 | 3.61 |
| 21 | 3.80 | 0.0079 | 0.0377 | 0.0802 | 0.0009 | 4.12 |
| 22 | 3.82 | 0.0079 | 0.0353 | 0.0746 | 0.0006 | 4.43 |
| 23 | 3.85 | 0.0075 | 0.0371 | 0.0792 | 0.0011 | 4.16 |
| 24 | 3.88 | 0.0078 | 0.0348 | 0.0737 | 0.0014 | 4.39 |
| 25 | 3.90 | 0.0089 | 0.0372 | 0.0779 | 0.0007 | 4.21 |
| 26 | 3.91 | 0.0087 | 0.0368 | 0.0773 | 0.0011 | 4.20 |
| 27 | 3.94 | 0.0077 | 0.0336 | 0.0707 | 0.0010 | 4.60 |
| 28 | 3.98 | 0.0109 | 0.0424 | 0.0883 | 0.0001 | 3.74 |
| 29 | 4.03 | 0.0077 | 0.0370 | 0.0788 | 0.0009 | 4.20 |
| 30 | 4.10 | 0.0072 | 0.0341 | 0.0724 | 0.0012 | 4.51 |
| 31 | 4.13 | 0.0124 | 0.0501 | 0.1047 | 0.0009 | 3.12 |
| 32 | 4.17 | 0.0084 | 0.0375 | 0.0791 | 0.0013 | 4.11 |
| 33 | 4.29 | 0.0051 | 0.0264 | 0.0563 | 0.0018 | 5.65 |
| 34 | 4.37 | 0.0064 | 0.0324 | 0.0694 | 0.0011 | 4.74 |
| 35 | 4.44 | 0.0062 | 0.0324 | 0.0695 | 0.0006 | 4.83 |
| 36 | 4.47 | 0.0062 | 0.0324 | 0.0694 | 0.0006 | 4.82 |
| 37 | 4.48 | 0.0072 | 0.0372 | 0.0799 | 0.0004 | 4.23 |
| 38 | 4.53 | 0.0068 | 0.0349 | 0.0750 | 0.0001 | 4.56 |
| 39 | 4.60 | 0.0080 | 0.0390 | 0.0834 | 0.0002 | 4.06 |
| 40 | 4.68 | 0.0100 | 0.0463 | 0.0980 | 0.0021 | 3.29 |
| 41 | 4.70 | 0.0069 | 0.0359 | 0.0776 | 0.0004 | 4.38 |
| 42 | 4.74 | 0.0101 | 0.0461 | 0.0974 | 0.0015 | 3.35 |
| 43 | 4.76 | 0.0086 | 0.0407 | 0.0864 | 0.0018 | 3.74 |
| 44 | 4.84 | 0.0082 | 0.0394 | 0.0837 | 0.0031 | 3.74 |
| 45 | 4.87 | 0.0082 | 0.0396 | 0.0843 | 0.0050 | 3.57 |
| 46 | 4.92 | 0.0086 | 0.0403 | 0.0856 | 0.0039 | 3.60 |
| 47 | 4.96 | 0.0080 | 0.0399 | 0.0852 | 0.0038 | 3.64 |
| 48 | 4.98 | 0.0083 | 0.0400 | 0.0850 | 0.0054 | 3.51 |
| 49 | 5.02 | 0.0075 | 0.0369 | 0.0785 | 0.0029 | 4.00 |
| 50 | 5.25 | 0.0060 | 0.0297 | 0.0632 | 0.0057 | 4.50 |
| 51 | 5.31 | 0.0072 | 0.0344 | 0.0732 | 0.0026 | 4.30 |
| 52 | 5.35 | 0.0067 | 0.0331 | 0.0706 | 0.0026 | 4.46 |
| 53 | 5.42 | 0.0139 | 0.0642 | 0.1363 | 0.0004 | 2.47 |
| 54 | 5.48 | 0.0136 | 0.0614 | 0.1302 | 0.0008 | 2.56 |
| 55 | 5.59 | 0.0167 | 0.0731 | 0.1548 | 0.0002 | 2.17 |
| 56 | 5.66 | 0.0136 | 0.0623 | 0.1327 | 0.0003 | 2.54 |
| 57 | 5.77 | 0.0183 | 0.0769 | 0.1623 | 0.0003 | 2.06 |
| 58 | 5.81 | 0.0171 | 0.0748 | 0.1595 | 0.0002 | 2.12 |
| 59 | 5.93 | 0.0185 | 0.0791 | 0.1679 | 0.0003 | 2.01 |
| 60 | 5.97 | 0.0170 | 0.0747 | 0.1593 | 0.0004 | 2.12 |
| 61 | 6.00 | 0.0157 | 0.0676 | 0.1433 | 0.0005 | 2.34 |
| 62 | 6.06 | 0.0156 | 0.0686 | 0.1460 | 0.0004 | 2.31 |
| 63 | 6.14 | 0.0190 | 0.0786 | 0.1665 | 0.0003 | 2.02 |
| 64 | 6.28 | 0.0235 | 0.0905 | 0.1916 | 0.0002 | 1.76 |
| 65 | 6.34 | 0.0207 | 0.0833 | 0.1791 | 0.0001 | 1.91 |
| 66 | 6.54 | 0.0294 | 0.1137 | 0.2415 | 0.0003 | 1.40 |
| 67 | 6.59 | 0.0308 | 0.1176 | 0.2494 | 0.0004 | 1.35 |
| 68 | 6.67 | 0.0295 | 0.1125 | 0.2390 | 0.0003 | 1.41 |
| 69 | 6.71 | 0.0269 | 0.1031 | 0.2192 | 0.0002 | 1.54 |
| 70 | 6.77 | 0.0296 | 0.1097 | 0.2364 | 0.0001 | 1.45 |
| 71 | 6.82 | 0.0321 | 0.1159 | 0.2472 | 0.0002 | 1.37 |
| 72 | 6.93 | 0.0337 | 0.1206 | 0.2541 | 0.0001 | 1.32 |
| 73 | 6.95 | 0.0500 | 0.1716 | 0.3586 | 0.0001 | 0.927 |
| 74 | 7.03 | 0.0481 | 0.1676 | 0.3514 | 0.0001 | 0.949 |
| 75 | 7.48 | 0.0427 | 0.1421 | 0.3007 | 0.0001 | 1.12 |
| 76 | 7.56 | 0.0596 | 0.1979 | 0.4124 | 0.0001 | 0.804 |
| 77 | 7.59 | 0.0503 | 0.1659 | 0.3483 | 0.0002 | 0.958 |
| 78 | 7.61 | 0.0475 | 0.1582 | 0.3352 | 0.0002 | 1.00 |
| 79 | 7.65 | 0.0445 | 0.1483 | 0.3143 | 0.0002 | 1.07 |
| 80 | 7.67 | 0.0512 | 0.1671 | 0.3488 | 0.0002 | 0.952 |
| 81 | 7.71 | 0.0455 | 0.1596 | 0.3453 | 0.0002 | 0.996 |
| 82 | 7.95 | 0.0444 | 0.2515 | 0.6223 | 0.0003 | 0.632 |
| 83 | 8.00 | 0.0508 | 0.2632 | 0.6357 | 0.0002 | 0.604 |
| 84 | 8.19 | 0.0335 | 0.1606 | 0.3764 | 0.0008 | 0.986 |
| 85 | 8.23 | 0.0384 | 0.1915 | 0.4526 | 0.0006 | 0.829 |
| 86 | 8.26 | 0.0373 | 0.1949 | 0.4666 | 0.0007 | 0.813 |
| 87 | 8.31 | 0.0359 | 0.1577 | 0.3653 | 0.0008 | 1.00 |
| 88 | 8.40 | 0.0433 | 0.1902 | 0.4416 | 0.0006 | 0.834 |
| 89 | 8.75 | 0.0351 | 0.1323 | 0.2926 | 0.0007 | 1.20 |
| 90 | 8.80 | 0.0332 | 0.1238 | 0.2715 | 0.0008 | 1.28 |
| 91 | 8.89 | 0.0367 | 0.1329 | 0.2914 | 0.0008 | 1.19 |
| 92 | 8.94 | 0.0358 | 0.1289 | 0.2827 | 0.0008 | 1.23 |
| 93 | 8.96 | 0.0425 | 0.1536 | 0.3321 | 0.0007 | 1.03 |
| 94 | 9.01 | 0.0438 | 0.1560 | 0.3375 | 0.0006 | 1.02 |
| 95 | 9.06 | 0.0532 | 0.1741 | 0.3724 | 0.0005 | 0.911 |
| 96 | 9.09 | 0.0489 | 0.1680 | 0.3613 | 0.0005 | 0.944 |
| 97 | 9.12 | 0.0470 | 0.1563 | 0.3347 | 0.0007 | 1.01 |
| 98 | 9.15 | 0.0506 | 0.1675 | 0.3567 | 0.0006 | 0.946 |
| 99 | 9.23 | 0.0445 | 0.1414 | 0.2981 | 0.0009 | 1.12 |
| 100 | 9.23 | 0.0474 | 0.1508 | 0.3194 | 0.0008 | 1.05 |
| 101 | 9.27 | 0.0497 | 0.1541 | 0.3240 | 0.0008 | 1.03 |
| 102 | 9.28 | 0.0472 | 0.1493 | 0.3152 | 0.0008 | 1.06 |
| 103 | 9.31 | 0.0564 | 0.1720 | 0.3624 | 0.0008 | 0.921 |
| 104 | 9.32 | 0.0626 | 0.1952 | 0.4143 | 0.0007 | 0.813 |
| 105 | 9.36 | 0.0757 | 0.2280 | 0.4813 | 0.0004 | 0.697 |
| 106 | 9.49 | 0.0608 | 0.1842 | 0.3870 | 0.0007 | 0.861 |
| 107 | 9.62 | 0.0477 | 0.1404 | 0.2936 | 0.0007 | 1.13 |
| 108 | 9.66 | 0.0536 | 0.1545 | 0.3216 | 0.0007 | 1.03 |
| 109 | 9.70 | 0.0509 | 0.1433 | 0.2951 | 0.0011 | 1.10 |
| 110 | 9.76 | 0.0516 | 0.1480 | 0.3067 | 0.0009 | 1.07 |
| 111 | 9.78 | 0.0528 | 0.1574 | 0.3313 | 0.0006 | 1.01 |
| 112 | 9.81 | 0.0567 | 0.1650 | 0.3452 | 0.0006 | 0.961 |
| 113 | 9.87 | 0.0558 | 0.1593 | 0.3311 | 0.0008 | 0.994 |
| 114 | 9.88 | 0.0544 | 0.1570 | 0.3272 | 0.0005 | 1.01 |
| 115 | 9.91 | 0.0500 | 0.1474 | 0.3083 | 0.0009 | 1.07 |
| 116 | 9.96 | 0.0516 | 0.1508 | 0.3153 | 0.0008 | 1.05 |
| 117 | 10.02 | 0.0442 | 0.1277 | 0.2660 | 0.0008 | 1.24 |
| 118 | 10.04 | 0.0434 | 0.1262 | 0.2623 | 0.0007 | 1.25 |
| 119 | 10.07 | 0.0461 | 0.1305 | 0.2697 | 0.0010 | 1.21 |
| 120 | 10.12 | 0.0477 | 0.1342 | 0.2767 | 0.0008 | 1.18 |
| 121 | 10.27 | 0.0530 | 0.1425 | 0.2905 | 0.0009 | 1.11 |
| 122 | 10.31 | 0.0555 | 0.1510 | 0.3092 | 0.0008 | 1.05 |
| 123 | 10.35 | 0.0582 | 0.1539 | 0.3129 | 0.0008 | 1.03 |
| 124 | 10.47 | 0.0620 | 0.1616 | 0.3257 | 0.0007 | 0.981 |
| 125 | 10.63 | 0.0651 | 0.1768 | 0.3602 | 0.0007 | 0.897 |
| 126 | 10.77 | 0.0746 | 0.2006 | 0.4077 | 0.0007 | 0.791 |
| 127 | 11.00 | 0.0889 | 0.2347 | 0.4746 | 0.0006 | 0.676 |
| 128 | 11.11 | 0.0789 | 0.2080 | 0.4203 | 0.0007 | 0.762 |
| 129 | 11.30 | 0.0929 | 0.2369 | 0.4757 | 0.0010 | 0.669 |
| 130 | 11.79 | 0.0331 | 0.0840 | 0.1680 | 0.0007 | 1.88 |
| 131 | 11.97 | 0.0291 | 0.0737 | 0.1474 | 0.0009 | 2.13 |
| 132 | 11.99 | 0.0306 | 0.0755 | 0.1503 | 0.0007 | 2.09 |
| 133 | 12.13 | 0.0310 | 0.0770 | 0.1536 | 0.0004 | 2.06 |
| 134 | 12.43 | 0.0337 | 0.0814 | 0.1627 | 0.0015 | 1.92 |
| 135 | 12.50 | 0.0365 | 0.0870 | 0.1730 | 0.0014 | 1.80 |
| 136 | 12.64 | 0.0670 | 0.1626 | 0.3232 | 0.0009 | 0.973 |
| 137 | 12.69 | 0.0681 | 0.1682 | 0.3361 | 0.0007 | 0.942 |
| 138 | 12.86 | 0.0503 | 0.1207 | 0.2399 | 0.0010 | 1.31 |
| 139 | 12.92 | 0.0550 | 0.1301 | 0.2578 | 0.0011 | 1.21 |
| 140 | 12.96 | 0.0535 | 0.1261 | 0.2495 | 0.0014 | 1.25 |
| 141 | 13.08 | 0.0600 | 0.1426 | 0.2826 | 0.0010 | 1.11 |
| 142 | 13.11 | 0.0642 | 0.1535 | 0.3043 | 0.0012 | 1.03 |
| 143 | 13.18 | 0.0719 | 0.1859 | 0.3755 | 0.0003 | 0.855 |
| 144 | 13.30 | 0.0654 | 0.1624 | 0.3252 | 0.0000 | 0.980 |
| 145 | 14.75 | 0.1727 | 0.4409 | 0.8930 | 0.0000 | 0.361 |
| 146 | 14.82 | 0.1649 | 0.4270 | 0.8691 | 0.0000 | 0.373 |
| 147 | 14.93 | 0.1470 | 0.3989 | 0.8210 | 0.0001 | 0.399 |
| 148 | 15.02 | 0.1519 | 0.4065 | 0.8347 | 0.0001 | 0.391 |
| 149 | 15.41 | 0.1081 | 0.3156 | 0.6665 | 0.0009 | 0.503 |
| 150 | 15.43 | 0.1880 | 0.4877 | 0.9966 | 0.0012 | 0.325 |
| 151 | 15.47 | 0.1201 | 0.3488 | 0.7363 | 0.0010 | 0.455 |
| 152 | 15.59 | 0.2193 | 0.5608 | 1.1455 | 0.0013 | 0.283 |
| 153 | 15.68 | 0.2030 | 0.5160 | 1.0562 | 0.0019 | 0.307 |
| 154 | 15.75 | 0.1885 | 0.4833 | 0.9955 | 0.0019 | 0.328 |
| 155 | 15.87 | 0.1999 | 0.4965 | 1.0195 | 0.0020 | 0.319 |
| 156 | 17.22 | 0.2514 | 0.5337 | 1.0532 | 0.0012 | 0.298 |
| 157 | 17.30 | 0.2686 | 0.5719 | 1.1303 | 0.0014 | 0.278 |
| 158 | 17.38 | 0.2757 | 0.5586 | 1.0834 | 0.0016 | 0.284 |
| 159 | 17.48 | 0.2708 | 0.5401 | 1.0432 | 0.0018 | 0.294 |
| 160 | 18.53 | 0.1915 | 0.3801 | 0.7276 | 0.0021 | 0.416 |
| 161 | 18.75 | 0.1773 | 0.3399 | 0.6447 | 0.0024 | 0.465 |
| 162 | 18.82 | 0.3075 | 0.6838 | 1.3522 | 0.0018 | 0.232 |
| 163 | 19.07 | 0.1981 | 0.3766 | 0.7105 | 0.0035 | 0.419 |
| 164 | 19.09 | 0.1946 | 0.3692 | 0.6958 | 0.0033 | 0.427 |
| 165 | 19.19 | 0.1961 | 0.3657 | 0.6861 | 0.0053 | 0.429 |
| 166 | 19.26 | 0.1663 | 0.3145 | 0.5923 | 0.0035 | 0.501 |
| 167 | 19.32 | 0.1808 | 0.3419 | 0.6431 | 0.0030 | 0.461 |
| 168 | 19.41 | 0.1877 | 0.3525 | 0.6630 | 0.0054 | 0.445 |
| 169 | 19.55 | 0.1814 | 0.3429 | 0.6442 | 0.0004 | 0.463 |
| 170 | 24.41 | 0.4042 | 0.5977 | 1.0254 | 0.0018 | 0.265 |
| 171 | 24.71 | 0.3406 | 0.4903 | 0.8329 | 0.0011 | 0.324 |
| 172 | 24.77 | 0.3687 | 0.5280 | 0.8953 | 0.0012 | 0.301 |
| 173 | 24.82 | 0.3497 | 0.5016 | 0.8505 | 0.0015 | 0.316 |
| 174 | 25.64 | 0.3681 | 0.5188 | 0.8721 | 0.0067 | 0.303 |
| 175 | 25.68 | 0.3613 | 0.5091 | 0.8555 | 0.0055 | 0.309 |
| 176 | 25.78 | 0.3423 | 0.4805 | 0.8062 | 0.0042 | 0.328 |
| 177 | 25.84 | 0.3464 | 0.4878 | 0.8192 | 0.0079 | 0.321 |
| 178 | 25.98 | 0.3025 | 0.4296 | 0.7231 | 0.0079 | 0.364 |
| 179 | 26.55 | 0.4395 | 0.6101 | 1.0169 | 0.0021 | 0.260 |
| 180 | 26.67 | 0.3854 | 0.5313 | 0.8833 | 0.0028 | 0.298 |

Over the whole mesh at 300 K, with the branches numbered by frequency and the means weighted by heat capacity:

| Branch | Mean THz | Heat capacity (kJ/(m³ K)) | Mean speed (km/s) | Mean width (THz) | Particle conductivity (mW/(m K)) |
| --- | --- | --- | --- | --- | --- |
| 1 | 1.42 | 17.0 | 2.507 | 0.0179 | 863.9 |
| 2 | 1.60 | 17.0 | 1.819 | 0.0124 | 755.6 |
| 3 | 1.82 | 17.0 | 1.285 | 0.0152 | 236.2 |
| 4 | 1.93 | 17.2 | 0.660 | 0.0140 | 58.7 |
| 5 | 1.99 | 17.2 | 0.544 | 0.0132 | 64.7 |
| 6 | 2.04 | 17.2 | 0.181 | 0.0138 | 2.8 |
| 7 | 2.07 | 17.2 | 0.182 | 0.0138 | 2.9 |
| 8 | 2.09 | 17.2 | 0.169 | 0.0139 | 2.2 |
| 9 | 2.11 | 17.1 | 0.136 | 0.0138 | 1.5 |
| 10 | 2.13 | 17.1 | 0.133 | 0.0136 | 1.3 |
| 11 | 2.16 | 17.1 | 0.141 | 0.0137 | 1.9 |
| 12 | 2.20 | 17.1 | 0.111 | 0.0132 | 1.4 |
| 13 | 2.58 | 17.1 | 0.873 | 0.0260 | 39.5 |
| 14 | 2.72 | 17.0 | 1.014 | 0.0289 | 40.9 |
| 15 | 2.93 | 17.0 | 1.130 | 0.0331 | 48.4 |
| 16 | 3.06 | 17.0 | 1.046 | 0.0318 | 42.6 |
| 17 | 3.18 | 16.9 | 0.985 | 0.0338 | 53.5 |
| 18 | 3.35 | 16.9 | 0.951 | 0.0375 | 27.9 |
| 19 | 3.45 | 16.9 | 0.639 | 0.0374 | 12.3 |
| 20 | 3.54 | 16.9 | 0.741 | 0.0387 | 17.5 |
| 21 | 3.61 | 16.8 | 0.557 | 0.0392 | 10.2 |
| 22 | 3.67 | 16.8 | 0.615 | 0.0422 | 9.9 |
| 23 | 3.74 | 16.8 | 0.571 | 0.0417 | 9.5 |
| 24 | 3.80 | 16.8 | 0.508 | 0.0417 | 7.9 |
| 25 | 3.85 | 16.8 | 0.494 | 0.0420 | 6.6 |
| 26 | 3.91 | 16.8 | 0.532 | 0.0416 | 9.1 |
| 27 | 3.97 | 16.7 | 0.561 | 0.0459 | 8.4 |
| 28 | 4.05 | 16.7 | 0.575 | 0.0529 | 6.8 |
| 29 | 4.13 | 16.7 | 0.522 | 0.0583 | 5.0 |
| 30 | 4.18 | 16.7 | 0.556 | 0.0568 | 5.8 |
| 31 | 4.25 | 16.7 | 0.534 | 0.0553 | 5.7 |
| 32 | 4.30 | 16.6 | 0.546 | 0.0520 | 6.1 |
| 33 | 4.35 | 16.6 | 0.523 | 0.0483 | 6.3 |
| 34 | 4.41 | 16.6 | 0.417 | 0.0470 | 4.2 |
| 35 | 4.46 | 16.6 | 0.456 | 0.0461 | 5.0 |
| 36 | 4.51 | 16.6 | 0.520 | 0.0472 | 6.5 |
| 37 | 4.57 | 16.6 | 0.511 | 0.0494 | 6.3 |
| 38 | 4.63 | 16.5 | 0.516 | 0.0497 | 6.8 |
| 39 | 4.69 | 16.5 | 0.465 | 0.0500 | 4.7 |
| 40 | 4.74 | 16.5 | 0.488 | 0.0512 | 5.2 |
| 41 | 4.79 | 16.5 | 0.428 | 0.0524 | 3.9 |
| 42 | 4.84 | 16.5 | 0.438 | 0.0520 | 4.1 |
| 43 | 4.89 | 16.5 | 0.559 | 0.0542 | 6.6 |
| 44 | 4.93 | 16.4 | 0.427 | 0.0525 | 3.8 |
| 45 | 4.99 | 16.4 | 0.579 | 0.0529 | 7.2 |
| 46 | 5.05 | 16.4 | 0.546 | 0.0542 | 5.8 |
| 47 | 5.10 | 16.4 | 0.654 | 0.0544 | 9.4 |
| 48 | 5.15 | 16.4 | 0.560 | 0.0516 | 6.6 |
| 49 | 5.21 | 16.3 | 0.661 | 0.0575 | 7.9 |
| 50 | 5.29 | 16.3 | 0.804 | 0.0610 | 11.6 |
| 51 | 5.37 | 16.3 | 0.817 | 0.0625 | 11.9 |
| 52 | 5.42 | 16.3 | 0.890 | 0.0632 | 14.0 |
| 53 | 5.48 | 16.2 | 0.723 | 0.0676 | 8.8 |
| 54 | 5.54 | 16.2 | 0.808 | 0.0641 | 11.2 |
| 55 | 5.64 | 16.2 | 0.898 | 0.0677 | 12.2 |
| 56 | 5.71 | 16.2 | 0.800 | 0.0698 | 9.5 |
| 57 | 5.78 | 16.1 | 0.860 | 0.0710 | 11.9 |
| 58 | 5.84 | 16.1 | 0.756 | 0.0698 | 9.3 |
| 59 | 5.89 | 16.1 | 0.873 | 0.0699 | 11.7 |
| 60 | 5.95 | 16.1 | 0.828 | 0.0724 | 10.1 |
| 61 | 6.01 | 16.0 | 0.747 | 0.0733 | 7.9 |
| 62 | 6.06 | 16.0 | 0.771 | 0.0743 | 9.0 |
| 63 | 6.12 | 16.0 | 0.763 | 0.0781 | 8.2 |
| 64 | 6.29 | 15.9 | 0.930 | 0.0866 | 10.9 |
| 65 | 6.36 | 15.9 | 1.129 | 0.0888 | 15.3 |
| 66 | 6.46 | 15.9 | 0.827 | 0.0954 | 7.4 |
| 67 | 6.53 | 15.8 | 0.788 | 0.0952 | 7.6 |
| 68 | 6.58 | 15.8 | 0.697 | 0.0974 | 6.5 |
| 69 | 6.63 | 15.8 | 0.661 | 0.0986 | 4.8 |
| 70 | 6.71 | 15.7 | 0.771 | 0.0989 | 7.3 |
| 71 | 6.78 | 15.7 | 0.645 | 0.1001 | 6.2 |
| 72 | 6.83 | 15.7 | 0.830 | 0.1017 | 8.9 |
| 73 | 6.97 | 15.6 | 0.993 | 0.1239 | 7.5 |
| 74 | 7.09 | 15.6 | 1.070 | 0.1327 | 8.9 |
| 75 | 7.21 | 15.5 | 0.878 | 0.1255 | 6.1 |
| 76 | 7.29 | 15.5 | 1.059 | 0.1211 | 11.2 |
| 77 | 7.39 | 15.4 | 1.028 | 0.1209 | 8.5 |
| 78 | 7.50 | 15.4 | 0.971 | 0.1261 | 7.1 |
| 79 | 7.60 | 15.3 | 1.155 | 0.1297 | 10.4 |
| 80 | 7.68 | 15.3 | 1.141 | 0.1258 | 10.1 |
| 81 | 7.81 | 15.2 | 1.044 | 0.1358 | 8.3 |
| 82 | 7.93 | 15.2 | 1.163 | 0.1375 | 9.2 |
| 83 | 8.03 | 15.1 | 1.043 | 0.1322 | 8.3 |
| 84 | 8.11 | 15.1 | 1.036 | 0.1373 | 7.6 |
| 85 | 8.19 | 15.0 | 0.975 | 0.1409 | 7.1 |
| 86 | 8.25 | 15.0 | 0.928 | 0.1412 | 5.8 |
| 87 | 8.32 | 15.0 | 0.818 | 0.1474 | 4.3 |
| 88 | 8.40 | 14.9 | 0.950 | 0.1508 | 5.6 |
| 89 | 8.49 | 14.9 | 0.800 | 0.1480 | 4.1 |
| 90 | 8.55 | 14.8 | 0.939 | 0.1556 | 5.3 |
| 91 | 8.62 | 14.8 | 0.853 | 0.1585 | 4.2 |
| 92 | 8.67 | 14.8 | 0.952 | 0.1610 | 5.2 |
| 93 | 8.72 | 14.8 | 0.942 | 0.1604 | 5.0 |
| 94 | 8.78 | 14.7 | 0.958 | 0.1643 | 5.0 |
| 95 | 8.84 | 14.7 | 0.871 | 0.1671 | 4.4 |
| 96 | 8.89 | 14.7 | 0.823 | 0.1695 | 3.8 |
| 97 | 8.94 | 14.6 | 0.817 | 0.1641 | 3.9 |
| 98 | 9.00 | 14.6 | 0.784 | 0.1719 | 3.3 |
| 99 | 9.05 | 14.6 | 0.863 | 0.1740 | 4.3 |
| 100 | 9.12 | 14.5 | 0.700 | 0.1794 | 2.7 |
| 101 | 9.16 | 14.5 | 0.723 | 0.1787 | 2.9 |
| 102 | 9.20 | 14.5 | 0.714 | 0.1777 | 2.6 |
| 103 | 9.24 | 14.5 | 0.724 | 0.1776 | 2.7 |
| 104 | 9.29 | 14.4 | 0.612 | 0.1785 | 2.0 |
| 105 | 9.35 | 14.4 | 0.745 | 0.1794 | 2.8 |
| 106 | 9.41 | 14.4 | 0.599 | 0.1772 | 1.9 |
| 107 | 9.47 | 14.3 | 0.649 | 0.1803 | 2.0 |
| 108 | 9.53 | 14.3 | 0.702 | 0.1696 | 2.8 |
| 109 | 9.66 | 14.2 | 0.820 | 0.1540 | 4.8 |
| 110 | 9.73 | 14.2 | 0.752 | 0.1501 | 4.0 |
| 111 | 9.80 | 14.2 | 0.830 | 0.1457 | 5.2 |
| 112 | 9.88 | 14.1 | 0.862 | 0.1426 | 5.3 |
| 113 | 9.95 | 14.1 | 0.847 | 0.1424 | 5.0 |
| 114 | 10.04 | 14.0 | 0.900 | 0.1400 | 5.6 |
| 115 | 10.11 | 14.0 | 1.074 | 0.1391 | 7.7 |
| 116 | 10.20 | 13.9 | 1.052 | 0.1392 | 7.3 |
| 117 | 10.29 | 13.9 | 1.060 | 0.1373 | 7.4 |
| 118 | 10.37 | 13.8 | 1.022 | 0.1369 | 6.8 |
| 119 | 10.46 | 13.8 | 1.113 | 0.1343 | 8.1 |
| 120 | 10.54 | 13.7 | 0.944 | 0.1351 | 6.0 |
| 121 | 10.63 | 13.7 | 0.928 | 0.1312 | 5.9 |
| 122 | 10.71 | 13.6 | 1.040 | 0.1325 | 7.0 |
| 123 | 10.81 | 13.6 | 0.934 | 0.1329 | 5.7 |
| 124 | 10.89 | 13.5 | 0.829 | 0.1354 | 4.4 |
| 125 | 11.00 | 13.5 | 0.822 | 0.1289 | 4.6 |
| 126 | 11.11 | 13.4 | 0.681 | 0.1327 | 3.3 |
| 127 | 11.22 | 13.3 | 0.681 | 0.1297 | 4.0 |
| 128 | 11.33 | 13.3 | 0.692 | 0.1197 | 4.0 |
| 129 | 11.51 | 13.1 | 0.952 | 0.1033 | 7.0 |
| 130 | 11.68 | 13.0 | 0.931 | 0.0952 | 6.9 |
| 131 | 11.87 | 12.9 | 0.907 | 0.0772 | 7.9 |
| 132 | 12.01 | 12.8 | 1.011 | 0.0851 | 10.2 |
| 133 | 12.27 | 12.7 | 0.684 | 0.1153 | 6.7 |
| 134 | 12.37 | 12.6 | 0.446 | 0.1158 | 1.3 |
| 135 | 12.44 | 12.6 | 0.463 | 0.1200 | 1.4 |
| 136 | 12.50 | 12.5 | 0.444 | 0.1257 | 1.2 |
| 137 | 12.57 | 12.5 | 0.500 | 0.1312 | 1.6 |
| 138 | 12.65 | 12.4 | 0.530 | 0.1313 | 1.7 |
| 139 | 12.71 | 12.4 | 0.598 | 0.1293 | 2.2 |
| 140 | 12.78 | 12.4 | 0.678 | 0.1279 | 2.7 |
| 141 | 12.89 | 12.3 | 0.740 | 0.1400 | 3.0 |
| 142 | 12.96 | 12.2 | 0.499 | 0.1362 | 1.5 |
| 143 | 13.07 | 12.2 | 0.561 | 0.1467 | 1.7 |
| 144 | 13.16 | 12.1 | 0.517 | 0.1546 | 1.4 |
| 145 | 15.44 | 10.7 | 2.168 | 0.4137 | 7.6 |
| 146 | 15.62 | 10.5 | 2.241 | 0.4139 | 8.1 |
| 147 | 15.75 | 10.5 | 2.079 | 0.4222 | 7.1 |
| 148 | 15.88 | 10.4 | 2.327 | 0.4362 | 7.9 |
| 149 | 16.03 | 10.3 | 2.246 | 0.4601 | 7.5 |
| 150 | 16.16 | 10.2 | 2.993 | 0.4664 | 12.0 |
| 151 | 16.32 | 10.1 | 2.795 | 0.4930 | 10.4 |
| 152 | 16.56 | 9.9 | 3.020 | 0.5623 | 10.0 |
| 153 | 16.79 | 9.8 | 2.945 | 0.5988 | 8.6 |
| 154 | 17.00 | 9.7 | 2.855 | 0.6233 | 9.4 |
| 155 | 17.31 | 9.5 | 2.625 | 0.6504 | 9.4 |
| 156 | 17.58 | 9.3 | 2.255 | 0.6480 | 4.5 |
| 157 | 17.78 | 9.2 | 2.250 | 0.6265 | 4.6 |
| 158 | 17.98 | 9.1 | 2.380 | 0.5769 | 7.9 |
| 159 | 18.18 | 8.9 | 1.991 | 0.5290 | 4.0 |
| 160 | 18.41 | 8.8 | 1.645 | 0.4652 | 3.1 |
| 161 | 18.59 | 8.7 | 1.658 | 0.4459 | 3.5 |
| 162 | 18.76 | 8.6 | 1.342 | 0.4249 | 2.5 |
| 163 | 18.94 | 8.5 | 0.993 | 0.3918 | 1.4 |
| 164 | 19.04 | 8.4 | 0.728 | 0.3803 | 0.8 |
| 165 | 19.14 | 8.4 | 0.631 | 0.3883 | 0.5 |
| 166 | 19.22 | 8.3 | 0.562 | 0.3871 | 0.4 |
| 167 | 19.35 | 8.2 | 0.638 | 0.3915 | 0.5 |
| 168 | 19.44 | 8.2 | 0.553 | 0.3894 | 0.4 |
| 169 | 23.87 | 5.8 | 4.852 | 0.8160 | 33.0 |
| 170 | 24.68 | 5.4 | 2.537 | 0.7586 | 3.2 |
| 171 | 25.00 | 5.3 | 1.384 | 0.6488 | 1.1 |
| 172 | 25.16 | 5.2 | 1.097 | 0.6269 | 0.6 |
| 173 | 25.29 | 5.1 | 1.395 | 0.6295 | 1.3 |
| 174 | 25.44 | 5.1 | 1.309 | 0.6118 | 1.1 |
| 175 | 25.60 | 5.0 | 1.502 | 0.6060 | 1.4 |
| 176 | 25.76 | 4.9 | 1.116 | 0.5611 | 0.7 |
| 177 | 25.89 | 4.9 | 1.061 | 0.5592 | 0.6 |
| 178 | 26.03 | 4.8 | 1.146 | 0.5576 | 0.7 |
| 179 | 26.24 | 4.7 | 1.035 | 0.5663 | 0.5 |
| 180 | 26.52 | 4.6 | 0.909 | 0.5770 | 0.4 |

The heat capacity comes to 2.49 MJ/(m³ K), and the last column to 3.23 W/(m K). The mean mode moves at 0.89 km/s and has a width of 0.14 THz, against a mean spacing between branches of 26.79/180 = 0.15 THz. Weighted by the particle conductivity, the median speed is 2.63 km/s, the median lifetime 13 ps and the median mean free path 32 nm.

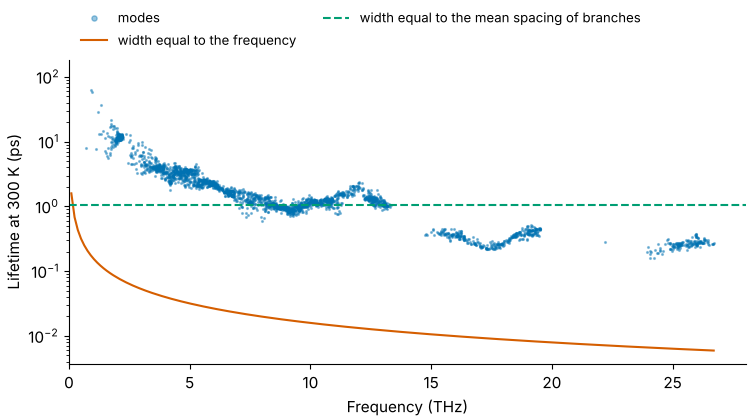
The lifetimes at 300 K of 2,500 modes of ordering F2-230, picked at random from the mesh's distinct wave vectors. Modes below the dashed line overlap their neighbours, as do some above it where branches crowd. Below the solid line a mode would hardly oscillate, and none of those drawn lies there.

#### The conductivity

Conductivities are in W/(m K). x, y and z are the Cartesian axes in which the conventional cell's unit vectors are a = (−1.000, 0.002, 0.002), b = (−0.006, −1.000, 0.002), c = (−0.002, −0.002, 1.000).

| T (K) | xx | yy | zz | yz | xz | xy | Mean as particles | Mean between branches | Mean in total | Width ÷ frequency, capped at 100%, mean by heat capacity |
| --- | --- | --- | --- | --- | --- | --- | --- | --- | --- | --- |
| 50 | 41.450 | 53.934 | 46.297 | 15.265 | 5.494 | −6.336 | 47.200 | 0.027 | 47.227 | 0.1% |
| 100 | 10.966 | 13.417 | 12.105 | 2.961 | 1.187 | −1.377 | 11.922 | 0.240 | 12.163 | 0.3% |
| 150 | 6.680 | 7.968 | 7.332 | 1.531 | 0.613 | −0.729 | 6.845 | 0.482 | 7.327 | 0.6% |
| 200 | 5.111 | 6.002 | 5.605 | 1.024 | 0.403 | −0.487 | 4.921 | 0.652 | 5.573 | 0.9% |
| 300 | 3.750 | 4.321 | 4.120 | 0.613 | 0.230 | −0.284 | 3.233 | 0.830 | 4.064 | 1.4% |
| 400 | 3.091 | 3.518 | 3.399 | 0.441 | 0.160 | −0.200 | 2.433 | 0.903 | 3.336 | 2.0% |
| 500 | 2.687 | 3.030 | 2.952 | 0.349 | 0.126 | −0.157 | 1.955 | 0.935 | 2.890 | 2.6% |
| 600 | 2.411 | 2.698 | 2.644 | 0.292 | 0.107 | −0.132 | 1.635 | 0.949 | 2.584 | 3.1% |
| 750 | 2.130 | 2.360 | 2.327 | 0.239 | 0.090 | −0.110 | 1.313 | 0.959 | 2.272 | 4.0% |
| 900 | 1.940 | 2.132 | 2.110 | 0.206 | 0.081 | −0.096 | 1.096 | 0.964 | 2.061 | 4.8% |

At 300 K the principal values are 3.31, 4.04 and 4.85, and the terms between branches give 20% of the mean. From 300 to 600 K the mean goes as T to the power −0.65, where particles with a classical heat capacity would give −1. The value at 50 K hangs on few modes, and is the least sure.

With the heat capacity C, the mean conductivity gives the diffusivity κ/C, which sets how fast a change of temperature spreads, and the effusivity √(κC), which sets how much heat a surface takes up.

| T (K) | κ (W/(m K)) | C (MJ/(m³ K)) | Diffusivity (mm²/s) | Effusivity (W √s/(m² K)) |
| --- | --- | --- | --- | --- |
| 100 | 12.2 | 1.14 | 10.7 | 3720 |
| 300 | 4.06 | 2.49 | 1.63 | 3180 |
| 600 | 2.58 | 2.92 | 0.886 | 2740 |

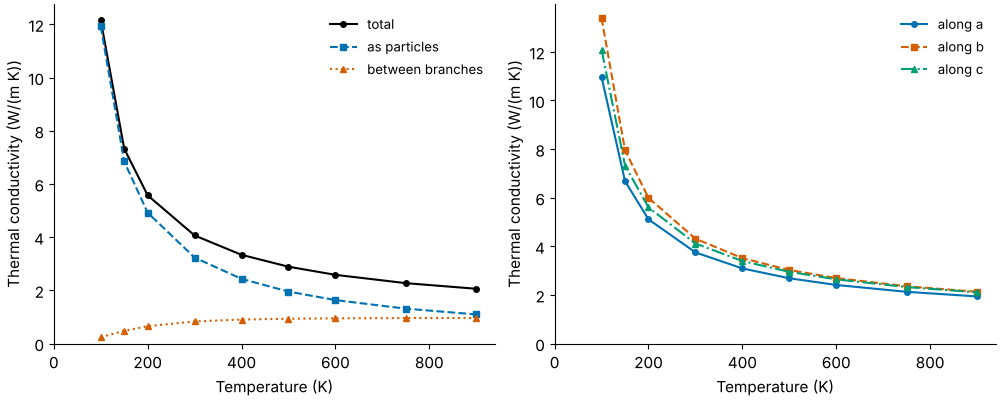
The lattice's thermal conductivity of ordering F2-230, from the first run (on a mesh, with Lorentzian lines), as the mean over directions with its two parts (left), and in total along the conventional cell's axes (right).

#### Which phonons carry it

| Frequency (THz) | Particle conductivity at 300 K (mW/(m K)) |
| --- | --- |
| 0.00 to 1.34 | 1346.1 |
| 1.34 to 2.68 | 686.8 |
| 2.68 to 4.02 | 305.8 |
| 4.02 to 5.36 | 138.3 |
| 5.36 to 6.69 | 194.1 |
| 6.69 to 8.03 | 112.1 |
| 8.03 to 9.37 | 96.5 |
| 9.37 to 10.71 | 87.2 |
| 10.71 to 12.05 | 58.4 |
| 12.05 to 13.39 | 31.3 |
| 13.39 to 14.73 | 0.0 |
| 14.73 to 16.07 | 30.9 |
| 16.07 to 17.40 | 65.5 |
| 17.40 to 18.74 | 30.2 |
| 18.74 to 20.08 | 5.6 |
| 20.08 to 21.42 | 0.0 |
| 21.42 to 22.76 | 20.8 |
| 22.76 to 24.10 | 10.4 |
| 24.10 to 25.44 | 8.6 |
| 25.44 to 26.78 | 4.8 |

| Mean free path up to (nm) | Share of the particle conductivity |
| --- | --- |
| 0.48 | 0.7% |
| 0.96 | 4.5% |
| 1.9 | 16.1% |
| 3.9 | 27.6% |
| 7.7 | 34.7% |
| 15 | 40.0% |
| 31 | 49.1% |
| 62 | 61.2% |
| 124 | 68.6% |
| 247 | 78.9% |

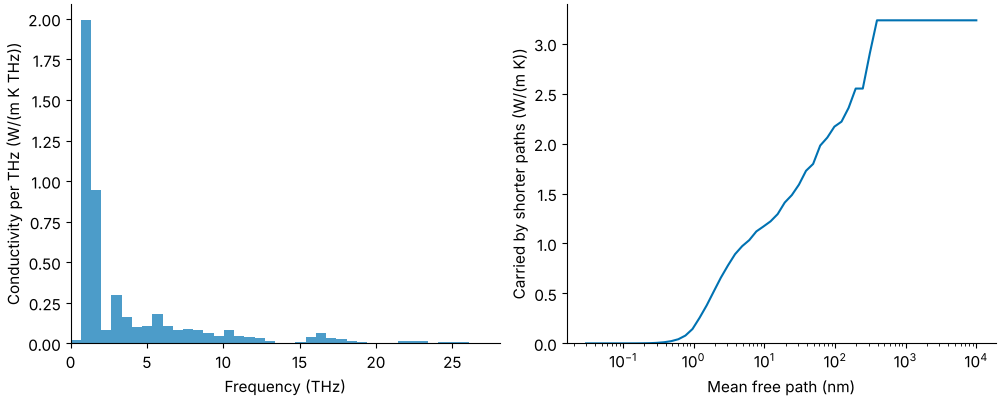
Which phonons of ordering F2-230 carry the particle part of the conductivity at 300 K, by frequency (left) and accumulated over mean free path (right). Half of it comes from under 1.6 THz, and half from paths shorter than 32 nm.

Walls a distance L apart add a rate of about v/L to each mode. This is the mean conductivity with them, taking the terms between branches as unchanged, beside that of an isotopically pure crystal.

| T (K) | Large crystal | L = 10 nm | L = 30 nm | L = 100 nm | L = 1,000 nm | No isotopes |
| --- | --- | --- | --- | --- | --- | --- |
| 100 | 12.2 | 1.62 | 2.74 | 4.47 | 8.82 | 12.3 |
| 300 | 4.06 | 2.05 | 2.50 | 3.03 | 3.82 | 4.08 |
| 600 | 2.58 | 1.77 | 2.00 | 2.24 | 2.52 | 2.59 |

#### Convergence

At 300 K, as means over directions in W/(m K):

| Run | Wave vectors | Range of the constants (Å) | As particles | Between branches | Total |
| --- | --- | --- | --- | --- | --- |
| Main | 75 | 5.26 | 3.233 | 0.830 | 4.064 |
| Coarser mesh | 32 | 5.26 | 2.197 | 0.954 | 3.152 |
| Coarser mesh and shorter range | 32 | 4.31 | 2.029 | 0.959 | 2.988 |

The bar below also uses the test against r²SCAN+rVV10 that was made for the thermal expansion, in which the potential's harmonic forces were 1.00 times DFT's, and its anharmonic ones 1.00 times.

The runs' differences give an error bar on the mean at 300 K. Where the finer mesh gives more, what a mesh misses is taken to go as its spacing. The particle part goes as the harmonic constants to the power 3.5, over the square of the cubic ones, and the coherence roughly as the root of the harmonic ones. Scaling each set to match DFT's forces gives the last two rows.

| Source | Arithmetic | Change (W/(m K)) |
| --- | --- | --- |
| Mesh, carried on to an endless one | (4.064 − 3.152)/(∛(75/32) − 1) | 2.778 |
| Range of the constants | 2.988 − 3.152 | −0.164 |
| The potential against DFT, in the particle part | 3.233 × (1.00²/1.00^3.5 − 1) | 0.000 |
| The potential against DFT, in the coherence | 0.830 × (1/√1.00 − 1) | 0.000 |

The root of the sum of their squares is 2.783 W/(m K).

A finite mesh misses the longest sound waves, and relaxation times treat collisions that keep the crystal momentum as if they resisted the flow. Both tend to make the value too low, and leaving out four-phonon scattering and defects makes it too high.

### Ordering F2-133

The structure (60 atoms in the primitive cell) is at rest in the potential, and its harmonic constants come from a supercell of 3240 atoms.

#### How anharmonic it is

Six supercells were drawn at each temperature from the harmonic phonons' own distribution of displacements, with zero-point motion and without modes under 0.3 THz. The measure is the rms of the force that the harmonic constants miss, over the rms of the whole force. The test's supercell is smaller than the phonons', and has harmonic constants of its own. Perturbation theory is taken here to be rough where that passes 0.4.

| T (K) | All atoms | O | Tl | Rb | Nb | K |
| --- | --- | --- | --- | --- | --- | --- |
| 100 | 0.189 | 0.167 | 0.113 | 0.124 | 0.222 | 0.129 |
| 300 | 0.220 | 0.202 | 0.164 | 0.157 | 0.250 | 0.185 |
| 600 | 0.285 | 0.273 | 0.237 | 0.248 | 0.305 | 0.255 |

#### Third-order force constants

Each atom of the primitive cell was moved by ±0.03 Å along each axis, together with each atom within 5.26 Å of it, in a supercell of 240 atoms. That took 110,160 supercells. From the force F on a third atom, Φ = −[F(+,+) − F(+,−) − F(−,+) + F(−,−)]/(4h²), where h is the step. The constants were kept for the 74,580 ordered sets of three atoms, the first in the primitive cell, that all lie within that range of one another. They should not depend on the order of the three, and averaging over the orders changed them by 0.47%. They should also sum to zero over any one atom, since moving the whole crystal costs nothing. The cut-off breaks that rule slightly, and restoring it changed them by 2.25%.

#### Widths

A mode decays into two others, or merges with one, at a rate given by the golden rule, and its width is that rate over 2π. The sum runs over a mesh of 75 wave vectors, of which 38 are distinct, with tetrahedra for the conservation of energy. Natural isotopes add a width that doesn't depend on temperature. Widths here are full widths in THz, and a lifetime is τ = 1/(2π × width). These are the optical modes at Γ. The rule fails for a mode that is wider than its frequency, and overstates the isotopes' width in a flat branch. No separate long-range electric term is added to the phonons, so the splitting of longitudinal from transverse optical modes is missing at Γ and rough near it.

| Mode | THz | Width at 100 K | 300 K | 600 K | From isotopes | Lifetime at 300 K (ps) |
| --- | --- | --- | --- | --- | --- | --- |
| 4 | 1.98 | 0.0025 | 0.0112 | 0.0237 | 0.0003 | 13.9 |
| 5 | 2.00 | 0.0024 | 0.0108 | 0.0229 | 0.0004 | 14.2 |
| 6 | 2.09 | 0.0030 | 0.0130 | 0.0273 | 0.0003 | 12.0 |
| 7 | 2.10 | 0.0032 | 0.0135 | 0.0283 | 0.0005 | 11.4 |
| 8 | 2.15 | 0.0028 | 0.0118 | 0.0248 | 0.0004 | 13.0 |
| 9 | 2.16 | 0.0027 | 0.0117 | 0.0247 | 0.0003 | 13.2 |
| 10 | 2.21 | 0.0033 | 0.0143 | 0.0303 | 0.0002 | 11.0 |
| 11 | 2.24 | 0.0028 | 0.0121 | 0.0257 | 0.0002 | 12.9 |
| 12 | 2.29 | 0.0029 | 0.0128 | 0.0272 | 0.0000 | 12.4 |
| 13 | 2.38 | 0.0034 | 0.0149 | 0.0316 | 0.0000 | 10.6 |
| 14 | 2.41 | 0.0035 | 0.0152 | 0.0321 | 0.0000 | 10.4 |
| 15 | 2.48 | 0.0039 | 0.0166 | 0.0349 | 0.0000 | 9.59 |
| 16 | 3.13 | 0.0035 | 0.0174 | 0.0374 | 0.0001 | 9.06 |
| 17 | 3.16 | 0.0039 | 0.0194 | 0.0418 | 0.0001 | 8.15 |
| 18 | 3.43 | 0.0043 | 0.0203 | 0.0432 | 0.0001 | 7.83 |
| 19 | 3.47 | 0.0050 | 0.0245 | 0.0526 | 0.0001 | 6.46 |
| 20 | 3.68 | 0.0081 | 0.0416 | 0.0891 | 0.0012 | 3.72 |
| 21 | 3.75 | 0.0079 | 0.0407 | 0.0873 | 0.0016 | 3.76 |
| 22 | 3.82 | 0.0067 | 0.0334 | 0.0714 | 0.0015 | 4.56 |
| 23 | 3.85 | 0.0074 | 0.0341 | 0.0725 | 0.0015 | 4.47 |
| 24 | 3.88 | 0.0082 | 0.0341 | 0.0714 | 0.0005 | 4.61 |
| 25 | 3.90 | 0.0091 | 0.0379 | 0.0796 | 0.0005 | 4.15 |
| 26 | 3.91 | 0.0114 | 0.0443 | 0.0923 | 0.0002 | 3.57 |
| 27 | 3.92 | 0.0095 | 0.0382 | 0.0799 | 0.0007 | 4.09 |
| 28 | 3.99 | 0.0087 | 0.0375 | 0.0788 | 0.0013 | 4.10 |
| 29 | 4.00 | 0.0067 | 0.0316 | 0.0671 | 0.0012 | 4.84 |
| 30 | 4.02 | 0.0075 | 0.0331 | 0.0697 | 0.0014 | 4.62 |
| 31 | 4.17 | 0.0077 | 0.0362 | 0.0767 | 0.0010 | 4.28 |
| 32 | 4.25 | 0.0076 | 0.0361 | 0.0767 | 0.0011 | 4.28 |
| 33 | 4.31 | 0.0083 | 0.0372 | 0.0786 | 0.0011 | 4.15 |
| 34 | 4.37 | 0.0071 | 0.0342 | 0.0728 | 0.0012 | 4.49 |
| 35 | 4.46 | 0.0067 | 0.0338 | 0.0727 | 0.0001 | 4.70 |
| 36 | 4.49 | 0.0069 | 0.0349 | 0.0750 | 0.0002 | 4.54 |
| 37 | 4.52 | 0.0060 | 0.0301 | 0.0643 | 0.0012 | 5.09 |
| 38 | 4.54 | 0.0082 | 0.0392 | 0.0835 | 0.0006 | 4.00 |
| 39 | 4.56 | 0.0080 | 0.0383 | 0.0819 | 0.0002 | 4.13 |
| 40 | 4.65 | 0.0096 | 0.0445 | 0.0943 | 0.0017 | 3.44 |
| 41 | 4.69 | 0.0088 | 0.0427 | 0.0912 | 0.0011 | 3.63 |
| 42 | 4.73 | 0.0091 | 0.0433 | 0.0921 | 0.0011 | 3.58 |
| 43 | 4.75 | 0.0086 | 0.0421 | 0.0898 | 0.0013 | 3.67 |
| 44 | 4.84 | 0.0077 | 0.0388 | 0.0828 | 0.0060 | 3.56 |
| 45 | 4.93 | 0.0083 | 0.0402 | 0.0857 | 0.0036 | 3.63 |
| 46 | 4.95 | 0.0080 | 0.0390 | 0.0829 | 0.0056 | 3.57 |
| 47 | 4.97 | 0.0083 | 0.0398 | 0.0846 | 0.0034 | 3.69 |
| 48 | 5.02 | 0.0083 | 0.0416 | 0.0888 | 0.0107 | 3.04 |
| 49 | 5.07 | 0.0063 | 0.0323 | 0.0692 | 0.0047 | 4.30 |
| 50 | 5.21 | 0.0079 | 0.0366 | 0.0775 | 0.0031 | 4.00 |
| 51 | 5.31 | 0.0059 | 0.0300 | 0.0640 | 0.0037 | 4.72 |
| 52 | 5.35 | 0.0094 | 0.0443 | 0.0942 | 0.0021 | 3.43 |
| 53 | 5.40 | 0.0114 | 0.0553 | 0.1182 | 0.0008 | 2.84 |
| 54 | 5.49 | 0.0151 | 0.0664 | 0.1404 | 0.0004 | 2.38 |
| 55 | 5.55 | 0.0149 | 0.0675 | 0.1437 | 0.0002 | 2.35 |
| 56 | 5.62 | 0.0136 | 0.0630 | 0.1341 | 0.0002 | 2.52 |
| 57 | 5.77 | 0.0147 | 0.0673 | 0.1439 | 0.0004 | 2.35 |
| 58 | 5.83 | 0.0194 | 0.0822 | 0.1738 | 0.0002 | 1.93 |
| 59 | 5.91 | 0.0140 | 0.0621 | 0.1324 | 0.0007 | 2.54 |
| 60 | 6.00 | 0.0145 | 0.0639 | 0.1362 | 0.0005 | 2.47 |
| 61 | 6.02 | 0.0208 | 0.0867 | 0.1835 | 0.0003 | 1.83 |
| 62 | 6.10 | 0.0185 | 0.0774 | 0.1635 | 0.0004 | 2.04 |
| 63 | 6.10 | 0.0201 | 0.0848 | 0.1800 | 0.0002 | 1.87 |
| 64 | 6.26 | 0.0234 | 0.0885 | 0.1871 | 0.0002 | 1.79 |
| 65 | 6.33 | 0.0220 | 0.0870 | 0.1865 | 0.0001 | 1.83 |
| 66 | 6.62 | 0.0283 | 0.1083 | 0.2302 | 0.0003 | 1.47 |
| 67 | 6.62 | 0.0275 | 0.1061 | 0.2257 | 0.0003 | 1.50 |
| 68 | 6.65 | 0.0307 | 0.1156 | 0.2444 | 0.0003 | 1.37 |
| 69 | 6.66 | 0.0279 | 0.1072 | 0.2277 | 0.0003 | 1.48 |
| 70 | 6.80 | 0.0298 | 0.1081 | 0.2309 | 0.0001 | 1.47 |
| 71 | 6.81 | 0.0323 | 0.1160 | 0.2471 | 0.0001 | 1.37 |
| 72 | 6.89 | 0.0477 | 0.1655 | 0.3474 | 0.0001 | 0.961 |
| 73 | 6.93 | 0.0335 | 0.1201 | 0.2523 | 0.0001 | 1.32 |
| 74 | 7.08 | 0.0521 | 0.1791 | 0.3751 | 0.0000 | 0.888 |
| 75 | 7.50 | 0.0432 | 0.1445 | 0.3058 | 0.0002 | 1.10 |
| 76 | 7.54 | 0.0452 | 0.1490 | 0.3144 | 0.0001 | 1.07 |
| 77 | 7.55 | 0.0568 | 0.1895 | 0.3951 | 0.0001 | 0.840 |
| 78 | 7.61 | 0.0530 | 0.1748 | 0.3647 | 0.0001 | 0.910 |
| 79 | 7.66 | 0.0425 | 0.1449 | 0.3099 | 0.0003 | 1.10 |
| 80 | 7.70 | 0.0499 | 0.1606 | 0.3355 | 0.0002 | 0.990 |
| 81 | 7.72 | 0.0446 | 0.1479 | 0.3138 | 0.0002 | 1.07 |
| 82 | 7.94 | 0.0485 | 0.2549 | 0.6107 | 0.0003 | 0.624 |
| 83 | 7.99 | 0.0488 | 0.2644 | 0.6450 | 0.0003 | 0.601 |
| 84 | 8.22 | 0.0283 | 0.1216 | 0.2759 | 0.0006 | 1.30 |
| 85 | 8.23 | 0.0416 | 0.2260 | 0.5496 | 0.0005 | 0.702 |
| 86 | 8.28 | 0.0392 | 0.1933 | 0.4558 | 0.0007 | 0.821 |
| 87 | 8.32 | 0.0376 | 0.1790 | 0.4188 | 0.0007 | 0.886 |
| 88 | 8.40 | 0.0391 | 0.1772 | 0.4134 | 0.0005 | 0.895 |
| 89 | 8.74 | 0.0335 | 0.1282 | 0.2845 | 0.0005 | 1.24 |
| 90 | 8.79 | 0.0350 | 0.1323 | 0.2918 | 0.0007 | 1.20 |
| 91 | 8.89 | 0.0451 | 0.1648 | 0.3594 | 0.0007 | 0.962 |
| 92 | 8.93 | 0.0390 | 0.1425 | 0.3119 | 0.0007 | 1.11 |
| 93 | 8.94 | 0.0391 | 0.1379 | 0.3001 | 0.0007 | 1.15 |
| 94 | 9.01 | 0.0574 | 0.1853 | 0.3965 | 0.0005 | 0.857 |
| 95 | 9.03 | 0.0418 | 0.1438 | 0.3098 | 0.0007 | 1.10 |
| 96 | 9.07 | 0.0446 | 0.1530 | 0.3282 | 0.0007 | 1.04 |
| 97 | 9.17 | 0.0518 | 0.1666 | 0.3549 | 0.0006 | 0.952 |
| 98 | 9.21 | 0.0514 | 0.1672 | 0.3536 | 0.0006 | 0.949 |
| 99 | 9.22 | 0.0483 | 0.1511 | 0.3190 | 0.0007 | 1.05 |
| 100 | 9.24 | 0.0517 | 0.1668 | 0.3552 | 0.0007 | 0.950 |
| 101 | 9.28 | 0.0554 | 0.1702 | 0.3566 | 0.0008 | 0.931 |
| 102 | 9.32 | 0.0486 | 0.1532 | 0.3233 | 0.0009 | 1.03 |
| 103 | 9.32 | 0.0595 | 0.1859 | 0.3928 | 0.0008 | 0.853 |
| 104 | 9.35 | 0.0542 | 0.1688 | 0.3569 | 0.0007 | 0.939 |
| 105 | 9.38 | 0.0787 | 0.2335 | 0.4912 | 0.0004 | 0.681 |
| 106 | 9.47 | 0.0549 | 0.1671 | 0.3502 | 0.0007 | 0.948 |
| 107 | 9.59 | 0.0494 | 0.1439 | 0.2994 | 0.0006 | 1.10 |
| 108 | 9.65 | 0.0472 | 0.1371 | 0.2848 | 0.0006 | 1.16 |
| 109 | 9.72 | 0.0499 | 0.1491 | 0.3140 | 0.0008 | 1.06 |
| 110 | 9.73 | 0.0501 | 0.1465 | 0.3060 | 0.0007 | 1.08 |
| 111 | 9.77 | 0.0546 | 0.1595 | 0.3331 | 0.0009 | 0.992 |
| 112 | 9.81 | 0.0544 | 0.1578 | 0.3301 | 0.0009 | 1.00 |
| 113 | 9.87 | 0.0497 | 0.1440 | 0.2998 | 0.0009 | 1.10 |
| 114 | 9.88 | 0.0557 | 0.1609 | 0.3354 | 0.0006 | 0.985 |
| 115 | 9.91 | 0.0477 | 0.1377 | 0.2868 | 0.0008 | 1.15 |
| 116 | 9.93 | 0.0419 | 0.1247 | 0.2610 | 0.0009 | 1.27 |
| 117 | 10.02 | 0.0563 | 0.1599 | 0.3319 | 0.0008 | 0.990 |
| 118 | 10.06 | 0.0473 | 0.1341 | 0.2764 | 0.0008 | 1.18 |
| 119 | 10.08 | 0.0454 | 0.1282 | 0.2647 | 0.0010 | 1.23 |
| 120 | 10.12 | 0.0438 | 0.1263 | 0.2611 | 0.0007 | 1.25 |
| 121 | 10.15 | 0.0521 | 0.1445 | 0.2970 | 0.0010 | 1.09 |
| 122 | 10.38 | 0.0579 | 0.1512 | 0.3060 | 0.0008 | 1.05 |
| 123 | 10.42 | 0.0569 | 0.1510 | 0.3069 | 0.0007 | 1.05 |
| 124 | 10.50 | 0.0597 | 0.1530 | 0.3072 | 0.0008 | 1.04 |
| 125 | 10.65 | 0.0781 | 0.2089 | 0.4236 | 0.0006 | 0.759 |
| 126 | 10.69 | 0.0696 | 0.1879 | 0.3818 | 0.0007 | 0.844 |
| 127 | 11.05 | 0.0814 | 0.2168 | 0.4395 | 0.0006 | 0.732 |
| 128 | 11.15 | 0.0866 | 0.2251 | 0.4541 | 0.0005 | 0.705 |
| 129 | 11.27 | 0.0858 | 0.2212 | 0.4452 | 0.0007 | 0.717 |
| 130 | 11.68 | 0.0328 | 0.0832 | 0.1665 | 0.0007 | 1.90 |
| 131 | 11.79 | 0.0326 | 0.0822 | 0.1645 | 0.0002 | 1.93 |
| 132 | 12.13 | 0.0275 | 0.0684 | 0.1363 | 0.0007 | 2.30 |
| 133 | 12.29 | 0.0344 | 0.0830 | 0.1651 | 0.0005 | 1.91 |
| 134 | 12.34 | 0.0335 | 0.0832 | 0.1667 | 0.0007 | 1.90 |
| 135 | 12.56 | 0.0394 | 0.0945 | 0.1876 | 0.0011 | 1.67 |
| 136 | 12.57 | 0.0625 | 0.1552 | 0.3101 | 0.0012 | 1.02 |
| 137 | 12.79 | 0.0481 | 0.1174 | 0.2339 | 0.0008 | 1.35 |
| 138 | 12.83 | 0.0584 | 0.1402 | 0.2785 | 0.0010 | 1.13 |
| 139 | 12.87 | 0.0510 | 0.1220 | 0.2419 | 0.0011 | 1.29 |
| 140 | 13.02 | 0.0570 | 0.1309 | 0.2574 | 0.0007 | 1.21 |
| 141 | 13.06 | 0.0662 | 0.1589 | 0.3154 | 0.0010 | 0.995 |
| 142 | 13.09 | 0.0626 | 0.1509 | 0.3000 | 0.0012 | 1.05 |
| 143 | 13.24 | 0.0712 | 0.1796 | 0.3607 | 0.0001 | 0.886 |
| 144 | 13.27 | 0.0649 | 0.1642 | 0.3302 | 0.0000 | 0.969 |
| 145 | 14.71 | 0.1699 | 0.4428 | 0.9000 | 0.0000 | 0.359 |
| 146 | 14.75 | 0.1780 | 0.4533 | 0.9174 | 0.0000 | 0.351 |
| 147 | 14.97 | 0.1512 | 0.4118 | 0.8467 | 0.0002 | 0.386 |
| 148 | 15.04 | 0.1420 | 0.3850 | 0.7954 | 0.0001 | 0.413 |
| 149 | 15.38 | 0.2134 | 0.5712 | 1.1685 | 0.0010 | 0.278 |
| 150 | 15.41 | 0.1095 | 0.3210 | 0.6789 | 0.0009 | 0.494 |
| 151 | 15.48 | 0.1081 | 0.3188 | 0.6750 | 0.0008 | 0.498 |
| 152 | 15.59 | 0.2018 | 0.5272 | 1.0843 | 0.0018 | 0.301 |
| 153 | 15.75 | 0.2022 | 0.5155 | 1.0597 | 0.0020 | 0.308 |
| 154 | 15.79 | 0.1963 | 0.5046 | 1.0353 | 0.0019 | 0.314 |
| 155 | 15.88 | 0.2169 | 0.5408 | 1.1042 | 0.0016 | 0.293 |
| 156 | 17.16 | 0.2671 | 0.5687 | 1.1241 | 0.0013 | 0.279 |
| 157 | 17.24 | 0.2692 | 0.5709 | 1.1259 | 0.0013 | 0.278 |
| 158 | 17.43 | 0.2974 | 0.6073 | 1.1811 | 0.0017 | 0.261 |
| 159 | 17.54 | 0.2836 | 0.5561 | 1.0694 | 0.0015 | 0.285 |
| 160 | 18.42 | 0.2036 | 0.4264 | 0.8348 | 0.0020 | 0.371 |
| 161 | 18.81 | 0.2987 | 0.6575 | 1.2978 | 0.0014 | 0.242 |
| 162 | 18.85 | 0.1976 | 0.3893 | 0.7449 | 0.0022 | 0.407 |
| 163 | 18.93 | 0.2068 | 0.3934 | 0.7436 | 0.0029 | 0.402 |
| 164 | 18.99 | 0.2023 | 0.3764 | 0.7058 | 0.0026 | 0.420 |
| 165 | 19.17 | 0.1736 | 0.3356 | 0.6343 | 0.0043 | 0.468 |
| 166 | 19.26 | 0.1582 | 0.3030 | 0.5712 | 0.0015 | 0.523 |
| 167 | 19.45 | 0.1984 | 0.3708 | 0.6959 | 0.0055 | 0.423 |
| 168 | 19.48 | 0.1970 | 0.3721 | 0.7004 | 0.0069 | 0.420 |
| 169 | 19.63 | 0.1689 | 0.3113 | 0.5805 | 0.0000 | 0.511 |
| 170 | 24.19 | 0.3889 | 0.5895 | 1.0201 | 0.0010 | 0.270 |
| 171 | 24.74 | 0.3203 | 0.4627 | 0.7866 | 0.0019 | 0.343 |
| 172 | 24.79 | 0.3419 | 0.4923 | 0.8359 | 0.0010 | 0.323 |
| 173 | 24.98 | 0.3918 | 0.5547 | 0.9366 | 0.0025 | 0.286 |
| 174 | 25.58 | 0.3581 | 0.5039 | 0.8469 | 0.0049 | 0.313 |
| 175 | 25.61 | 0.3705 | 0.5219 | 0.8775 | 0.0076 | 0.301 |
| 176 | 25.87 | 0.3310 | 0.4651 | 0.7803 | 0.0082 | 0.336 |
| 177 | 25.92 | 0.3180 | 0.4481 | 0.7525 | 0.0094 | 0.348 |
| 178 | 25.99 | 0.2922 | 0.4129 | 0.6938 | 0.0044 | 0.381 |
| 179 | 26.50 | 0.4331 | 0.6009 | 1.0016 | 0.0023 | 0.264 |
| 180 | 26.73 | 0.3836 | 0.5305 | 0.8826 | 0.0031 | 0.298 |

Over the whole mesh at 300 K, with the branches numbered by frequency and the means weighted by heat capacity:

| Branch | Mean THz | Heat capacity (kJ/(m³ K)) | Mean speed (km/s) | Mean width (THz) | Particle conductivity (mW/(m K)) |
| --- | --- | --- | --- | --- | --- |
| 1 | 1.40 | 17.0 | 2.388 | 0.0176 | 718.6 |
| 2 | 1.59 | 17.0 | 1.766 | 0.0118 | 814.5 |
| 3 | 1.81 | 17.0 | 1.185 | 0.0156 | 207.7 |
| 4 | 1.93 | 17.2 | 0.588 | 0.0138 | 52.4 |
| 5 | 1.98 | 17.2 | 0.401 | 0.0136 | 38.5 |
| 6 | 2.04 | 17.2 | 0.191 | 0.0145 | 2.8 |
| 7 | 2.07 | 17.2 | 0.171 | 0.0141 | 2.5 |
| 8 | 2.09 | 17.2 | 0.162 | 0.0138 | 2.0 |
| 9 | 2.11 | 17.2 | 0.117 | 0.0135 | 1.1 |
| 10 | 2.15 | 17.1 | 0.127 | 0.0133 | 1.4 |
| 11 | 2.18 | 17.1 | 0.129 | 0.0132 | 1.4 |
| 12 | 2.22 | 17.1 | 0.118 | 0.0124 | 1.2 |
| 13 | 2.55 | 17.1 | 0.898 | 0.0282 | 32.5 |
| 14 | 2.66 | 17.1 | 1.050 | 0.0287 | 47.0 |
| 15 | 2.88 | 17.0 | 1.201 | 0.0322 | 59.5 |
| 16 | 3.06 | 17.0 | 0.976 | 0.0308 | 34.6 |
| 17 | 3.19 | 16.9 | 0.997 | 0.0368 | 48.3 |
| 18 | 3.36 | 16.9 | 0.968 | 0.0370 | 29.0 |
| 19 | 3.47 | 16.9 | 0.699 | 0.0387 | 14.5 |
| 20 | 3.54 | 16.9 | 0.619 | 0.0391 | 11.9 |
| 21 | 3.61 | 16.8 | 0.563 | 0.0392 | 9.7 |
| 22 | 3.68 | 16.8 | 0.595 | 0.0401 | 10.8 |
| 23 | 3.74 | 16.8 | 0.512 | 0.0407 | 7.3 |
| 24 | 3.80 | 16.8 | 0.442 | 0.0414 | 5.9 |
| 25 | 3.86 | 16.8 | 0.328 | 0.0432 | 3.0 |
| 26 | 3.91 | 16.8 | 0.374 | 0.0442 | 3.7 |
| 27 | 3.98 | 16.7 | 0.393 | 0.0469 | 3.9 |
| 28 | 4.06 | 16.7 | 0.439 | 0.0521 | 4.1 |
| 29 | 4.12 | 16.7 | 0.575 | 0.0569 | 6.6 |
| 30 | 4.18 | 16.7 | 0.580 | 0.0570 | 6.2 |
| 31 | 4.24 | 16.7 | 0.530 | 0.0545 | 5.6 |
| 32 | 4.30 | 16.6 | 0.554 | 0.0539 | 6.5 |
| 33 | 4.36 | 16.6 | 0.538 | 0.0502 | 5.9 |
| 34 | 4.41 | 16.6 | 0.456 | 0.0479 | 4.9 |
| 35 | 4.47 | 16.6 | 0.509 | 0.0482 | 6.0 |
| 36 | 4.52 | 16.6 | 0.460 | 0.0486 | 5.2 |
| 37 | 4.58 | 16.6 | 0.420 | 0.0498 | 3.9 |
| 38 | 4.63 | 16.5 | 0.430 | 0.0503 | 4.0 |
| 39 | 4.68 | 16.5 | 0.536 | 0.0507 | 6.4 |
| 40 | 4.74 | 16.5 | 0.422 | 0.0522 | 4.3 |
| 41 | 4.79 | 16.5 | 0.555 | 0.0524 | 5.9 |
| 42 | 4.85 | 16.5 | 0.558 | 0.0527 | 7.3 |
| 43 | 4.90 | 16.5 | 0.507 | 0.0544 | 5.3 |
| 44 | 4.95 | 16.4 | 0.424 | 0.0533 | 3.5 |
| 45 | 5.00 | 16.4 | 0.482 | 0.0526 | 4.4 |
| 46 | 5.04 | 16.4 | 0.513 | 0.0521 | 5.3 |
| 47 | 5.09 | 16.4 | 0.575 | 0.0549 | 7.1 |
| 48 | 5.15 | 16.4 | 0.714 | 0.0577 | 9.6 |
| 49 | 5.21 | 16.3 | 0.718 | 0.0576 | 9.3 |
| 50 | 5.30 | 16.3 | 0.913 | 0.0598 | 16.1 |
| 51 | 5.36 | 16.3 | 0.909 | 0.0595 | 15.2 |
| 52 | 5.41 | 16.3 | 0.776 | 0.0654 | 10.3 |
| 53 | 5.47 | 16.2 | 0.855 | 0.0664 | 12.6 |
| 54 | 5.53 | 16.2 | 0.863 | 0.0659 | 11.5 |
| 55 | 5.65 | 16.2 | 0.925 | 0.0695 | 12.6 |
| 56 | 5.72 | 16.2 | 0.761 | 0.0704 | 8.3 |
| 57 | 5.78 | 16.1 | 0.737 | 0.0711 | 9.4 |
| 58 | 5.83 | 16.1 | 0.705 | 0.0697 | 7.7 |
| 59 | 5.89 | 16.1 | 0.707 | 0.0700 | 7.9 |
| 60 | 5.96 | 16.1 | 0.828 | 0.0716 | 10.0 |
| 61 | 6.01 | 16.0 | 0.711 | 0.0728 | 7.8 |
| 62 | 6.06 | 16.0 | 0.721 | 0.0739 | 7.9 |
| 63 | 6.12 | 16.0 | 0.787 | 0.0776 | 9.1 |
| 64 | 6.29 | 15.9 | 0.827 | 0.0871 | 8.8 |
| 65 | 6.36 | 15.9 | 0.944 | 0.0877 | 11.2 |
| 66 | 6.47 | 15.8 | 0.819 | 0.0959 | 6.8 |
| 67 | 6.53 | 15.8 | 0.750 | 0.0954 | 6.8 |
| 68 | 6.59 | 15.8 | 0.585 | 0.0989 | 3.6 |
| 69 | 6.64 | 15.8 | 0.664 | 0.0978 | 5.2 |
| 70 | 6.71 | 15.7 | 0.716 | 0.0996 | 6.8 |
| 71 | 6.78 | 15.7 | 0.693 | 0.0997 | 5.6 |
| 72 | 6.84 | 15.7 | 0.817 | 0.1033 | 8.0 |
| 73 | 6.97 | 15.6 | 0.916 | 0.1252 | 6.7 |
| 74 | 7.09 | 15.6 | 0.958 | 0.1341 | 7.7 |
| 75 | 7.21 | 15.5 | 1.060 | 0.1248 | 9.6 |
| 76 | 7.29 | 15.5 | 1.135 | 0.1192 | 12.7 |
| 77 | 7.40 | 15.4 | 1.012 | 0.1216 | 8.8 |
| 78 | 7.50 | 15.4 | 1.053 | 0.1248 | 9.0 |
| 79 | 7.61 | 15.3 | 1.170 | 0.1269 | 11.0 |
| 80 | 7.68 | 15.3 | 1.120 | 0.1275 | 10.1 |
| 81 | 7.81 | 15.2 | 1.097 | 0.1322 | 9.8 |
| 82 | 7.93 | 15.2 | 1.279 | 0.1373 | 11.0 |
| 83 | 8.02 | 15.1 | 1.016 | 0.1390 | 7.8 |
| 84 | 8.10 | 15.1 | 1.031 | 0.1379 | 7.2 |
| 85 | 8.18 | 15.0 | 1.059 | 0.1398 | 7.9 |
| 86 | 8.25 | 15.0 | 0.954 | 0.1376 | 6.0 |
| 87 | 8.32 | 15.0 | 0.815 | 0.1460 | 4.5 |
| 88 | 8.40 | 14.9 | 0.950 | 0.1527 | 5.8 |
| 89 | 8.48 | 14.9 | 0.769 | 0.1507 | 3.5 |
| 90 | 8.55 | 14.9 | 0.948 | 0.1588 | 5.3 |
| 91 | 8.61 | 14.8 | 0.912 | 0.1637 | 4.9 |
| 92 | 8.67 | 14.8 | 0.854 | 0.1622 | 4.3 |
| 93 | 8.73 | 14.8 | 0.881 | 0.1646 | 4.3 |
| 94 | 8.79 | 14.7 | 0.867 | 0.1707 | 3.9 |
| 95 | 8.84 | 14.7 | 0.898 | 0.1706 | 4.2 |
| 96 | 8.90 | 14.7 | 0.888 | 0.1718 | 4.3 |
| 97 | 8.95 | 14.6 | 0.772 | 0.1733 | 3.2 |
| 98 | 9.00 | 14.6 | 0.761 | 0.1700 | 3.3 |
| 99 | 9.06 | 14.6 | 0.736 | 0.1733 | 3.1 |
| 100 | 9.11 | 14.5 | 0.746 | 0.1770 | 3.0 |
| 101 | 9.16 | 14.5 | 0.785 | 0.1794 | 3.6 |
| 102 | 9.21 | 14.5 | 0.674 | 0.1778 | 2.3 |
| 103 | 9.26 | 14.5 | 0.627 | 0.1836 | 2.0 |
| 104 | 9.31 | 14.4 | 0.628 | 0.1781 | 2.0 |
| 105 | 9.36 | 14.4 | 0.698 | 0.1825 | 2.4 |
| 106 | 9.42 | 14.4 | 0.630 | 0.1764 | 2.0 |
| 107 | 9.48 | 14.3 | 0.632 | 0.1760 | 2.0 |
| 108 | 9.54 | 14.3 | 0.623 | 0.1691 | 2.1 |
| 109 | 9.66 | 14.2 | 0.776 | 0.1561 | 4.9 |
| 110 | 9.74 | 14.2 | 0.754 | 0.1481 | 4.0 |
| 111 | 9.81 | 14.2 | 0.831 | 0.1447 | 5.0 |
| 112 | 9.88 | 14.1 | 0.849 | 0.1436 | 5.3 |
| 113 | 9.95 | 14.1 | 0.814 | 0.1410 | 4.7 |
| 114 | 10.04 | 14.0 | 0.902 | 0.1403 | 5.6 |
| 115 | 10.11 | 14.0 | 0.907 | 0.1358 | 5.4 |
| 116 | 10.18 | 13.9 | 0.780 | 0.1359 | 4.4 |
| 117 | 10.27 | 13.9 | 0.940 | 0.1365 | 6.3 |
| 118 | 10.35 | 13.8 | 0.923 | 0.1350 | 5.4 |
| 119 | 10.45 | 13.8 | 0.807 | 0.1348 | 4.1 |
| 120 | 10.55 | 13.7 | 0.960 | 0.1321 | 6.0 |
| 121 | 10.62 | 13.7 | 0.838 | 0.1318 | 5.0 |
| 122 | 10.71 | 13.6 | 0.735 | 0.1309 | 4.0 |
| 123 | 10.81 | 13.6 | 0.717 | 0.1312 | 3.5 |
| 124 | 10.88 | 13.5 | 0.822 | 0.1303 | 4.7 |
| 125 | 11.00 | 13.5 | 0.708 | 0.1320 | 3.3 |
| 126 | 11.12 | 13.4 | 0.607 | 0.1323 | 2.6 |
| 127 | 11.24 | 13.3 | 0.669 | 0.1284 | 3.7 |
| 128 | 11.35 | 13.3 | 0.684 | 0.1165 | 3.9 |
| 129 | 11.52 | 13.1 | 0.562 | 0.1072 | 2.3 |
| 130 | 11.66 | 13.1 | 0.603 | 0.0945 | 3.1 |
| 131 | 11.89 | 12.9 | 0.864 | 0.0826 | 6.7 |
| 132 | 12.02 | 12.8 | 1.030 | 0.0887 | 14.2 |
| 133 | 12.25 | 12.7 | 0.518 | 0.1222 | 2.9 |
| 134 | 12.35 | 12.6 | 0.354 | 0.1108 | 0.9 |
| 135 | 12.43 | 12.6 | 0.431 | 0.1230 | 1.1 |
| 136 | 12.49 | 12.5 | 0.449 | 0.1162 | 1.3 |
| 137 | 12.59 | 12.5 | 0.434 | 0.1208 | 1.2 |
| 138 | 12.65 | 12.4 | 0.426 | 0.1256 | 1.1 |
| 139 | 12.74 | 12.4 | 0.508 | 0.1275 | 1.5 |
| 140 | 12.80 | 12.3 | 0.564 | 0.1371 | 1.8 |
| 141 | 12.89 | 12.3 | 0.590 | 0.1361 | 2.0 |
| 142 | 12.97 | 12.2 | 0.528 | 0.1403 | 1.5 |
| 143 | 13.07 | 12.2 | 0.489 | 0.1482 | 1.3 |
| 144 | 13.16 | 12.1 | 0.493 | 0.1564 | 1.3 |
| 145 | 15.40 | 10.7 | 2.016 | 0.4192 | 6.5 |
| 146 | 15.56 | 10.6 | 2.091 | 0.4201 | 7.0 |
| 147 | 15.73 | 10.5 | 2.026 | 0.4324 | 6.8 |
| 148 | 15.87 | 10.4 | 2.110 | 0.4457 | 6.6 |
| 149 | 16.06 | 10.3 | 2.380 | 0.4720 | 8.0 |
| 150 | 16.18 | 10.2 | 2.713 | 0.4648 | 10.0 |
| 151 | 16.32 | 10.1 | 2.653 | 0.4888 | 9.2 |
| 152 | 16.56 | 9.9 | 2.838 | 0.5545 | 9.0 |
| 153 | 16.81 | 9.8 | 3.009 | 0.6027 | 8.9 |
| 154 | 17.01 | 9.7 | 2.772 | 0.6250 | 8.2 |
| 155 | 17.33 | 9.5 | 2.365 | 0.6529 | 7.4 |
| 156 | 17.58 | 9.3 | 2.177 | 0.6622 | 4.1 |
| 157 | 17.77 | 9.2 | 2.185 | 0.6418 | 4.4 |
| 158 | 17.97 | 9.1 | 2.136 | 0.5808 | 5.8 |
| 159 | 18.17 | 8.9 | 1.883 | 0.5283 | 3.7 |
| 160 | 18.40 | 8.8 | 1.630 | 0.4760 | 3.3 |
| 161 | 18.59 | 8.7 | 1.581 | 0.4463 | 3.0 |
| 162 | 18.73 | 8.6 | 1.251 | 0.4321 | 2.1 |
| 163 | 18.91 | 8.5 | 0.940 | 0.4015 | 1.2 |
| 164 | 19.03 | 8.4 | 0.736 | 0.3972 | 0.7 |
| 165 | 19.14 | 8.4 | 0.551 | 0.3744 | 0.4 |
| 166 | 19.30 | 8.3 | 0.660 | 0.3884 | 0.6 |
| 167 | 19.41 | 8.2 | 0.504 | 0.3961 | 0.3 |
| 168 | 19.49 | 8.2 | 0.525 | 0.3931 | 0.3 |
| 169 | 23.88 | 5.8 | 4.738 | 0.7989 | 31.0 |
| 170 | 24.65 | 5.4 | 2.236 | 0.7564 | 2.4 |
| 171 | 24.96 | 5.3 | 1.423 | 0.6545 | 1.0 |
| 172 | 25.15 | 5.2 | 1.333 | 0.6235 | 1.0 |
| 173 | 25.30 | 5.1 | 1.434 | 0.6221 | 1.3 |
| 174 | 25.44 | 5.1 | 1.109 | 0.6172 | 0.7 |
| 175 | 25.60 | 5.0 | 1.474 | 0.6062 | 1.3 |
| 176 | 25.79 | 4.9 | 1.054 | 0.5632 | 0.6 |
| 177 | 25.91 | 4.9 | 0.912 | 0.5613 | 0.4 |
| 178 | 26.06 | 4.8 | 1.044 | 0.5645 | 0.6 |
| 179 | 26.25 | 4.7 | 0.962 | 0.5670 | 0.5 |
| 180 | 26.57 | 4.6 | 0.858 | 0.5588 | 0.4 |

The heat capacity comes to 2.49 MJ/(m³ K), and the last column to 3.00 W/(m K). The mean mode moves at 0.85 km/s and has a width of 0.14 THz, against a mean spacing between branches of 26.82/180 = 0.15 THz. Weighted by the particle conductivity, the median speed is 2.77 km/s, the median lifetime 13 ps and the median mean free path 29 nm.

#### The conductivity

Conductivities are in W/(m K). x, y and z are the Cartesian axes in which the conventional cell's unit vectors are a = (1.000, −0.002, 0.002), b = (−0.006, −1.000, −0.002), c = (−0.002, −0.002, −1.000).

| T (K) | xx | yy | zz | yz | xz | xy | Mean as particles | Mean between branches | Mean in total | Width ÷ frequency, capped at 100%, mean by heat capacity |
| --- | --- | --- | --- | --- | --- | --- | --- | --- | --- | --- |
| 50 | 44.696 | 52.251 | 35.992 | −9.619 | −11.578 | −3.279 | 44.283 | 0.030 | 44.313 | 0.1% |
| 100 | 11.742 | 13.091 | 9.315 | −1.957 | −2.299 | −0.728 | 11.136 | 0.247 | 11.383 | 0.3% |
| 150 | 7.211 | 7.740 | 5.653 | −1.020 | −1.187 | −0.371 | 6.382 | 0.486 | 6.868 | 0.6% |
| 200 | 5.537 | 5.814 | 4.347 | −0.682 | −0.792 | −0.235 | 4.578 | 0.655 | 5.233 | 0.9% |
| 300 | 4.068 | 4.182 | 3.253 | −0.404 | −0.469 | −0.124 | 2.999 | 0.836 | 3.834 | 1.4% |
| 400 | 3.346 | 3.413 | 2.735 | −0.288 | −0.334 | −0.083 | 2.253 | 0.912 | 3.165 | 2.0% |
| 500 | 2.900 | 2.948 | 2.418 | −0.226 | −0.262 | −0.065 | 1.809 | 0.947 | 2.755 | 2.6% |
| 600 | 2.592 | 2.633 | 2.199 | −0.189 | −0.219 | −0.056 | 1.512 | 0.963 | 2.475 | 3.1% |
| 750 | 2.278 | 2.314 | 1.974 | −0.155 | −0.179 | −0.051 | 1.213 | 0.975 | 2.188 | 4.0% |
| 900 | 2.065 | 2.098 | 1.820 | −0.135 | −0.154 | −0.049 | 1.013 | 0.981 | 1.994 | 4.8% |

At 300 K the principal values are 2.90, 4.25 and 4.36, and the terms between branches give 22% of the mean. From 300 to 600 K the mean goes as T to the power −0.63, where particles with a classical heat capacity would give −1. The value at 50 K hangs on few modes, and is the least sure.

With the heat capacity C, the mean conductivity gives the diffusivity κ/C, which sets how fast a change of temperature spreads, and the effusivity √(κC), which sets how much heat a surface takes up.

| T (K) | κ (W/(m K)) | C (MJ/(m³ K)) | Diffusivity (mm²/s) | Effusivity (W √s/(m² K)) |
| --- | --- | --- | --- | --- |
| 100 | 11.4 | 1.14 | 9.98 | 3600 |
| 300 | 3.83 | 2.49 | 1.54 | 3090 |
| 600 | 2.47 | 2.92 | 0.849 | 2690 |

#### Which phonons carry it

| Frequency (THz) | Particle conductivity at 300 K (mW/(m K)) |
| --- | --- |
| 0.00 to 1.34 | 1240.6 |
| 1.34 to 2.68 | 654.8 |
| 2.68 to 4.02 | 270.1 |
| 4.02 to 5.36 | 144.0 |
| 5.36 to 6.70 | 178.2 |
| 6.70 to 8.04 | 118.2 |
| 8.04 to 9.38 | 91.7 |
| 9.38 to 10.72 | 74.0 |
| 10.72 to 12.06 | 39.8 |
| 12.06 to 13.40 | 28.5 |
| 13.40 to 14.74 | 0.0 |
| 14.74 to 16.08 | 28.7 |
| 16.08 to 17.42 | 57.5 |
| 17.42 to 18.76 | 27.4 |
| 18.76 to 20.10 | 4.1 |
| 20.10 to 21.44 | 0.0 |
| 21.44 to 22.78 | 20.7 |
| 22.78 to 24.12 | 7.7 |
| 24.12 to 25.46 | 8.7 |
| 25.46 to 26.81 | 3.9 |

| Mean free path up to (nm) | Share of the particle conductivity |
| --- | --- |
| 0.48 | 0.8% |
| 0.96 | 5.0% |
| 1.9 | 16.1% |
| 3.9 | 27.7% |
| 7.7 | 34.2% |
| 15 | 41.8% |
| 31 | 50.5% |
| 62 | 59.2% |
| 124 | 68.4% |
| 247 | 93.2% |

Walls a distance L apart add a rate of about v/L to each mode. This is the mean conductivity with them, taking the terms between branches as unchanged, beside that of an isotopically pure crystal.

| T (K) | Large crystal | L = 10 nm | L = 30 nm | L = 100 nm | L = 1,000 nm | No isotopes |
| --- | --- | --- | --- | --- | --- | --- |
| 100 | 11.4 | 1.56 | 2.62 | 4.22 | 8.30 | 11.5 |
| 300 | 3.83 | 1.97 | 2.39 | 2.87 | 3.62 | 3.85 |
| 600 | 2.47 | 1.72 | 1.93 | 2.16 | 2.42 | 2.48 |

#### Convergence

At 300 K, as means over directions in W/(m K):

| Run | Wave vectors | Range of the constants (Å) | As particles | Between branches | Total |
| --- | --- | --- | --- | --- | --- |
| Main | 75 | 5.26 | 2.999 | 0.836 | 3.834 |
| Coarser mesh | 32 | 5.26 | 2.176 | 0.967 | 3.143 |
| Coarser mesh and shorter range | 32 | 4.32 | 1.991 | 0.968 | 2.959 |

The bar below also uses the test against r²SCAN+rVV10 that was made for the thermal expansion, in which the potential's harmonic forces were 1.00 times DFT's, and its anharmonic ones 1.01 times.

The runs' differences give an error bar on the mean at 300 K. Where the finer mesh gives more, what a mesh misses is taken to go as its spacing. The particle part goes as the harmonic constants to the power 3.5, over the square of the cubic ones, and the coherence roughly as the root of the harmonic ones. Scaling each set to match DFT's forces gives the last two rows.

| Source | Arithmetic | Change (W/(m K)) |
| --- | --- | --- |
| Mesh, carried on to an endless one | (3.834 − 3.143)/(∛(75/32) − 1) | 2.105 |
| Range of the constants | 2.959 − 3.143 | −0.184 |
| The potential against DFT, in the particle part | 2.999 × (1.01²/1.00^3.5 − 1) | 0.060 |
| The potential against DFT, in the coherence | 0.836 × (1/√1.00 − 1) | 0.000 |

The root of the sum of their squares is 2.114 W/(m K).

A finite mesh misses the longest sound waves, and relaxation times treat collisions that keep the crystal momentum as if they resisted the flow. Both tend to make the value too low, and leaving out four-phonon scattering and defects makes it too high.

### Ordering F2-36

The structure (60 atoms in the primitive cell) is at rest in the potential, and its harmonic constants come from a supercell of 3240 atoms.

#### How anharmonic it is

Six supercells were drawn at each temperature from the harmonic phonons' own distribution of displacements, with zero-point motion and without modes under 0.3 THz. The measure is the rms of the force that the harmonic constants miss, over the rms of the whole force. The test's supercell is smaller than the phonons', and has harmonic constants of its own. Perturbation theory is taken here to be rough where that passes 0.4.

| T (K) | All atoms | O | Tl | Rb | K | Nb |
| --- | --- | --- | --- | --- | --- | --- |
| 100 | 0.198 | 0.175 | 0.120 | 0.121 | 0.146 | 0.234 |
| 300 | 0.217 | 0.198 | 0.162 | 0.151 | 0.166 | 0.246 |
| 600 | 0.283 | 0.265 | 0.233 | 0.237 | 0.265 | 0.309 |

#### Third-order force constants

Each atom of the primitive cell was moved by ±0.03 Å along each axis, together with each atom within 5.25 Å of it, in a supercell of 240 atoms. That took 110,160 supercells. From the force F on a third atom, Φ = −[F(+,+) − F(+,−) − F(−,+) + F(−,−)]/(4h²), where h is the step. The constants were kept for the 74,580 ordered sets of three atoms, the first in the primitive cell, that all lie within that range of one another. They should not depend on the order of the three, and averaging over the orders changed them by 0.47%. They should also sum to zero over any one atom, since moving the whole crystal costs nothing. The cut-off breaks that rule slightly, and restoring it changed them by 2.21%.

#### Widths

A mode decays into two others, or merges with one, at a rate given by the golden rule, and its width is that rate over 2π. The sum runs over a mesh of 75 wave vectors, of which 38 are distinct, with tetrahedra for the conservation of energy. Natural isotopes add a width that doesn't depend on temperature. Widths here are full widths in THz, and a lifetime is τ = 1/(2π × width). These are the optical modes at Γ. The rule fails for a mode that is wider than its frequency, and overstates the isotopes' width in a flat branch. No separate long-range electric term is added to the phonons, so the splitting of longitudinal from transverse optical modes is missing at Γ and rough near it.

| Mode | THz | Width at 100 K | 300 K | 600 K | From isotopes | Lifetime at 300 K (ps) |
| --- | --- | --- | --- | --- | --- | --- |
| 4 | 1.98 | 0.0024 | 0.0109 | 0.0231 | 0.0002 | 14.4 |
| 5 | 2.03 | 0.0023 | 0.0105 | 0.0224 | 0.0005 | 14.5 |
| 6 | 2.06 | 0.0027 | 0.0116 | 0.0246 | 0.0005 | 13.1 |
| 7 | 2.08 | 0.0030 | 0.0126 | 0.0265 | 0.0007 | 11.9 |
| 8 | 2.10 | 0.0025 | 0.0111 | 0.0236 | 0.0009 | 13.2 |
| 9 | 2.18 | 0.0031 | 0.0138 | 0.0293 | 0.0004 | 11.2 |
| 10 | 2.18 | 0.0030 | 0.0135 | 0.0288 | 0.0013 | 10.7 |
| 11 | 2.20 | 0.0027 | 0.0120 | 0.0254 | 0.0002 | 13.1 |
| 12 | 2.25 | 0.0028 | 0.0121 | 0.0257 | 0.0001 | 13.0 |
| 13 | 2.60 | 0.0033 | 0.0140 | 0.0293 | 0.0001 | 11.3 |
| 14 | 2.60 | 0.0032 | 0.0136 | 0.0285 | 0.0002 | 11.5 |
| 15 | 2.65 | 0.0034 | 0.0145 | 0.0304 | 0.0000 | 11.0 |
| 16 | 3.17 | 0.0040 | 0.0209 | 0.0451 | 0.0002 | 7.54 |
| 17 | 3.22 | 0.0036 | 0.0182 | 0.0392 | 0.0003 | 8.60 |
| 18 | 3.24 | 0.0034 | 0.0168 | 0.0359 | 0.0001 | 9.42 |
| 19 | 3.27 | 0.0040 | 0.0201 | 0.0433 | 0.0001 | 7.90 |
| 20 | 3.64 | 0.0070 | 0.0362 | 0.0775 | 0.0014 | 4.24 |
| 21 | 3.78 | 0.0075 | 0.0381 | 0.0816 | 0.0011 | 4.06 |
| 22 | 3.79 | 0.0074 | 0.0375 | 0.0804 | 0.0013 | 4.10 |
| 23 | 3.81 | 0.0079 | 0.0399 | 0.0852 | 0.0010 | 3.89 |
| 24 | 3.88 | 0.0090 | 0.0368 | 0.0768 | 0.0004 | 4.29 |
| 25 | 3.90 | 0.0092 | 0.0378 | 0.0792 | 0.0004 | 4.17 |
| 26 | 3.91 | 0.0107 | 0.0428 | 0.0895 | 0.0001 | 3.70 |
| 27 | 3.92 | 0.0102 | 0.0413 | 0.0864 | 0.0001 | 3.84 |
| 28 | 3.98 | 0.0097 | 0.0421 | 0.0887 | 0.0010 | 3.70 |
| 29 | 3.99 | 0.0099 | 0.0443 | 0.0937 | 0.0010 | 3.51 |
| 30 | 4.04 | 0.0059 | 0.0291 | 0.0620 | 0.0014 | 5.22 |
| 31 | 4.22 | 0.0073 | 0.0354 | 0.0753 | 0.0008 | 4.39 |
| 32 | 4.27 | 0.0086 | 0.0403 | 0.0856 | 0.0011 | 3.84 |
| 33 | 4.30 | 0.0069 | 0.0337 | 0.0717 | 0.0013 | 4.55 |
| 34 | 4.36 | 0.0061 | 0.0314 | 0.0672 | 0.0008 | 4.94 |
| 35 | 4.39 | 0.0059 | 0.0303 | 0.0650 | 0.0007 | 5.13 |
| 36 | 4.46 | 0.0065 | 0.0348 | 0.0752 | 0.0001 | 4.56 |
| 37 | 4.47 | 0.0056 | 0.0305 | 0.0659 | 0.0002 | 5.18 |
| 38 | 4.54 | 0.0073 | 0.0374 | 0.0803 | 0.0005 | 4.20 |
| 39 | 4.57 | 0.0066 | 0.0353 | 0.0762 | 0.0002 | 4.48 |
| 40 | 4.62 | 0.0081 | 0.0400 | 0.0853 | 0.0008 | 3.90 |
| 41 | 4.70 | 0.0081 | 0.0401 | 0.0864 | 0.0004 | 3.93 |
| 42 | 4.76 | 0.0105 | 0.0477 | 0.1009 | 0.0018 | 3.22 |
| 43 | 4.78 | 0.0088 | 0.0421 | 0.0894 | 0.0028 | 3.55 |
| 44 | 4.88 | 0.0082 | 0.0396 | 0.0842 | 0.0104 | 3.19 |
| 45 | 4.89 | 0.0086 | 0.0428 | 0.0915 | 0.0030 | 3.47 |
| 46 | 4.91 | 0.0080 | 0.0386 | 0.0821 | 0.0062 | 3.55 |
| 47 | 4.99 | 0.0077 | 0.0375 | 0.0798 | 0.0068 | 3.59 |
| 48 | 5.04 | 0.0075 | 0.0366 | 0.0780 | 0.0036 | 3.96 |
| 49 | 5.06 | 0.0077 | 0.0374 | 0.0797 | 0.0032 | 3.92 |
| 50 | 5.22 | 0.0068 | 0.0328 | 0.0696 | 0.0037 | 4.36 |
| 51 | 5.29 | 0.0081 | 0.0383 | 0.0812 | 0.0030 | 3.86 |
| 52 | 5.31 | 0.0073 | 0.0351 | 0.0747 | 0.0024 | 4.25 |
| 53 | 5.34 | 0.0114 | 0.0548 | 0.1169 | 0.0006 | 2.88 |
| 54 | 5.51 | 0.0150 | 0.0661 | 0.1399 | 0.0004 | 2.39 |
| 55 | 5.59 | 0.0150 | 0.0693 | 0.1477 | 0.0003 | 2.29 |
| 56 | 5.67 | 0.0139 | 0.0655 | 0.1400 | 0.0002 | 2.42 |
| 57 | 5.77 | 0.0155 | 0.0706 | 0.1510 | 0.0003 | 2.24 |
| 58 | 5.83 | 0.0198 | 0.0826 | 0.1744 | 0.0002 | 1.92 |
| 59 | 5.92 | 0.0143 | 0.0654 | 0.1397 | 0.0004 | 2.42 |
| 60 | 6.00 | 0.0174 | 0.0747 | 0.1586 | 0.0004 | 2.12 |
| 61 | 6.05 | 0.0214 | 0.0891 | 0.1885 | 0.0003 | 1.78 |
| 62 | 6.09 | 0.0198 | 0.0803 | 0.1690 | 0.0003 | 1.97 |
| 63 | 6.12 | 0.0188 | 0.0788 | 0.1664 | 0.0003 | 2.01 |
| 64 | 6.24 | 0.0234 | 0.0897 | 0.1903 | 0.0001 | 1.77 |
| 65 | 6.29 | 0.0209 | 0.0837 | 0.1797 | 0.0002 | 1.90 |
| 66 | 6.57 | 0.0281 | 0.1079 | 0.2289 | 0.0004 | 1.47 |
| 67 | 6.60 | 0.0277 | 0.1060 | 0.2248 | 0.0004 | 1.50 |
| 68 | 6.65 | 0.0273 | 0.1060 | 0.2261 | 0.0003 | 1.50 |
| 69 | 6.68 | 0.0284 | 0.1094 | 0.2330 | 0.0003 | 1.45 |
| 70 | 6.82 | 0.0298 | 0.1097 | 0.2350 | 0.0001 | 1.45 |
| 71 | 6.83 | 0.0295 | 0.1089 | 0.2327 | 0.0001 | 1.46 |
| 72 | 6.90 | 0.0395 | 0.1404 | 0.2950 | 0.0000 | 1.13 |
| 73 | 6.91 | 0.0382 | 0.1365 | 0.2873 | 0.0000 | 1.17 |
| 74 | 7.08 | 0.0524 | 0.1780 | 0.3712 | 0.0001 | 0.894 |
| 75 | 7.53 | 0.0465 | 0.1589 | 0.3377 | 0.0001 | 1.00 |
| 76 | 7.56 | 0.0416 | 0.1372 | 0.2898 | 0.0002 | 1.16 |
| 77 | 7.58 | 0.0530 | 0.1809 | 0.3835 | 0.0002 | 0.879 |
| 78 | 7.59 | 0.0447 | 0.1528 | 0.3238 | 0.0002 | 1.04 |
| 79 | 7.64 | 0.0489 | 0.1645 | 0.3467 | 0.0002 | 0.966 |
| 80 | 7.65 | 0.0475 | 0.1568 | 0.3316 | 0.0002 | 1.01 |
| 81 | 7.68 | 0.0442 | 0.1464 | 0.3098 | 0.0002 | 1.09 |
| 82 | 7.96 | 0.0483 | 0.2550 | 0.6174 | 0.0002 | 0.624 |
| 83 | 8.00 | 0.0460 | 0.2540 | 0.6244 | 0.0002 | 0.626 |
| 84 | 8.17 | 0.0369 | 0.1940 | 0.4642 | 0.0006 | 0.818 |
| 85 | 8.22 | 0.0440 | 0.2167 | 0.5145 | 0.0006 | 0.732 |
| 86 | 8.27 | 0.0338 | 0.1475 | 0.3388 | 0.0008 | 1.07 |
| 87 | 8.32 | 0.0343 | 0.1460 | 0.3346 | 0.0009 | 1.08 |
| 88 | 8.37 | 0.0457 | 0.2064 | 0.4831 | 0.0007 | 0.769 |
| 89 | 8.73 | 0.0380 | 0.1383 | 0.3037 | 0.0006 | 1.15 |
| 90 | 8.78 | 0.0394 | 0.1417 | 0.3096 | 0.0008 | 1.12 |
| 91 | 8.89 | 0.0425 | 0.1480 | 0.3222 | 0.0008 | 1.07 |
| 92 | 8.93 | 0.0410 | 0.1412 | 0.3061 | 0.0008 | 1.12 |
| 93 | 8.96 | 0.0436 | 0.1580 | 0.3421 | 0.0007 | 1.00 |
| 94 | 9.02 | 0.0422 | 0.1569 | 0.3415 | 0.0006 | 1.01 |
| 95 | 9.03 | 0.0525 | 0.1791 | 0.3849 | 0.0005 | 0.886 |
| 96 | 9.11 | 0.0529 | 0.1736 | 0.3705 | 0.0006 | 0.914 |
| 97 | 9.14 | 0.0507 | 0.1641 | 0.3479 | 0.0006 | 0.966 |
| 98 | 9.17 | 0.0429 | 0.1407 | 0.3000 | 0.0007 | 1.12 |
| 99 | 9.19 | 0.0476 | 0.1545 | 0.3286 | 0.0007 | 1.03 |
| 100 | 9.23 | 0.0437 | 0.1391 | 0.2924 | 0.0008 | 1.14 |
| 101 | 9.24 | 0.0419 | 0.1357 | 0.2863 | 0.0008 | 1.17 |
| 102 | 9.31 | 0.0698 | 0.2110 | 0.4445 | 0.0005 | 0.752 |
| 103 | 9.33 | 0.0570 | 0.1754 | 0.3693 | 0.0007 | 0.904 |
| 104 | 9.37 | 0.0674 | 0.2060 | 0.4349 | 0.0005 | 0.771 |
| 105 | 9.39 | 0.0612 | 0.1838 | 0.3844 | 0.0007 | 0.862 |
| 106 | 9.45 | 0.0628 | 0.1897 | 0.3987 | 0.0006 | 0.836 |
| 107 | 9.60 | 0.0505 | 0.1481 | 0.3089 | 0.0008 | 1.07 |
| 108 | 9.63 | 0.0471 | 0.1393 | 0.2917 | 0.0008 | 1.14 |
| 109 | 9.67 | 0.0569 | 0.1648 | 0.3435 | 0.0009 | 0.961 |
| 110 | 9.72 | 0.0470 | 0.1392 | 0.2915 | 0.0010 | 1.14 |
| 111 | 9.75 | 0.0497 | 0.1393 | 0.2865 | 0.0006 | 1.14 |
| 112 | 9.78 | 0.0523 | 0.1541 | 0.3231 | 0.0013 | 1.02 |
| 113 | 9.80 | 0.0569 | 0.1676 | 0.3517 | 0.0006 | 0.946 |
| 114 | 9.85 | 0.0563 | 0.1580 | 0.3268 | 0.0007 | 1.00 |
| 115 | 9.88 | 0.0466 | 0.1323 | 0.2739 | 0.0007 | 1.20 |
| 116 | 9.93 | 0.0601 | 0.1728 | 0.3599 | 0.0007 | 0.917 |
| 117 | 10.00 | 0.0408 | 0.1185 | 0.2459 | 0.0009 | 1.33 |
| 118 | 10.02 | 0.0586 | 0.1623 | 0.3345 | 0.0008 | 0.976 |
| 119 | 10.04 | 0.0444 | 0.1257 | 0.2598 | 0.0008 | 1.26 |
| 120 | 10.24 | 0.0552 | 0.1474 | 0.3004 | 0.0008 | 1.07 |
| 121 | 10.29 | 0.0539 | 0.1450 | 0.2958 | 0.0008 | 1.09 |
| 122 | 10.35 | 0.0547 | 0.1440 | 0.2925 | 0.0007 | 1.10 |
| 123 | 10.38 | 0.0522 | 0.1387 | 0.2829 | 0.0008 | 1.14 |
| 124 | 10.48 | 0.0559 | 0.1437 | 0.2894 | 0.0008 | 1.10 |
| 125 | 10.75 | 0.0718 | 0.1952 | 0.3984 | 0.0007 | 0.812 |
| 126 | 10.79 | 0.0748 | 0.1988 | 0.4027 | 0.0008 | 0.797 |
| 127 | 11.01 | 0.0856 | 0.2237 | 0.4507 | 0.0007 | 0.709 |
| 128 | 11.19 | 0.0860 | 0.2264 | 0.4578 | 0.0007 | 0.701 |
| 129 | 11.25 | 0.0818 | 0.2134 | 0.4306 | 0.0007 | 0.743 |
| 130 | 11.74 | 0.0290 | 0.0762 | 0.1533 | 0.0004 | 2.08 |
| 131 | 11.92 | 0.0352 | 0.0902 | 0.1808 | 0.0004 | 1.76 |
| 132 | 12.02 | 0.0279 | 0.0708 | 0.1419 | 0.0008 | 2.22 |
| 133 | 12.16 | 0.0314 | 0.0773 | 0.1540 | 0.0000 | 2.06 |
| 134 | 12.29 | 0.0301 | 0.0770 | 0.1553 | 0.0008 | 2.05 |
| 135 | 12.52 | 0.0318 | 0.0765 | 0.1528 | 0.0017 | 2.04 |
| 136 | 12.76 | 0.0637 | 0.1532 | 0.3038 | 0.0010 | 1.03 |
| 137 | 12.78 | 0.0692 | 0.1701 | 0.3399 | 0.0007 | 0.932 |
| 138 | 12.84 | 0.0511 | 0.1257 | 0.2517 | 0.0007 | 1.26 |
| 139 | 12.90 | 0.0519 | 0.1226 | 0.2427 | 0.0011 | 1.29 |
| 140 | 12.96 | 0.0567 | 0.1332 | 0.2634 | 0.0012 | 1.18 |
| 141 | 13.02 | 0.0565 | 0.1325 | 0.2615 | 0.0016 | 1.19 |
| 142 | 13.12 | 0.0652 | 0.1572 | 0.3127 | 0.0019 | 1.00 |
| 143 | 13.19 | 0.0710 | 0.1806 | 0.3637 | 0.0003 | 0.880 |
| 144 | 13.24 | 0.0648 | 0.1630 | 0.3279 | 0.0001 | 0.976 |
| 145 | 14.74 | 0.1710 | 0.4333 | 0.8769 | 0.0000 | 0.367 |
| 146 | 14.79 | 0.1714 | 0.4482 | 0.9125 | 0.0000 | 0.355 |
| 147 | 14.95 | 0.1482 | 0.3899 | 0.7975 | 0.0001 | 0.408 |
| 148 | 14.99 | 0.1436 | 0.3874 | 0.7964 | 0.0001 | 0.411 |
| 149 | 15.43 | 0.1065 | 0.3109 | 0.6578 | 0.0009 | 0.511 |
| 150 | 15.43 | 0.1052 | 0.3107 | 0.6589 | 0.0009 | 0.511 |
| 151 | 15.48 | 0.2141 | 0.5479 | 1.1177 | 0.0012 | 0.290 |
| 152 | 15.53 | 0.2010 | 0.5172 | 1.0581 | 0.0016 | 0.307 |
| 153 | 15.66 | 0.2068 | 0.5184 | 1.0582 | 0.0018 | 0.306 |
| 154 | 15.72 | 0.2049 | 0.5240 | 1.0801 | 0.0020 | 0.303 |
| 155 | 15.85 | 0.2044 | 0.5016 | 1.0250 | 0.0019 | 0.316 |
| 156 | 17.22 | 0.2644 | 0.5645 | 1.1164 | 0.0012 | 0.281 |
| 157 | 17.25 | 0.2667 | 0.5622 | 1.1083 | 0.0011 | 0.283 |
| 158 | 17.38 | 0.2764 | 0.5668 | 1.1058 | 0.0015 | 0.280 |
| 159 | 17.46 | 0.2883 | 0.5691 | 1.0953 | 0.0018 | 0.279 |
| 160 | 18.49 | 0.1868 | 0.3700 | 0.7092 | 0.0021 | 0.428 |
| 161 | 18.76 | 0.2809 | 0.6196 | 1.2250 | 0.0026 | 0.256 |
| 162 | 18.84 | 0.1902 | 0.3720 | 0.7095 | 0.0019 | 0.426 |
| 163 | 18.96 | 0.1978 | 0.3891 | 0.7438 | 0.0032 | 0.406 |
| 164 | 19.09 | 0.1956 | 0.3688 | 0.6934 | 0.0029 | 0.428 |
| 165 | 19.13 | 0.1628 | 0.3121 | 0.5880 | 0.0031 | 0.505 |
| 166 | 19.18 | 0.1524 | 0.2896 | 0.5458 | 0.0035 | 0.543 |
| 167 | 19.37 | 0.1998 | 0.3681 | 0.6877 | 0.0057 | 0.426 |
| 168 | 19.46 | 0.1827 | 0.3471 | 0.6532 | 0.0027 | 0.455 |
| 169 | 19.50 | 0.1743 | 0.3237 | 0.6055 | 0.0034 | 0.487 |
| 170 | 24.25 | 0.3610 | 0.5410 | 0.9324 | 0.0007 | 0.294 |
| 171 | 24.75 | 0.3338 | 0.4818 | 0.8187 | 0.0017 | 0.329 |
| 172 | 24.76 | 0.3417 | 0.4926 | 0.8367 | 0.0018 | 0.322 |
| 173 | 24.96 | 0.3947 | 0.5591 | 0.9443 | 0.0037 | 0.283 |
| 174 | 25.58 | 0.3247 | 0.4573 | 0.7688 | 0.0060 | 0.344 |
| 175 | 25.60 | 0.3508 | 0.4955 | 0.8337 | 0.0064 | 0.317 |
| 176 | 25.85 | 0.3394 | 0.4759 | 0.7980 | 0.0081 | 0.329 |
| 177 | 25.87 | 0.3393 | 0.4763 | 0.7990 | 0.0073 | 0.329 |
| 178 | 25.96 | 0.3088 | 0.4309 | 0.7213 | 0.0044 | 0.366 |
| 179 | 26.48 | 0.4203 | 0.5818 | 0.9691 | 0.0019 | 0.273 |
| 180 | 26.70 | 0.3823 | 0.5275 | 0.8770 | 0.0040 | 0.299 |

Over the whole mesh at 300 K, with the branches numbered by frequency and the means weighted by heat capacity:

| Branch | Mean THz | Heat capacity (kJ/(m³ K)) | Mean speed (km/s) | Mean width (THz) | Particle conductivity (mW/(m K)) |
| --- | --- | --- | --- | --- | --- |
| 1 | 1.43 | 17.0 | 2.336 | 0.0178 | 672.9 |
| 2 | 1.61 | 17.0 | 1.858 | 0.0121 | 765.4 |
| 3 | 1.83 | 17.0 | 1.345 | 0.0150 | 265.6 |
| 4 | 1.93 | 17.2 | 0.617 | 0.0136 | 53.2 |
| 5 | 1.98 | 17.2 | 0.513 | 0.0128 | 68.7 |
| 6 | 2.03 | 17.2 | 0.211 | 0.0132 | 4.4 |
| 7 | 2.06 | 17.2 | 0.168 | 0.0134 | 2.5 |
| 8 | 2.08 | 17.2 | 0.137 | 0.0136 | 1.4 |
| 9 | 2.11 | 17.2 | 0.134 | 0.0135 | 1.7 |
| 10 | 2.14 | 17.1 | 0.130 | 0.0135 | 1.7 |
| 11 | 2.17 | 17.1 | 0.124 | 0.0133 | 1.3 |
| 12 | 2.20 | 17.1 | 0.148 | 0.0136 | 2.1 |
| 13 | 2.66 | 17.1 | 0.678 | 0.0274 | 21.3 |
| 14 | 2.77 | 17.0 | 0.819 | 0.0289 | 29.6 |
| 15 | 2.96 | 17.0 | 1.033 | 0.0314 | 42.6 |
| 16 | 3.06 | 17.0 | 1.026 | 0.0306 | 39.8 |
| 17 | 3.17 | 16.9 | 1.051 | 0.0334 | 64.0 |
| 18 | 3.32 | 16.9 | 0.902 | 0.0357 | 26.9 |
| 19 | 3.41 | 16.9 | 0.899 | 0.0364 | 26.9 |
| 20 | 3.49 | 16.9 | 0.747 | 0.0353 | 17.8 |
| 21 | 3.59 | 16.8 | 0.673 | 0.0410 | 14.6 |
| 22 | 3.67 | 16.8 | 0.578 | 0.0402 | 11.3 |
| 23 | 3.74 | 16.8 | 0.547 | 0.0420 | 10.0 |
| 24 | 3.81 | 16.8 | 0.465 | 0.0423 | 6.6 |
| 25 | 3.88 | 16.8 | 0.310 | 0.0445 | 2.6 |
| 26 | 3.94 | 16.8 | 0.340 | 0.0450 | 3.2 |
| 27 | 4.00 | 16.7 | 0.346 | 0.0484 | 3.3 |
| 28 | 4.05 | 16.7 | 0.357 | 0.0502 | 3.5 |
| 29 | 4.11 | 16.7 | 0.371 | 0.0549 | 2.8 |
| 30 | 4.17 | 16.7 | 0.477 | 0.0548 | 4.5 |
| 31 | 4.23 | 16.7 | 0.433 | 0.0541 | 3.9 |
| 32 | 4.29 | 16.7 | 0.519 | 0.0522 | 5.5 |
| 33 | 4.35 | 16.6 | 0.422 | 0.0485 | 3.9 |
| 34 | 4.40 | 16.6 | 0.431 | 0.0466 | 4.3 |
| 35 | 4.45 | 16.6 | 0.472 | 0.0462 | 5.8 |
| 36 | 4.50 | 16.6 | 0.440 | 0.0463 | 5.6 |
| 37 | 4.57 | 16.6 | 0.347 | 0.0482 | 2.7 |
| 38 | 4.63 | 16.5 | 0.386 | 0.0497 | 3.3 |
| 39 | 4.68 | 16.5 | 0.433 | 0.0520 | 4.1 |
| 40 | 4.74 | 16.5 | 0.503 | 0.0533 | 5.5 |
| 41 | 4.80 | 16.5 | 0.430 | 0.0534 | 4.3 |
| 42 | 4.85 | 16.5 | 0.437 | 0.0528 | 3.9 |
| 43 | 4.90 | 16.5 | 0.492 | 0.0545 | 5.0 |
| 44 | 4.95 | 16.4 | 0.466 | 0.0538 | 4.1 |
| 45 | 4.99 | 16.4 | 0.440 | 0.0525 | 3.8 |
| 46 | 5.04 | 16.4 | 0.473 | 0.0546 | 4.3 |
| 47 | 5.11 | 16.4 | 0.668 | 0.0566 | 8.6 |
| 48 | 5.17 | 16.4 | 0.527 | 0.0536 | 5.4 |
| 49 | 5.22 | 16.3 | 0.698 | 0.0579 | 8.4 |
| 50 | 5.29 | 16.3 | 0.815 | 0.0583 | 12.4 |
| 51 | 5.36 | 16.3 | 0.790 | 0.0589 | 10.9 |
| 52 | 5.41 | 16.3 | 0.805 | 0.0657 | 12.5 |
| 53 | 5.48 | 16.2 | 0.693 | 0.0666 | 8.2 |
| 54 | 5.54 | 16.2 | 0.866 | 0.0653 | 13.2 |
| 55 | 5.65 | 16.2 | 0.916 | 0.0673 | 12.8 |
| 56 | 5.72 | 16.2 | 0.772 | 0.0679 | 8.8 |
| 57 | 5.78 | 16.1 | 0.759 | 0.0704 | 8.7 |
| 58 | 5.84 | 16.1 | 0.673 | 0.0699 | 7.5 |
| 59 | 5.89 | 16.1 | 0.813 | 0.0710 | 10.0 |
| 60 | 5.96 | 16.1 | 0.868 | 0.0732 | 12.3 |
| 61 | 6.01 | 16.0 | 0.781 | 0.0751 | 9.5 |
| 62 | 6.07 | 16.0 | 0.770 | 0.0766 | 8.5 |
| 63 | 6.13 | 16.0 | 0.706 | 0.0792 | 7.7 |
| 64 | 6.28 | 15.9 | 0.782 | 0.0875 | 7.2 |
| 65 | 6.35 | 15.9 | 1.152 | 0.0871 | 15.5 |
| 66 | 6.45 | 15.9 | 0.767 | 0.0946 | 6.4 |
| 67 | 6.52 | 15.8 | 0.698 | 0.0942 | 5.9 |
| 68 | 6.58 | 15.8 | 0.695 | 0.0974 | 4.9 |
| 69 | 6.64 | 15.8 | 0.666 | 0.0991 | 5.0 |
| 70 | 6.71 | 15.7 | 0.720 | 0.1005 | 6.2 |
| 71 | 6.76 | 15.7 | 0.671 | 0.1001 | 6.4 |
| 72 | 6.83 | 15.7 | 0.954 | 0.1027 | 11.1 |
| 73 | 6.98 | 15.6 | 0.945 | 0.1249 | 7.0 |
| 74 | 7.09 | 15.6 | 1.084 | 0.1354 | 9.2 |
| 75 | 7.20 | 15.5 | 0.978 | 0.1243 | 7.6 |
| 76 | 7.29 | 15.5 | 1.114 | 0.1175 | 12.4 |
| 77 | 7.39 | 15.4 | 0.933 | 0.1187 | 7.0 |
| 78 | 7.48 | 15.4 | 1.004 | 0.1235 | 8.3 |
| 79 | 7.60 | 15.3 | 1.026 | 0.1243 | 8.6 |
| 80 | 7.68 | 15.3 | 0.996 | 0.1262 | 8.2 |
| 81 | 7.81 | 15.2 | 1.157 | 0.1334 | 9.6 |
| 82 | 7.93 | 15.2 | 1.104 | 0.1393 | 8.2 |
| 83 | 8.03 | 15.1 | 1.040 | 0.1338 | 8.1 |
| 84 | 8.11 | 15.1 | 0.971 | 0.1394 | 6.5 |
| 85 | 8.19 | 15.0 | 1.033 | 0.1428 | 7.7 |
| 86 | 8.25 | 15.0 | 0.942 | 0.1418 | 5.5 |
| 87 | 8.31 | 15.0 | 0.827 | 0.1493 | 4.5 |
| 88 | 8.39 | 14.9 | 0.852 | 0.1540 | 4.4 |
| 89 | 8.49 | 14.9 | 0.843 | 0.1516 | 4.2 |
| 90 | 8.56 | 14.8 | 0.914 | 0.1560 | 5.0 |
| 91 | 8.62 | 14.8 | 0.907 | 0.1606 | 4.6 |
| 92 | 8.68 | 14.8 | 1.015 | 0.1638 | 5.8 |
| 93 | 8.74 | 14.8 | 0.968 | 0.1650 | 4.9 |
| 94 | 8.79 | 14.7 | 0.996 | 0.1678 | 5.3 |
| 95 | 8.84 | 14.7 | 0.832 | 0.1711 | 3.8 |
| 96 | 8.89 | 14.7 | 0.739 | 0.1716 | 3.1 |
| 97 | 8.94 | 14.6 | 0.816 | 0.1693 | 3.7 |
| 98 | 8.99 | 14.6 | 0.859 | 0.1735 | 4.2 |
| 99 | 9.04 | 14.6 | 0.781 | 0.1724 | 3.6 |
| 100 | 9.10 | 14.6 | 0.758 | 0.1768 | 3.0 |
| 101 | 9.15 | 14.5 | 0.791 | 0.1752 | 3.4 |
| 102 | 9.19 | 14.5 | 0.708 | 0.1809 | 2.5 |
| 103 | 9.24 | 14.5 | 0.680 | 0.1794 | 2.4 |
| 104 | 9.28 | 14.5 | 0.683 | 0.1833 | 2.3 |
| 105 | 9.34 | 14.4 | 0.661 | 0.1792 | 2.2 |
| 106 | 9.40 | 14.4 | 0.705 | 0.1838 | 2.4 |
| 107 | 9.45 | 14.4 | 0.651 | 0.1727 | 2.2 |
| 108 | 9.53 | 14.3 | 0.873 | 0.1716 | 3.9 |
| 109 | 9.65 | 14.3 | 0.844 | 0.1591 | 4.9 |
| 110 | 9.73 | 14.2 | 0.787 | 0.1501 | 4.9 |
| 111 | 9.79 | 14.2 | 0.811 | 0.1486 | 5.0 |
| 112 | 9.87 | 14.1 | 0.863 | 0.1496 | 5.3 |
| 113 | 9.95 | 14.1 | 0.872 | 0.1477 | 5.1 |
| 114 | 10.03 | 14.0 | 0.863 | 0.1419 | 5.1 |
| 115 | 10.10 | 14.0 | 0.903 | 0.1436 | 5.2 |
| 116 | 10.21 | 13.9 | 0.979 | 0.1392 | 6.0 |
| 117 | 10.29 | 13.9 | 0.912 | 0.1373 | 5.4 |
| 118 | 10.37 | 13.8 | 0.855 | 0.1367 | 4.6 |
| 119 | 10.47 | 13.8 | 0.891 | 0.1350 | 5.5 |
| 120 | 10.55 | 13.7 | 0.938 | 0.1351 | 5.6 |
| 121 | 10.65 | 13.7 | 0.889 | 0.1322 | 5.3 |
| 122 | 10.75 | 13.6 | 0.773 | 0.1365 | 3.8 |
| 123 | 10.84 | 13.6 | 0.909 | 0.1333 | 5.0 |
| 124 | 10.94 | 13.5 | 0.754 | 0.1394 | 3.7 |
| 125 | 11.03 | 13.4 | 0.792 | 0.1240 | 4.5 |
| 126 | 11.15 | 13.4 | 0.676 | 0.1296 | 3.8 |
| 127 | 11.27 | 13.3 | 0.768 | 0.1230 | 4.7 |
| 128 | 11.34 | 13.3 | 0.584 | 0.1232 | 2.8 |
| 129 | 11.47 | 13.2 | 0.772 | 0.0981 | 5.4 |
| 130 | 11.62 | 13.1 | 0.895 | 0.0947 | 6.5 |
| 131 | 11.85 | 12.9 | 0.740 | 0.0792 | 5.1 |
| 132 | 11.98 | 12.9 | 0.722 | 0.0850 | 4.7 |
| 133 | 12.27 | 12.7 | 0.604 | 0.1027 | 6.7 |
| 134 | 12.37 | 12.6 | 0.454 | 0.1141 | 1.7 |
| 135 | 12.46 | 12.6 | 0.469 | 0.1218 | 1.4 |
| 136 | 12.54 | 12.5 | 0.460 | 0.1257 | 1.3 |
| 137 | 12.59 | 12.5 | 0.456 | 0.1309 | 1.3 |
| 138 | 12.65 | 12.4 | 0.510 | 0.1338 | 1.5 |
| 139 | 12.71 | 12.4 | 0.563 | 0.1320 | 1.9 |
| 140 | 12.77 | 12.4 | 0.577 | 0.1356 | 2.1 |
| 141 | 12.88 | 12.3 | 0.643 | 0.1404 | 2.4 |
| 142 | 12.95 | 12.3 | 0.526 | 0.1404 | 1.5 |
| 143 | 13.05 | 12.2 | 0.491 | 0.1477 | 1.4 |
| 144 | 13.15 | 12.1 | 0.537 | 0.1603 | 1.5 |
| 145 | 15.43 | 10.7 | 2.067 | 0.4084 | 6.9 |
| 146 | 15.59 | 10.6 | 2.224 | 0.4019 | 8.0 |
| 147 | 15.74 | 10.5 | 2.068 | 0.4248 | 7.3 |
| 148 | 15.86 | 10.4 | 2.398 | 0.4301 | 8.7 |
| 149 | 16.03 | 10.3 | 2.309 | 0.4728 | 7.6 |
| 150 | 16.16 | 10.2 | 2.868 | 0.4727 | 11.1 |
| 151 | 16.30 | 10.1 | 2.679 | 0.4897 | 10.0 |
| 152 | 16.55 | 10.0 | 2.980 | 0.5586 | 9.9 |
| 153 | 16.79 | 9.8 | 3.044 | 0.6080 | 9.0 |
| 154 | 17.00 | 9.7 | 2.700 | 0.6289 | 7.8 |
| 155 | 17.31 | 9.5 | 2.644 | 0.6512 | 10.1 |
| 156 | 17.58 | 9.3 | 2.175 | 0.6485 | 4.2 |
| 157 | 17.79 | 9.2 | 2.144 | 0.6276 | 4.1 |
| 158 | 17.97 | 9.1 | 2.477 | 0.5769 | 8.0 |
| 159 | 18.16 | 8.9 | 1.955 | 0.5199 | 4.0 |
| 160 | 18.40 | 8.8 | 1.647 | 0.4622 | 3.2 |
| 161 | 18.58 | 8.7 | 1.499 | 0.4348 | 3.2 |
| 162 | 18.72 | 8.6 | 1.183 | 0.4193 | 2.1 |
| 163 | 18.90 | 8.5 | 0.892 | 0.3850 | 1.2 |
| 164 | 19.01 | 8.4 | 0.616 | 0.3849 | 0.6 |
| 165 | 19.11 | 8.4 | 0.549 | 0.3693 | 0.5 |
| 166 | 19.24 | 8.3 | 0.647 | 0.3846 | 0.6 |
| 167 | 19.35 | 8.2 | 0.597 | 0.3841 | 0.5 |
| 168 | 19.42 | 8.2 | 0.457 | 0.3777 | 0.3 |
| 169 | 23.91 | 5.8 | 4.670 | 0.8248 | 32.1 |
| 170 | 24.73 | 5.4 | 2.187 | 0.7447 | 3.1 |
| 171 | 24.96 | 5.3 | 1.265 | 0.6644 | 0.8 |
| 172 | 25.14 | 5.2 | 1.307 | 0.6420 | 0.9 |
| 173 | 25.28 | 5.1 | 1.477 | 0.6221 | 1.4 |
| 174 | 25.42 | 5.1 | 0.997 | 0.6096 | 0.5 |
| 175 | 25.58 | 5.0 | 1.138 | 0.5974 | 0.7 |
| 176 | 25.76 | 4.9 | 1.009 | 0.5570 | 0.6 |
| 177 | 25.88 | 4.9 | 0.954 | 0.5552 | 0.5 |
| 178 | 26.03 | 4.8 | 1.066 | 0.5529 | 0.7 |
| 179 | 26.22 | 4.7 | 0.965 | 0.5674 | 0.5 |
| 180 | 26.53 | 4.6 | 0.766 | 0.5727 | 0.3 |

The heat capacity comes to 2.49 MJ/(m³ K), and the last column to 2.98 W/(m K). The mean mode moves at 0.85 km/s and has a width of 0.14 THz, against a mean spacing between branches of 26.76/180 = 0.15 THz. Weighted by the particle conductivity, the median speed is 2.63 km/s, the median lifetime 13 ps and the median mean free path 32 nm.

#### The conductivity

Conductivities are in W/(m K). x, y and z are the Cartesian axes in which the conventional cell's unit vectors are a = (1.000, 0.000, 0.000), b = (0.000, 1.000, −0.003), c = (0.000, −0.003, 1.000).

| T (K) | xx | yy | zz | yz | xz | xy | Mean as particles | Mean between branches | Mean in total | Width ÷ frequency, capped at 100%, mean by heat capacity |
| --- | --- | --- | --- | --- | --- | --- | --- | --- | --- | --- |
| 50 | 43.972 | 44.433 | 38.607 | 13.336 | 0.757 | −0.400 | 42.309 | 0.028 | 42.337 | 0.1% |
| 100 | 11.729 | 11.605 | 10.311 | 2.713 | 0.212 | −0.087 | 10.974 | 0.242 | 11.215 | 0.3% |
| 150 | 7.098 | 7.033 | 6.250 | 1.401 | 0.120 | −0.037 | 6.313 | 0.480 | 6.794 | 0.6% |
| 200 | 5.402 | 5.380 | 4.792 | 0.933 | 0.086 | −0.020 | 4.540 | 0.651 | 5.191 | 0.9% |
| 300 | 3.937 | 3.955 | 3.557 | 0.550 | 0.057 | −0.008 | 2.985 | 0.832 | 3.817 | 1.4% |
| 400 | 3.235 | 3.258 | 2.966 | 0.392 | 0.044 | −0.004 | 2.247 | 0.906 | 3.153 | 2.0% |
| 500 | 2.808 | 2.824 | 2.601 | 0.309 | 0.037 | −0.003 | 1.806 | 0.939 | 2.745 | 2.6% |
| 600 | 2.519 | 2.525 | 2.350 | 0.259 | 0.031 | −0.002 | 1.510 | 0.954 | 2.464 | 3.1% |
| 750 | 2.225 | 2.217 | 2.090 | 0.214 | 0.026 | −0.001 | 1.213 | 0.965 | 2.177 | 4.0% |
| 900 | 2.027 | 2.008 | 1.914 | 0.186 | 0.022 | 0.000 | 1.013 | 0.970 | 1.983 | 4.8% |

At 300 K the principal values are 3.17, 3.94 and 4.34, and the terms between branches give 22% of the mean. From 300 to 600 K the mean goes as T to the power −0.63, where particles with a classical heat capacity would give −1. The value at 50 K hangs on few modes, and is the least sure.

With the heat capacity C, the mean conductivity gives the diffusivity κ/C, which sets how fast a change of temperature spreads, and the effusivity √(κC), which sets how much heat a surface takes up.

| T (K) | κ (W/(m K)) | C (MJ/(m³ K)) | Diffusivity (mm²/s) | Effusivity (W √s/(m² K)) |
| --- | --- | --- | --- | --- |
| 100 | 11.2 | 1.14 | 9.83 | 3580 |
| 300 | 3.82 | 2.49 | 1.53 | 3080 |
| 600 | 2.46 | 2.92 | 0.845 | 2680 |

#### Which phonons carry it

| Frequency (THz) | Particle conductivity at 300 K (mW/(m K)) |
| --- | --- |
| 0.00 to 1.34 | 1106.9 |
| 1.34 to 2.68 | 740.9 |
| 2.68 to 4.02 | 314.1 |
| 4.02 to 5.35 | 115.7 |
| 5.35 to 6.69 | 178.2 |
| 6.69 to 8.03 | 111.4 |
| 8.03 to 9.37 | 96.1 |
| 9.37 to 10.71 | 76.1 |
| 10.71 to 12.05 | 48.9 |
| 12.05 to 13.39 | 25.3 |
| 13.39 to 14.72 | 0.1 |
| 14.72 to 16.06 | 31.4 |
| 16.06 to 17.40 | 63.4 |
| 17.40 to 18.74 | 29.2 |
| 18.74 to 20.08 | 4.8 |
| 20.08 to 21.42 | 0.0 |
| 21.42 to 22.76 | 22.6 |
| 22.76 to 24.09 | 7.4 |
| 24.09 to 25.43 | 8.7 |
| 25.43 to 26.77 | 3.4 |

| Mean free path up to (nm) | Share of the particle conductivity |
| --- | --- |
| 0.48 | 0.8% |
| 0.96 | 5.0% |
| 1.9 | 17.2% |
| 3.9 | 27.9% |
| 7.7 | 33.7% |
| 15 | 40.6% |
| 31 | 49.6% |
| 62 | 59.8% |
| 124 | 74.4% |

Walls a distance L apart add a rate of about v/L to each mode. This is the mean conductivity with them, taking the terms between branches as unchanged, beside that of an isotopically pure crystal.

| T (K) | Large crystal | L = 10 nm | L = 30 nm | L = 100 nm | L = 1,000 nm | No isotopes |
| --- | --- | --- | --- | --- | --- | --- |
| 100 | 11.2 | 1.54 | 2.60 | 4.27 | 8.42 | 11.4 |
| 300 | 3.82 | 1.98 | 2.41 | 2.91 | 3.62 | 3.83 |
| 600 | 2.46 | 1.72 | 1.94 | 2.18 | 2.42 | 2.47 |

#### Convergence

At 300 K, as means over directions in W/(m K):

| Run | Wave vectors | Range of the constants (Å) | As particles | Between branches | Total |
| --- | --- | --- | --- | --- | --- |
| Main | 75 | 5.25 | 2.985 | 0.832 | 3.817 |
| Coarser mesh | 32 | 5.25 | 1.971 | 0.954 | 2.925 |
| Coarser mesh and shorter range | 32 | 4.31 | 1.827 | 0.957 | 2.784 |

The bar below also uses the test against r²SCAN+rVV10 that was made for the thermal expansion, in which the potential's harmonic forces were 1.00 times DFT's, and its anharmonic ones 1.01 times.

The runs' differences give an error bar on the mean at 300 K. Where the finer mesh gives more, what a mesh misses is taken to go as its spacing. The particle part goes as the harmonic constants to the power 3.5, over the square of the cubic ones, and the coherence roughly as the root of the harmonic ones. Scaling each set to match DFT's forces gives the last two rows.

| Source | Arithmetic | Change (W/(m K)) |
| --- | --- | --- |
| Mesh, carried on to an endless one | (3.817 − 2.925)/(∛(75/32) − 1) | 2.717 |
| Range of the constants | 2.784 − 2.925 | −0.141 |
| The potential against DFT, in the particle part | 2.985 × (1.01²/1.00^3.5 − 1) | 0.060 |
| The potential against DFT, in the coherence | 0.832 × (1/√1.00 − 1) | 0.000 |

The root of the sum of their squares is 2.721 W/(m K).

A finite mesh misses the longest sound waves, and relaxation times treat collisions that keep the crystal momentum as if they resisted the flow. Both tend to make the value too low, and leaving out four-phonon scattering and defects makes it too high.

### Ordering S18

The structure (30 atoms in the primitive cell) is at rest in the potential, and its harmonic constants come from a supercell of 3060 atoms.

#### How anharmonic it is

Six supercells were drawn at each temperature from the harmonic phonons' own distribution of displacements, with zero-point motion and without modes under 0.3 THz. The measure is the rms of the force that the harmonic constants miss, over the rms of the whole force. The test's supercell is smaller than the phonons', and has harmonic constants of its own. Perturbation theory is taken here to be rough where that passes 0.4.

| T (K) | All atoms | O | K | Rb | Nb | Tl |
| --- | --- | --- | --- | --- | --- | --- |
| 100 | 0.195 | 0.173 | 0.132 | 0.129 | 0.225 | 0.118 |
| 300 | 0.218 | 0.200 | 0.194 | 0.176 | 0.245 | 0.164 |
| 600 | 0.297 | 0.276 | 0.271 | 0.223 | 0.331 | 0.225 |

#### Third-order force constants

Each atom of the primitive cell was moved by ±0.03 Å along each axis, together with each atom within 5.25 Å of it, in a supercell of 150 atoms. That took 55,080 supercells. From the force F on a third atom, Φ = −[F(+,+) − F(+,−) − F(−,+) + F(−,−)]/(4h²), where h is the step. The constants were kept for the 38,298 ordered sets of three atoms, the first in the primitive cell, that all lie within that range of one another. They should not depend on the order of the three, and averaging over the orders changed them by 0.48%. They should also sum to zero over any one atom, since moving the whole crystal costs nothing. The cut-off breaks that rule slightly, and restoring it changed them by 2.19%.

#### Widths

A mode decays into two others, or merges with one, at a rate given by the golden rule, and its width is that rate over 2π. The sum runs over a mesh of 196 wave vectors, of which 60 are distinct, with tetrahedra for the conservation of energy. Natural isotopes add a width that doesn't depend on temperature. Widths here are full widths in THz, and a lifetime is τ = 1/(2π × width). These are the optical modes at Γ. The rule fails for a mode that is wider than its frequency, and overstates the isotopes' width in a flat branch. No separate long-range electric term is added to the phonons, so the splitting of longitudinal from transverse optical modes is missing at Γ and rough near it.

| Mode | THz | Width at 100 K | 300 K | 600 K | From isotopes | Lifetime at 300 K (ps) |
| --- | --- | --- | --- | --- | --- | --- |
| 4 | 1.98 | 0.0023 | 0.0103 | 0.0217 | 0.0003 | 15.1 |
| 5 | 2.03 | 0.0023 | 0.0101 | 0.0213 | 0.0003 | 15.3 |
| 6 | 2.36 | 0.0028 | 0.0126 | 0.0270 | 0.0000 | 12.6 |
| 7 | 2.49 | 0.0045 | 0.0179 | 0.0371 | 0.0000 | 8.88 |
| 8 | 2.53 | 0.0032 | 0.0134 | 0.0281 | 0.0000 | 11.8 |
| 9 | 2.69 | 0.0036 | 0.0148 | 0.0307 | 0.0000 | 10.7 |
| 10 | 3.16 | 0.0039 | 0.0203 | 0.0437 | 0.0003 | 7.74 |
| 11 | 3.22 | 0.0036 | 0.0183 | 0.0397 | 0.0003 | 8.54 |
| 12 | 3.28 | 0.0038 | 0.0183 | 0.0393 | 0.0002 | 8.61 |
| 13 | 3.28 | 0.0038 | 0.0184 | 0.0392 | 0.0002 | 8.60 |
| 14 | 4.05 | 0.0068 | 0.0334 | 0.0712 | 0.0021 | 4.48 |
| 15 | 4.26 | 0.0073 | 0.0346 | 0.0734 | 0.0002 | 4.58 |
| 16 | 4.32 | 0.0058 | 0.0273 | 0.0579 | 0.0005 | 5.72 |
| 17 | 4.38 | 0.0079 | 0.0385 | 0.0817 | 0.0004 | 4.10 |
| 18 | 4.42 | 0.0065 | 0.0315 | 0.0670 | 0.0006 | 4.95 |
| 19 | 4.54 | 0.0062 | 0.0295 | 0.0626 | 0.0007 | 5.26 |
| 20 | 4.80 | 0.0077 | 0.0341 | 0.0718 | 0.0019 | 4.42 |
| 21 | 4.92 | 0.0094 | 0.0438 | 0.0932 | 0.0035 | 3.36 |
| 22 | 5.16 | 0.0118 | 0.0574 | 0.1237 | 0.0006 | 2.74 |
| 23 | 5.18 | 0.0062 | 0.0319 | 0.0684 | 0.0030 | 4.55 |
| 24 | 5.22 | 0.0171 | 0.0782 | 0.1656 | 0.0001 | 2.03 |
| 25 | 5.26 | 0.0120 | 0.0541 | 0.1154 | 0.0006 | 2.91 |
| 26 | 5.30 | 0.0115 | 0.0504 | 0.1065 | 0.0009 | 3.10 |
| 27 | 5.34 | 0.0162 | 0.0721 | 0.1535 | 0.0006 | 2.19 |
| 28 | 5.34 | 0.0116 | 0.0548 | 0.1170 | 0.0019 | 2.81 |
| 29 | 5.36 | 0.0090 | 0.0443 | 0.0947 | 0.0023 | 3.42 |
| 30 | 5.42 | 0.0059 | 0.0295 | 0.0631 | 0.0018 | 5.09 |
| 31 | 5.59 | 0.0123 | 0.0614 | 0.1322 | 0.0004 | 2.57 |
| 32 | 5.80 | 0.0188 | 0.0811 | 0.1708 | 0.0001 | 1.96 |
| 33 | 6.26 | 0.0262 | 0.0952 | 0.1995 | 0.0003 | 1.67 |
| 34 | 6.33 | 0.0236 | 0.0912 | 0.1935 | 0.0000 | 1.74 |
| 35 | 6.63 | 0.0299 | 0.1107 | 0.2328 | 0.0003 | 1.43 |
| 36 | 6.65 | 0.0310 | 0.1173 | 0.2474 | 0.0003 | 1.35 |
| 37 | 7.17 | 0.0307 | 0.1155 | 0.2481 | 0.0002 | 1.37 |
| 38 | 7.27 | 0.0482 | 0.1613 | 0.3371 | 0.0001 | 0.986 |
| 39 | 7.30 | 0.0724 | 0.2357 | 0.4894 | 0.0000 | 0.675 |
| 40 | 7.36 | 0.0603 | 0.1996 | 0.4150 | 0.0001 | 0.797 |
| 41 | 7.90 | 0.0522 | 0.2807 | 0.6866 | 0.0002 | 0.567 |
| 42 | 8.00 | 0.0485 | 0.2694 | 0.6571 | 0.0002 | 0.590 |
| 43 | 8.13 | 0.0387 | 0.1954 | 0.4649 | 0.0004 | 0.813 |
| 44 | 8.19 | 0.0442 | 0.2052 | 0.4788 | 0.0005 | 0.774 |
| 45 | 8.24 | 0.0285 | 0.1074 | 0.2353 | 0.0008 | 1.47 |
| 46 | 8.48 | 0.0611 | 0.2097 | 0.4518 | 0.0003 | 0.758 |
| 47 | 8.60 | 0.0634 | 0.2025 | 0.4268 | 0.0005 | 0.784 |
| 48 | 8.78 | 0.0381 | 0.1282 | 0.2742 | 0.0007 | 1.24 |
| 49 | 8.93 | 0.0501 | 0.1824 | 0.3917 | 0.0009 | 0.869 |
| 50 | 8.97 | 0.0405 | 0.1424 | 0.3086 | 0.0009 | 1.11 |
| 51 | 9.01 | 0.0444 | 0.1576 | 0.3408 | 0.0005 | 1.01 |
| 52 | 9.13 | 0.0511 | 0.1739 | 0.3735 | 0.0006 | 0.912 |
| 53 | 9.22 | 0.0374 | 0.1258 | 0.2670 | 0.0009 | 1.26 |
| 54 | 9.23 | 0.0436 | 0.1346 | 0.2802 | 0.0008 | 1.17 |
| 55 | 9.41 | 0.0901 | 0.2678 | 0.5632 | 0.0002 | 0.594 |
| 56 | 9.51 | 0.0805 | 0.2374 | 0.4956 | 0.0004 | 0.669 |
| 57 | 9.58 | 0.0595 | 0.1720 | 0.3574 | 0.0006 | 0.922 |
| 58 | 9.67 | 0.0516 | 0.1466 | 0.3028 | 0.0005 | 1.08 |
| 59 | 9.77 | 0.0532 | 0.1456 | 0.2969 | 0.0007 | 1.09 |
| 60 | 9.79 | 0.0920 | 0.2513 | 0.5164 | 0.0004 | 0.632 |
| 61 | 9.81 | 0.0460 | 0.1225 | 0.2476 | 0.0008 | 1.29 |
| 62 | 10.95 | 0.0477 | 0.1224 | 0.2456 | 0.0007 | 1.29 |
| 63 | 11.20 | 0.0599 | 0.1576 | 0.3189 | 0.0009 | 1.00 |
| 64 | 11.24 | 0.0342 | 0.0930 | 0.1885 | 0.0011 | 1.69 |
| 65 | 11.54 | 0.0471 | 0.1204 | 0.2407 | 0.0007 | 1.31 |
| 66 | 12.06 | 0.0252 | 0.0672 | 0.1359 | 0.0002 | 2.36 |
| 67 | 12.16 | 0.0229 | 0.0653 | 0.1344 | 0.0000 | 2.43 |
| 68 | 12.42 | 0.0364 | 0.0888 | 0.1767 | 0.0009 | 1.77 |
| 69 | 12.67 | 0.0511 | 0.1198 | 0.2364 | 0.0014 | 1.31 |
| 70 | 12.85 | 0.0402 | 0.0995 | 0.1989 | 0.0013 | 1.58 |
| 71 | 12.92 | 0.0575 | 0.1394 | 0.2772 | 0.0014 | 1.13 |
| 72 | 13.05 | 0.0794 | 0.1935 | 0.3860 | 0.0010 | 0.818 |
| 73 | 14.80 | 0.1471 | 0.3935 | 0.8067 | 0.0000 | 0.404 |
| 74 | 15.12 | 0.1503 | 0.3862 | 0.7862 | 0.0001 | 0.412 |
| 75 | 15.40 | 0.1004 | 0.2961 | 0.6272 | 0.0011 | 0.535 |
| 76 | 15.55 | 0.1095 | 0.3062 | 0.6430 | 0.0006 | 0.519 |
| 77 | 16.52 | 0.2527 | 0.6174 | 1.2547 | 0.0010 | 0.257 |
| 78 | 17.31 | 0.3145 | 0.6858 | 1.3587 | 0.0012 | 0.232 |
| 79 | 17.33 | 0.3014 | 0.6382 | 1.2548 | 0.0012 | 0.249 |
| 80 | 17.61 | 0.2824 | 0.5809 | 1.1405 | 0.0019 | 0.273 |
| 81 | 18.81 | 0.2973 | 0.6810 | 1.3622 | 0.0022 | 0.233 |
| 82 | 19.03 | 0.1574 | 0.3005 | 0.5646 | 0.0016 | 0.527 |
| 83 | 19.22 | 0.1510 | 0.2808 | 0.5270 | 0.0031 | 0.561 |
| 84 | 19.30 | 0.1570 | 0.3024 | 0.5738 | 0.0037 | 0.520 |
| 85 | 19.54 | 0.1586 | 0.2946 | 0.5518 | 0.0052 | 0.531 |
| 86 | 23.92 | 0.3315 | 0.5463 | 0.9722 | 0.0009 | 0.291 |
| 87 | 25.36 | 0.3452 | 0.4877 | 0.8215 | 0.0011 | 0.326 |
| 88 | 26.09 | 0.3634 | 0.5054 | 0.8444 | 0.0025 | 0.313 |
| 89 | 26.17 | 0.3465 | 0.4830 | 0.8075 | 0.0046 | 0.326 |
| 90 | 26.84 | 0.4537 | 0.6291 | 1.0469 | 0.0005 | 0.253 |

Over the whole mesh at 300 K, with the branches numbered by frequency and the means weighted by heat capacity:

| Branch | Mean THz | Heat capacity (kJ/(m³ K)) | Mean speed (km/s) | Mean width (THz) | Particle conductivity (mW/(m K)) |
| --- | --- | --- | --- | --- | --- |
| 1 | 1.70 | 33.9 | 1.632 | 0.0167 | 815.5 |
| 2 | 1.80 | 34.2 | 1.180 | 0.0126 | 1449.3 |
| 3 | 1.94 | 34.2 | 0.744 | 0.0138 | 345.4 |
| 4 | 2.03 | 34.3 | 0.346 | 0.0131 | 36.3 |
| 5 | 2.12 | 34.3 | 0.277 | 0.0131 | 31.2 |
| 6 | 2.22 | 34.3 | 0.232 | 0.0134 | 9.2 |
| 7 | 2.90 | 34.0 | 1.242 | 0.0329 | 103.5 |
| 8 | 3.04 | 33.9 | 1.200 | 0.0308 | 103.9 |
| 9 | 3.22 | 33.9 | 1.091 | 0.0348 | 86.6 |
| 10 | 3.36 | 33.8 | 0.895 | 0.0332 | 58.0 |
| 11 | 3.56 | 33.7 | 0.894 | 0.0375 | 105.9 |
| 12 | 3.72 | 33.6 | 0.735 | 0.0403 | 44.3 |
| 13 | 3.83 | 33.6 | 0.719 | 0.0412 | 44.2 |
| 14 | 4.04 | 33.4 | 0.667 | 0.0530 | 26.3 |
| 15 | 4.14 | 33.4 | 0.660 | 0.0571 | 15.8 |
| 16 | 4.25 | 33.3 | 0.595 | 0.0525 | 16.4 |
| 17 | 4.41 | 33.2 | 0.551 | 0.0516 | 12.4 |
| 18 | 4.51 | 33.2 | 0.601 | 0.0480 | 15.7 |
| 19 | 4.60 | 33.1 | 0.568 | 0.0484 | 14.4 |
| 20 | 4.71 | 33.0 | 0.661 | 0.0525 | 19.1 |
| 21 | 4.81 | 33.0 | 0.666 | 0.0525 | 20.2 |
| 22 | 4.92 | 32.9 | 0.683 | 0.0530 | 19.3 |
| 23 | 5.03 | 32.8 | 0.723 | 0.0559 | 19.6 |
| 24 | 5.13 | 32.7 | 0.836 | 0.0547 | 27.3 |
| 25 | 5.23 | 32.7 | 0.952 | 0.0604 | 34.7 |
| 26 | 5.35 | 32.6 | 0.995 | 0.0621 | 41.1 |
| 27 | 5.53 | 32.5 | 1.066 | 0.0664 | 43.2 |
| 28 | 5.67 | 32.3 | 0.813 | 0.0643 | 25.4 |
| 29 | 5.80 | 32.2 | 1.053 | 0.0686 | 35.5 |
| 30 | 5.91 | 32.2 | 1.086 | 0.0738 | 34.2 |
| 31 | 6.10 | 32.0 | 1.046 | 0.0798 | 29.2 |
| 32 | 6.22 | 31.9 | 1.108 | 0.0859 | 35.9 |
| 33 | 6.37 | 31.8 | 1.101 | 0.0881 | 29.3 |
| 34 | 6.55 | 31.6 | 0.936 | 0.0974 | 20.9 |
| 35 | 6.67 | 31.5 | 0.765 | 0.1029 | 13.3 |
| 36 | 6.78 | 31.4 | 0.912 | 0.1051 | 17.2 |
| 37 | 7.07 | 31.2 | 1.014 | 0.1203 | 18.9 |
| 38 | 7.24 | 31.0 | 1.193 | 0.1234 | 25.6 |
| 39 | 7.45 | 30.8 | 1.123 | 0.1263 | 21.7 |
| 40 | 7.64 | 30.6 | 1.108 | 0.1236 | 21.0 |
| 41 | 7.90 | 30.4 | 1.339 | 0.1328 | 27.2 |
| 42 | 8.09 | 30.2 | 1.284 | 0.1460 | 20.7 |
| 43 | 8.24 | 30.0 | 1.082 | 0.1462 | 15.9 |
| 44 | 8.37 | 29.9 | 1.014 | 0.1498 | 13.8 |
| 45 | 8.52 | 29.7 | 0.999 | 0.1522 | 14.5 |
| 46 | 8.65 | 29.6 | 1.034 | 0.1560 | 13.6 |
| 47 | 8.77 | 29.5 | 1.142 | 0.1690 | 15.5 |
| 48 | 8.86 | 29.4 | 1.046 | 0.1714 | 12.5 |
| 49 | 8.96 | 29.3 | 0.939 | 0.1735 | 9.8 |
| 50 | 9.08 | 29.1 | 0.876 | 0.1781 | 7.9 |
| 51 | 9.16 | 29.0 | 0.889 | 0.1836 | 8.2 |
| 52 | 9.25 | 28.9 | 0.770 | 0.1849 | 6.7 |
| 53 | 9.37 | 28.8 | 0.750 | 0.1747 | 6.0 |
| 54 | 9.49 | 28.7 | 0.863 | 0.1694 | 7.9 |
| 55 | 9.67 | 28.5 | 0.942 | 0.1617 | 11.2 |
| 56 | 9.86 | 28.3 | 1.098 | 0.1438 | 15.5 |
| 57 | 10.01 | 28.1 | 1.051 | 0.1372 | 14.9 |
| 58 | 10.16 | 27.9 | 1.150 | 0.1406 | 17.0 |
| 59 | 10.30 | 27.8 | 1.104 | 0.1358 | 16.4 |
| 60 | 10.48 | 27.5 | 1.150 | 0.1358 | 16.9 |
| 61 | 10.71 | 27.3 | 1.077 | 0.1373 | 14.7 |
| 62 | 10.96 | 27.0 | 0.895 | 0.1360 | 12.1 |
| 63 | 11.15 | 26.7 | 1.013 | 0.1103 | 15.5 |
| 64 | 11.33 | 26.5 | 0.879 | 0.1140 | 12.2 |
| 65 | 11.52 | 26.3 | 1.103 | 0.1049 | 24.5 |
| 66 | 11.74 | 26.0 | 0.954 | 0.1120 | 14.4 |
| 67 | 12.36 | 25.2 | 0.608 | 0.1148 | 6.4 |
| 68 | 12.53 | 25.0 | 0.579 | 0.1273 | 4.3 |
| 69 | 12.65 | 24.9 | 0.694 | 0.1268 | 7.0 |
| 70 | 12.79 | 24.7 | 0.725 | 0.1408 | 5.9 |
| 71 | 12.89 | 24.6 | 0.671 | 0.1358 | 5.3 |
| 72 | 13.02 | 24.4 | 0.748 | 0.1601 | 6.0 |
| 73 | 15.43 | 21.3 | 2.131 | 0.4093 | 15.4 |
| 74 | 15.81 | 20.8 | 2.260 | 0.4419 | 16.2 |
| 75 | 16.14 | 20.4 | 2.673 | 0.4879 | 18.7 |
| 76 | 16.45 | 20.0 | 3.107 | 0.5289 | 23.7 |
| 77 | 16.99 | 19.3 | 3.222 | 0.6039 | 22.1 |
| 78 | 17.47 | 18.7 | 2.822 | 0.6534 | 14.3 |
| 79 | 17.86 | 18.3 | 2.504 | 0.5952 | 12.4 |
| 80 | 18.24 | 17.8 | 2.408 | 0.5194 | 12.2 |
| 81 | 18.56 | 17.4 | 1.692 | 0.4330 | 6.9 |
| 82 | 18.79 | 17.1 | 1.369 | 0.3967 | 5.5 |
| 83 | 19.28 | 16.6 | 0.894 | 0.4015 | 2.3 |
| 84 | 19.48 | 16.3 | 0.574 | 0.3765 | 1.0 |
| 85 | 24.40 | 11.1 | 3.700 | 0.7149 | 49.0 |
| 86 | 24.83 | 10.7 | 2.040 | 0.7116 | 6.3 |
| 87 | 25.43 | 10.2 | 1.294 | 0.5790 | 2.0 |
| 88 | 25.70 | 9.9 | 1.176 | 0.5717 | 1.6 |
| 89 | 26.02 | 9.6 | 1.017 | 0.5791 | 1.1 |
| 90 | 26.43 | 9.3 | 0.941 | 0.5521 | 0.9 |

The heat capacity comes to 2.49 MJ/(m³ K), and the last column to 4.50 W/(m K). The mean mode moves at 1.04 km/s and has a width of 0.14 THz, against a mean spacing between branches of 26.86/90 = 0.30 THz. Weighted by the particle conductivity, the median speed is 3.11 km/s, the median lifetime 11 ps and the median mean free path 31 nm.

#### The conductivity

Conductivities are in W/(m K). x, y and z are the Cartesian axes in which the conventional cell's unit vectors are a = (−1.000, 0.000, 0.000), b = (0.000, 1.000, 0.000), c = (0.225, 0.000, −0.974).

| T (K) | xx | yy | zz | yz | xz | xy | Mean as particles | Mean between branches | Mean in total | Width ÷ frequency, capped at 100%, mean by heat capacity |
| --- | --- | --- | --- | --- | --- | --- | --- | --- | --- | --- |
| 50 | 62.546 | 38.710 | 97.307 | 0.000 | −50.860 | 0.000 | 66.171 | 0.017 | 66.188 | 0.1% |
| 100 | 15.063 | 12.256 | 23.362 | 0.000 | −10.090 | 0.000 | 16.750 | 0.144 | 16.894 | 0.3% |
| 150 | 8.693 | 7.666 | 13.357 | 0.000 | −5.296 | 0.000 | 9.604 | 0.302 | 9.905 | 0.6% |
| 200 | 6.389 | 5.843 | 9.704 | 0.000 | −3.605 | 0.000 | 6.881 | 0.431 | 7.312 | 0.9% |
| 300 | 4.463 | 4.209 | 6.610 | 0.000 | −2.218 | 0.000 | 4.499 | 0.595 | 5.094 | 1.5% |
| 400 | 3.584 | 3.418 | 5.174 | 0.000 | −1.610 | 0.000 | 3.376 | 0.683 | 4.059 | 2.0% |
| 500 | 3.068 | 2.938 | 4.320 | 0.000 | −1.268 | 0.000 | 2.709 | 0.733 | 3.442 | 2.6% |
| 600 | 2.726 | 2.613 | 3.749 | 0.000 | −1.048 | 0.000 | 2.263 | 0.766 | 3.029 | 3.2% |
| 750 | 2.383 | 2.285 | 3.175 | 0.000 | −0.835 | 0.000 | 1.816 | 0.798 | 2.614 | 4.0% |
| 900 | 2.156 | 2.066 | 2.792 | 0.000 | −0.696 | 0.000 | 1.516 | 0.822 | 2.338 | 4.8% |

At 300 K the principal values are 3.07, 4.21 and 8.00, and the terms between branches give 12% of the mean. From 300 to 600 K the mean goes as T to the power −0.75, where particles with a classical heat capacity would give −1. The value at 50 K hangs on few modes, and is the least sure.

With the heat capacity C, the mean conductivity gives the diffusivity κ/C, which sets how fast a change of temperature spreads, and the effusivity √(κC), which sets how much heat a surface takes up.

| T (K) | κ (W/(m K)) | C (MJ/(m³ K)) | Diffusivity (mm²/s) | Effusivity (W √s/(m² K)) |
| --- | --- | --- | --- | --- |
| 100 | 16.9 | 1.14 | 14.8 | 4390 |
| 300 | 5.09 | 2.49 | 2.05 | 3560 |
| 600 | 3.03 | 2.92 | 1.04 | 2970 |

#### Which phonons carry it

| Frequency (THz) | Particle conductivity at 300 K (mW/(m K)) |
| --- | --- |
| 0.00 to 1.34 | 1924.8 |
| 1.34 to 2.69 | 790.4 |
| 2.69 to 4.03 | 537.4 |
| 4.03 to 5.37 | 233.9 |
| 5.37 to 6.71 | 293.9 |
| 6.71 to 8.06 | 146.0 |
| 8.06 to 9.40 | 131.1 |
| 9.40 to 10.74 | 110.7 |
| 10.74 to 12.09 | 83.7 |
| 12.09 to 13.43 | 35.5 |
| 13.43 to 14.77 | 0.0 |
| 14.77 to 16.11 | 44.3 |
| 16.11 to 17.46 | 56.5 |
| 17.46 to 18.80 | 42.5 |
| 18.80 to 20.14 | 7.3 |
| 20.14 to 21.49 | 9.4 |
| 21.49 to 22.83 | 26.4 |
| 22.83 to 24.17 | 10.6 |
| 24.17 to 25.51 | 10.2 |
| 25.51 to 26.86 | 4.3 |

| Mean free path up to (nm) | Share of the particle conductivity |
| --- | --- |
| 0.48 | 0.4% |
| 0.96 | 3.3% |
| 1.9 | 12.2% |
| 3.9 | 23.9% |
| 7.7 | 33.2% |
| 15 | 41.0% |
| 31 | 49.7% |
| 62 | 56.7% |
| 124 | 70.1% |
| 247 | 78.4% |
| 495 | 82.4% |

Walls a distance L apart add a rate of about v/L to each mode. This is the mean conductivity with them, taking the terms between branches as unchanged, beside that of an isotopically pure crystal.

| T (K) | Large crystal | L = 10 nm | L = 30 nm | L = 100 nm | L = 1,000 nm | No isotopes |
| --- | --- | --- | --- | --- | --- | --- |
| 100 | 16.9 | 1.94 | 3.46 | 5.71 | 11.2 | 17.2 |
| 300 | 5.09 | 2.21 | 2.80 | 3.47 | 4.57 | 5.11 |
| 600 | 3.03 | 1.84 | 2.14 | 2.45 | 2.89 | 3.03 |

#### Convergence

At 300 K, as means over directions in W/(m K):

| Run | Wave vectors | Range of the constants (Å) | As particles | Between branches | Total |
| --- | --- | --- | --- | --- | --- |
| Main | 196 | 5.25 | 4.499 | 0.595 | 5.094 |
| Coarser mesh | 72 | 5.25 | 3.084 | 0.703 | 3.787 |
| Coarser mesh and shorter range | 72 | 4.30 | 2.793 | 0.712 | 3.504 |

The bar below also uses the test against r²SCAN+rVV10 that was made for the thermal expansion, in which the potential's harmonic forces were 1.01 times DFT's, and its anharmonic ones 1.00 times.

The runs' differences give an error bar on the mean at 300 K. Where the finer mesh gives more, what a mesh misses is taken to go as its spacing. The particle part goes as the harmonic constants to the power 3.5, over the square of the cubic ones, and the coherence roughly as the root of the harmonic ones. Scaling each set to match DFT's forces gives the last two rows.

| Source | Arithmetic | Change (W/(m K)) |
| --- | --- | --- |
| Mesh, carried on to an endless one | (5.094 − 3.787)/(∛(196/72) − 1) | 3.298 |
| Range of the constants | 3.504 − 3.787 | −0.283 |
| The potential against DFT, in the particle part | 4.499 × (1.00²/1.01^3.5 − 1) | −0.154 |
| The potential against DFT, in the coherence | 0.595 × (1/√1.01 − 1) | −0.003 |

The root of the sum of their squares is 3.314 W/(m K).

A finite mesh misses the longest sound waves, and relaxation times treat collisions that keep the crystal momentum as if they resisted the flow. Both tend to make the value too low, and leaving out four-phonon scattering and defects makes it too high.

### The polymorph's values

| T (K) | Mean over directions (W/(m K)) | Share from coherence between branches | Spread among orderings |
| --- | --- | --- | --- |
| 100 | 12.0 | 2% | 0.66 |
| 200 | 5.49 | 12% | 0.26 |
| 300 | 4.01 | 21% | 0.16 |
| 600 | 2.56 | 37% | 0.072 |
| 900 | 2.04 | 47% | 0.045 |

At 300 K the mean is 4 ± 3 W/(m K). That bar is the mean's alone, and covers the mesh and the range of the third-order constants, and the potential's difference from DFT. It doesn't cover the harmonic supercell's size, four-phonon scattering, the shift of frequencies with temperature or defects, which may matter more.

At 300 K ordering F2-230 conducts 3.75, 4.32 and 4.12 W/(m K) along its conventional axes a, b and c. Half of its particle part comes from mean free paths under 32 nm, and grains of 30 nm would bring the average over the orderings down to 2.47 W/(m K).

The error bar is the weighted mean of the orderings' own, which are 2.783 for ordering F2-230, 2.114 for ordering F2-133, 2.721 for ordering F2-36 and 3.314 for ordering S18. In ordering F2-230 a coarser mesh changes the value at 300 K by −22%, so it isn't converged to better than that. In ordering F2-133 a coarser mesh changes the value at 300 K by −18%, so it isn't converged to better than that. In ordering F2-36 a coarser mesh changes the value at 300 K by −23%, so it isn't converged to better than that. In ordering S18 a coarser mesh changes the value at 300 K by −26%, so it isn't converged to better than that. In ordering S18 a single mode and its images carry 18% of the particle part, which a finer mesh may change. With the force constants interpolated between the supercell's own wave vectors, ordering F2-230 has imaginary modes down to 0.62i THz, which are left out of any sum that meets them. At q = (1/12, 1/12, 1/6) in the conventional cell's reciprocal axes, interpolation gives 0.62i THz, and a supercell that holds that wave vector gives 0.45 THz. So that mode is an artefact of the interpolation. False softness tends to overstate the atoms' thermal motion, and makes other values that hang on the lowest modes less sure. With the force constants interpolated between the supercell's own wave vectors, ordering F2-133 has imaginary modes down to 0.50i THz, which are left out of any sum that meets them. At q = (−1/15, 1/15, 2/15) in the conventional cell's reciprocal axes, interpolation gives 0.50i THz, and a supercell that holds that wave vector gives 0.36 THz. So that mode is an artefact of the interpolation. False softness tends to overstate the atoms' thermal motion, and makes other values that hang on the lowest modes less sure. In the learned potential ordering F2-36 doesn't keep DFT's structure (C2). Relaxed and then shaken, it falls by a further 0.7 meV per atom to a distorted one (P1), and its phonons are those of that structure. With the force constants interpolated between the supercell's own wave vectors, ordering F2-36 has imaginary modes down to 0.50i THz, which are left out of any sum that meets them. At q = (0, 1/7, −1/7) in the conventional cell's reciprocal axes, interpolation gives 0.50i THz, and a supercell that holds that wave vector gives 0.39 THz. So that mode is an artefact of the interpolation. False softness tends to overstate the atoms' thermal motion, and makes other values that hang on the lowest modes less sure. With the force constants interpolated between the supercell's own wave vectors, ordering S18 has imaginary modes down to 0.97i THz, which are left out of any sum that meets them. At q = (−7/30, −1/30, −1/15) in the conventional cell's reciprocal axes, interpolation gives 0.97i THz, and a supercell that holds that wave vector gives 0.32 THz. So that mode is an artefact of the interpolation. False softness tends to overstate the atoms' thermal motion, and makes other values that hang on the lowest modes less sure. No separate long-range electric term is added to the phonons, so the splitting of longitudinal from transverse optical modes is missing at Γ and rough near it. The values are for a perfect crystal, and assume that the phase survives at each temperature.



## Local structure and the atoms' vibrations of polymorph F2

The phonons here are calculated in the learned interatomic potential that was used for the structure search.

Total scattering and X-ray absorption fine structure see distances between atoms, blurred by vibration. Neighbours tend to move together, so the blur is less than their separate motions would give. For two atoms joined by the unit vector d, the mean square relative displacement is σ² = d·U₁·d + d·U₂·d − 2⟨(d·u₁)(d·u₂)⟩, where U is an atom's own mean square displacement and the last term is summed over all the phonons with their phases.

Polymorph F2 is an ensemble of orderings. This covers ordering F2-230 (P1, 60 atoms), ordering F2-133 (P1, 60 atoms), ordering F2-36 (C2, 60 atoms) and ordering S18 (Cm, 30 atoms), which stand for 71%, 15%, 13% and 1% of its weight at 300 K, each for itself and for any uncalculated orderings that are assigned to it.

### Ordering F2-230

The phonons are the learned potential's, from a supercell of 3240 atoms and a mesh of 8×8×4 wave vectors. Distances are those of its static structure, with no thermal expansion.

#### Near contacts

Each row is a set of contacts that symmetry makes equal, in the first shell of its two elements. Two elements are listed if their shortest distance is within 1.25 times the larger of their nearest-neighbour distances. A shell ends at the widest gap in their distances that begins within 1.35 times the shortest. σ² is in Å². The last column is the share of the two atoms' separate motion at 300 K that their moving together removes.

| Pair | Length (Å) | In the primitive cell | σ² at 20 K | σ² at 100 K | σ² at 200 K | σ² at 300 K | σ² at 450 K | σ² at 600 K | Correlation |
| --- | --- | --- | --- | --- | --- | --- | --- | --- | --- |
| K–O | 2.727 | 1 | 0.0058 | 0.0064 | 0.0087 | 0.0117 | 0.0166 | 0.0217 | 23% |
| K–O | 2.727 | 1 | 0.0058 | 0.0063 | 0.0087 | 0.0116 | 0.0165 | 0.0216 | 23% |
| K–O | 2.727 | 1 | 0.0057 | 0.0063 | 0.0086 | 0.0115 | 0.0164 | 0.0214 | 22% |
| K–O | 2.730 | 1 | 0.0058 | 0.0063 | 0.0087 | 0.0117 | 0.0166 | 0.0216 | 22% |
| K–O | 2.735 | 1 | 0.0058 | 0.0064 | 0.0088 | 0.0118 | 0.0168 | 0.0220 | 22% |
| K–O | 2.743 | 1 | 0.0058 | 0.0064 | 0.0088 | 0.0119 | 0.0170 | 0.0222 | 21% |
| K–O | 2.746 | 1 | 0.0058 | 0.0064 | 0.0088 | 0.0119 | 0.0169 | 0.0220 | 20% |
| K–O | 2.747 | 1 | 0.0060 | 0.0066 | 0.0092 | 0.0124 | 0.0177 | 0.0231 | 21% |
| K–O | 2.748 | 1 | 0.0058 | 0.0065 | 0.0089 | 0.0120 | 0.0171 | 0.0223 | 20% |
| K–O | 2.754 | 1 | 0.0059 | 0.0065 | 0.0090 | 0.0122 | 0.0174 | 0.0228 | 20% |
| K–O | 2.762 | 1 | 0.0059 | 0.0065 | 0.0091 | 0.0123 | 0.0174 | 0.0228 | 18% |
| K–O | 2.767 | 1 | 0.0061 | 0.0068 | 0.0095 | 0.0129 | 0.0184 | 0.0241 | 19% |
| K–O | 2.820 | 1 | 0.0062 | 0.0069 | 0.0096 | 0.0131 | 0.0187 | 0.0245 | 17% |
| K–O | 2.820 | 1 | 0.0062 | 0.0069 | 0.0097 | 0.0133 | 0.0189 | 0.0248 | 18% |
| K–O | 2.821 | 1 | 0.0061 | 0.0068 | 0.0096 | 0.0130 | 0.0185 | 0.0243 | 17% |
| K–O | 2.822 | 1 | 0.0061 | 0.0069 | 0.0096 | 0.0130 | 0.0186 | 0.0244 | 17% |
| K–O | 2.823 | 1 | 0.0062 | 0.0069 | 0.0097 | 0.0132 | 0.0188 | 0.0247 | 17% |
| K–O | 2.830 | 1 | 0.0062 | 0.0069 | 0.0097 | 0.0132 | 0.0189 | 0.0247 | 16% |
| K–O | 2.831 | 1 | 0.0062 | 0.0070 | 0.0098 | 0.0134 | 0.0192 | 0.0251 | 16% |
| K–O | 2.831 | 1 | 0.0061 | 0.0069 | 0.0096 | 0.0131 | 0.0187 | 0.0245 | 17% |
| K–O | 2.833 | 1 | 0.0061 | 0.0068 | 0.0095 | 0.0129 | 0.0184 | 0.0241 | 16% |
| K–O | 2.834 | 1 | 0.0062 | 0.0069 | 0.0097 | 0.0132 | 0.0189 | 0.0248 | 15% |
| K–O | 2.835 | 1 | 0.0061 | 0.0069 | 0.0096 | 0.0131 | 0.0187 | 0.0245 | 16% |
| K–O | 2.835 | 1 | 0.0062 | 0.0070 | 0.0099 | 0.0135 | 0.0192 | 0.0252 | 16% |
| K–O | 2.835 | 1 | 0.0060 | 0.0068 | 0.0095 | 0.0129 | 0.0184 | 0.0240 | 16% |
| K–O | 2.836 | 1 | 0.0061 | 0.0069 | 0.0097 | 0.0131 | 0.0188 | 0.0246 | 16% |
| K–O | 2.843 | 1 | 0.0061 | 0.0069 | 0.0097 | 0.0132 | 0.0189 | 0.0247 | 15% |
| K–O | 2.843 | 1 | 0.0062 | 0.0069 | 0.0098 | 0.0133 | 0.0190 | 0.0249 | 15% |
| K–O | 2.843 | 1 | 0.0061 | 0.0069 | 0.0097 | 0.0132 | 0.0188 | 0.0247 | 15% |
| K–O | 2.848 | 1 | 0.0062 | 0.0070 | 0.0098 | 0.0134 | 0.0191 | 0.0250 | 15% |
| K–O | 2.851 | 1 | 0.0062 | 0.0069 | 0.0098 | 0.0133 | 0.0190 | 0.0249 | 15% |
| K–O | 2.853 | 1 | 0.0064 | 0.0072 | 0.0102 | 0.0140 | 0.0200 | 0.0262 | 14% |
| K–O | 2.855 | 1 | 0.0062 | 0.0070 | 0.0098 | 0.0134 | 0.0191 | 0.0250 | 14% |
| K–O | 2.856 | 1 | 0.0064 | 0.0072 | 0.0103 | 0.0141 | 0.0202 | 0.0264 | 14% |
| K–O | 2.865 | 1 | 0.0064 | 0.0073 | 0.0104 | 0.0142 | 0.0204 | 0.0268 | 13% |
| K–O | 2.868 | 1 | 0.0064 | 0.0073 | 0.0104 | 0.0143 | 0.0205 | 0.0269 | 14% |
| K–O | 2.937 | 1 | 0.0064 | 0.0072 | 0.0102 | 0.0140 | 0.0201 | 0.0263 | 10% |
| K–O | 2.939 | 1 | 0.0063 | 0.0072 | 0.0102 | 0.0139 | 0.0199 | 0.0261 | 9% |
| K–O | 2.940 | 1 | 0.0062 | 0.0071 | 0.0100 | 0.0137 | 0.0196 | 0.0257 | 9% |
| K–O | 2.945 | 1 | 0.0062 | 0.0070 | 0.0099 | 0.0135 | 0.0193 | 0.0252 | 9% |
| K–O | 2.947 | 1 | 0.0062 | 0.0071 | 0.0101 | 0.0137 | 0.0197 | 0.0258 | 9% |
| K–O | 2.951 | 1 | 0.0064 | 0.0072 | 0.0103 | 0.0141 | 0.0201 | 0.0264 | 8% |
| K–O | 2.952 | 1 | 0.0064 | 0.0073 | 0.0104 | 0.0143 | 0.0205 | 0.0269 | 9% |
| K–O | 2.953 | 1 | 0.0062 | 0.0070 | 0.0100 | 0.0137 | 0.0195 | 0.0256 | 8% |
| K–O | 2.958 | 1 | 0.0062 | 0.0071 | 0.0101 | 0.0139 | 0.0199 | 0.0260 | 9% |
| K–O | 2.968 | 1 | 0.0062 | 0.0071 | 0.0101 | 0.0138 | 0.0198 | 0.0259 | 8% |
| K–O | 2.973 | 1 | 0.0064 | 0.0074 | 0.0106 | 0.0145 | 0.0208 | 0.0273 | 8% |
| K–O | 2.986 | 1 | 0.0065 | 0.0074 | 0.0107 | 0.0146 | 0.0210 | 0.0275 | 7% |
| Rb–O | 2.771 | 1 | 0.0045 | 0.0050 | 0.0067 | 0.0089 | 0.0126 | 0.0164 | 28% |
| Rb–O | 2.780 | 1 | 0.0045 | 0.0050 | 0.0067 | 0.0089 | 0.0126 | 0.0165 | 27% |
| Rb–O | 2.780 | 1 | 0.0045 | 0.0050 | 0.0068 | 0.0090 | 0.0128 | 0.0166 | 27% |
| Rb–O | 2.781 | 1 | 0.0045 | 0.0050 | 0.0067 | 0.0089 | 0.0126 | 0.0165 | 27% |
| Rb–O | 2.791 | 1 | 0.0045 | 0.0050 | 0.0068 | 0.0091 | 0.0129 | 0.0168 | 26% |
| Rb–O | 2.799 | 1 | 0.0047 | 0.0052 | 0.0071 | 0.0096 | 0.0136 | 0.0177 | 26% |
| Rb–O | 2.802 | 1 | 0.0047 | 0.0052 | 0.0071 | 0.0096 | 0.0135 | 0.0177 | 25% |
| Rb–O | 2.803 | 1 | 0.0046 | 0.0051 | 0.0069 | 0.0093 | 0.0132 | 0.0172 | 25% |
| Rb–O | 2.804 | 1 | 0.0047 | 0.0052 | 0.0071 | 0.0096 | 0.0136 | 0.0177 | 25% |
| Rb–O | 2.808 | 1 | 0.0047 | 0.0052 | 0.0071 | 0.0096 | 0.0136 | 0.0177 | 24% |
| Rb–O | 2.810 | 1 | 0.0047 | 0.0053 | 0.0073 | 0.0098 | 0.0139 | 0.0181 | 26% |
| Rb–O | 2.816 | 1 | 0.0048 | 0.0053 | 0.0073 | 0.0099 | 0.0140 | 0.0183 | 25% |
| Rb–O | 2.844 | 1 | 0.0048 | 0.0053 | 0.0073 | 0.0098 | 0.0139 | 0.0182 | 24% |
| Rb–O | 2.847 | 1 | 0.0048 | 0.0053 | 0.0073 | 0.0098 | 0.0139 | 0.0182 | 24% |
| Rb–O | 2.847 | 1 | 0.0047 | 0.0053 | 0.0072 | 0.0097 | 0.0138 | 0.0180 | 24% |
| Rb–O | 2.848 | 1 | 0.0047 | 0.0052 | 0.0071 | 0.0096 | 0.0136 | 0.0177 | 24% |
| Rb–O | 2.851 | 1 | 0.0048 | 0.0053 | 0.0073 | 0.0098 | 0.0139 | 0.0182 | 23% |
| Rb–O | 2.852 | 1 | 0.0048 | 0.0053 | 0.0073 | 0.0098 | 0.0139 | 0.0182 | 23% |
| Rb–O | 2.852 | 1 | 0.0048 | 0.0053 | 0.0073 | 0.0098 | 0.0139 | 0.0182 | 23% |
| Rb–O | 2.854 | 1 | 0.0048 | 0.0054 | 0.0074 | 0.0099 | 0.0141 | 0.0184 | 23% |
| Rb–O | 2.856 | 1 | 0.0048 | 0.0054 | 0.0074 | 0.0100 | 0.0142 | 0.0185 | 23% |
| Rb–O | 2.860 | 1 | 0.0047 | 0.0053 | 0.0073 | 0.0098 | 0.0139 | 0.0181 | 23% |
| Rb–O | 2.863 | 1 | 0.0047 | 0.0053 | 0.0073 | 0.0098 | 0.0140 | 0.0183 | 23% |
| Rb–O | 2.864 | 1 | 0.0049 | 0.0055 | 0.0075 | 0.0102 | 0.0145 | 0.0190 | 23% |
| Rb–O | 2.876 | 1 | 0.0049 | 0.0055 | 0.0077 | 0.0104 | 0.0148 | 0.0193 | 22% |
| Rb–O | 2.878 | 1 | 0.0049 | 0.0056 | 0.0077 | 0.0105 | 0.0149 | 0.0195 | 22% |
| Rb–O | 2.878 | 1 | 0.0049 | 0.0055 | 0.0077 | 0.0104 | 0.0149 | 0.0194 | 22% |
| Rb–O | 2.879 | 1 | 0.0048 | 0.0054 | 0.0075 | 0.0101 | 0.0143 | 0.0187 | 21% |
| Rb–O | 2.880 | 1 | 0.0049 | 0.0055 | 0.0076 | 0.0103 | 0.0147 | 0.0192 | 22% |
| Rb–O | 2.881 | 1 | 0.0049 | 0.0056 | 0.0078 | 0.0105 | 0.0150 | 0.0197 | 21% |
| Rb–O | 2.881 | 1 | 0.0049 | 0.0055 | 0.0077 | 0.0104 | 0.0149 | 0.0195 | 21% |
| Rb–O | 2.882 | 1 | 0.0049 | 0.0055 | 0.0077 | 0.0105 | 0.0149 | 0.0195 | 21% |
| Rb–O | 2.886 | 1 | 0.0049 | 0.0055 | 0.0077 | 0.0105 | 0.0149 | 0.0195 | 21% |
| Rb–O | 2.886 | 1 | 0.0050 | 0.0056 | 0.0078 | 0.0106 | 0.0151 | 0.0198 | 22% |
| Rb–O | 2.887 | 1 | 0.0049 | 0.0056 | 0.0078 | 0.0106 | 0.0151 | 0.0198 | 21% |
| Rb–O | 2.891 | 1 | 0.0050 | 0.0056 | 0.0079 | 0.0107 | 0.0152 | 0.0199 | 21% |
| Rb–O | 2.932 | 1 | 0.0048 | 0.0054 | 0.0075 | 0.0102 | 0.0145 | 0.0190 | 17% |
| Rb–O | 2.937 | 1 | 0.0049 | 0.0056 | 0.0078 | 0.0106 | 0.0151 | 0.0198 | 17% |
| Rb–O | 2.938 | 1 | 0.0049 | 0.0056 | 0.0078 | 0.0105 | 0.0150 | 0.0196 | 16% |
| Rb–O | 2.939 | 1 | 0.0049 | 0.0056 | 0.0078 | 0.0105 | 0.0150 | 0.0197 | 16% |
| Rb–O | 2.945 | 1 | 0.0049 | 0.0056 | 0.0079 | 0.0107 | 0.0152 | 0.0200 | 16% |
| Rb–O | 2.956 | 1 | 0.0050 | 0.0057 | 0.0081 | 0.0110 | 0.0156 | 0.0205 | 16% |
| Rb–O | 2.962 | 1 | 0.0048 | 0.0056 | 0.0078 | 0.0106 | 0.0151 | 0.0197 | 15% |
| Rb–O | 2.970 | 1 | 0.0050 | 0.0057 | 0.0080 | 0.0109 | 0.0156 | 0.0204 | 14% |
| Rb–O | 2.972 | 1 | 0.0050 | 0.0057 | 0.0081 | 0.0110 | 0.0157 | 0.0205 | 14% |
| Rb–O | 2.974 | 1 | 0.0050 | 0.0058 | 0.0082 | 0.0111 | 0.0159 | 0.0208 | 15% |
| Rb–O | 2.977 | 1 | 0.0050 | 0.0057 | 0.0080 | 0.0109 | 0.0156 | 0.0204 | 14% |
| Rb–O | 2.980 | 1 | 0.0050 | 0.0058 | 0.0082 | 0.0111 | 0.0159 | 0.0208 | 15% |
| Nb–O | 1.862 | 1 | 0.0020 | 0.0020 | 0.0022 | 0.0024 | 0.0030 | 0.0036 | 68% |
| Nb–O | 1.866 | 1 | 0.0020 | 0.0021 | 0.0022 | 0.0025 | 0.0031 | 0.0038 | 66% |
| Nb–O | 1.866 | 1 | 0.0020 | 0.0020 | 0.0022 | 0.0025 | 0.0031 | 0.0038 | 66% |
| Nb–O | 1.866 | 1 | 0.0020 | 0.0020 | 0.0022 | 0.0025 | 0.0030 | 0.0037 | 67% |
| Nb–O | 1.867 | 1 | 0.0020 | 0.0020 | 0.0022 | 0.0025 | 0.0030 | 0.0037 | 67% |
| Nb–O | 1.867 | 1 | 0.0020 | 0.0021 | 0.0022 | 0.0025 | 0.0031 | 0.0037 | 67% |
| Nb–O | 1.868 | 1 | 0.0020 | 0.0021 | 0.0022 | 0.0025 | 0.0031 | 0.0037 | 66% |
| Nb–O | 1.868 | 1 | 0.0020 | 0.0021 | 0.0022 | 0.0025 | 0.0031 | 0.0038 | 67% |
| Nb–O | 1.869 | 1 | 0.0020 | 0.0021 | 0.0022 | 0.0025 | 0.0031 | 0.0038 | 66% |
| Nb–O | 1.869 | 1 | 0.0020 | 0.0021 | 0.0022 | 0.0025 | 0.0031 | 0.0038 | 66% |
| Nb–O | 1.869 | 1 | 0.0020 | 0.0021 | 0.0022 | 0.0025 | 0.0031 | 0.0038 | 65% |
| Nb–O | 1.869 | 1 | 0.0020 | 0.0021 | 0.0022 | 0.0025 | 0.0031 | 0.0038 | 65% |
| Nb–O | 1.871 | 1 | 0.0020 | 0.0021 | 0.0022 | 0.0025 | 0.0031 | 0.0038 | 65% |
| Nb–O | 1.872 | 1 | 0.0021 | 0.0021 | 0.0023 | 0.0025 | 0.0031 | 0.0039 | 66% |
| Nb–O | 1.872 | 1 | 0.0020 | 0.0021 | 0.0022 | 0.0025 | 0.0031 | 0.0038 | 66% |
| Nb–O | 1.873 | 1 | 0.0021 | 0.0021 | 0.0022 | 0.0025 | 0.0031 | 0.0038 | 67% |
| Nb–O | 1.873 | 1 | 0.0021 | 0.0021 | 0.0023 | 0.0026 | 0.0032 | 0.0039 | 66% |
| Nb–O | 1.874 | 1 | 0.0021 | 0.0021 | 0.0023 | 0.0026 | 0.0032 | 0.0039 | 66% |
| Nb–O | 1.874 | 1 | 0.0021 | 0.0021 | 0.0023 | 0.0026 | 0.0032 | 0.0040 | 64% |
| Nb–O | 1.874 | 1 | 0.0021 | 0.0021 | 0.0023 | 0.0026 | 0.0032 | 0.0040 | 64% |
| Nb–O | 1.875 | 1 | 0.0021 | 0.0021 | 0.0023 | 0.0026 | 0.0032 | 0.0039 | 65% |
| Nb–O | 1.877 | 1 | 0.0021 | 0.0021 | 0.0023 | 0.0026 | 0.0032 | 0.0040 | 67% |
| Nb–O | 1.877 | 1 | 0.0021 | 0.0021 | 0.0023 | 0.0026 | 0.0032 | 0.0039 | 66% |
| Nb–O | 1.877 | 1 | 0.0021 | 0.0021 | 0.0023 | 0.0026 | 0.0033 | 0.0040 | 64% |
| Nb–O | 1.877 | 1 | 0.0021 | 0.0021 | 0.0023 | 0.0026 | 0.0032 | 0.0040 | 66% |
| Nb–O | 1.880 | 1 | 0.0021 | 0.0021 | 0.0023 | 0.0026 | 0.0033 | 0.0040 | 65% |
| Nb–O | 1.880 | 1 | 0.0021 | 0.0021 | 0.0023 | 0.0026 | 0.0033 | 0.0040 | 66% |
| Nb–O | 1.881 | 1 | 0.0021 | 0.0022 | 0.0023 | 0.0027 | 0.0033 | 0.0041 | 64% |
| Nb–O | 1.881 | 1 | 0.0021 | 0.0022 | 0.0023 | 0.0026 | 0.0033 | 0.0041 | 65% |
| Nb–O | 1.882 | 1 | 0.0021 | 0.0022 | 0.0024 | 0.0027 | 0.0034 | 0.0041 | 64% |
| Nb–O | 1.882 | 1 | 0.0021 | 0.0022 | 0.0024 | 0.0027 | 0.0034 | 0.0041 | 64% |
| Nb–O | 1.883 | 1 | 0.0021 | 0.0022 | 0.0024 | 0.0027 | 0.0034 | 0.0041 | 64% |
| Nb–O | 1.885 | 1 | 0.0022 | 0.0022 | 0.0024 | 0.0027 | 0.0034 | 0.0042 | 64% |
| Nb–O | 1.886 | 1 | 0.0022 | 0.0022 | 0.0024 | 0.0027 | 0.0034 | 0.0042 | 64% |
| Nb–O | 1.887 | 1 | 0.0022 | 0.0022 | 0.0024 | 0.0028 | 0.0035 | 0.0043 | 64% |
| Nb–O | 1.889 | 1 | 0.0022 | 0.0022 | 0.0024 | 0.0028 | 0.0035 | 0.0043 | 63% |
| Nb–O | 2.167 | 1 | 0.0029 | 0.0032 | 0.0040 | 0.0052 | 0.0070 | 0.0090 | 28% |
| Nb–O | 2.170 | 1 | 0.0029 | 0.0031 | 0.0040 | 0.0050 | 0.0069 | 0.0088 | 29% |
| Nb–O | 2.172 | 1 | 0.0029 | 0.0032 | 0.0041 | 0.0052 | 0.0071 | 0.0091 | 27% |
| Nb–O | 2.175 | 1 | 0.0030 | 0.0033 | 0.0042 | 0.0054 | 0.0074 | 0.0095 | 26% |
| Nb–O | 2.175 | 1 | 0.0030 | 0.0033 | 0.0042 | 0.0054 | 0.0074 | 0.0095 | 25% |
| Nb–O | 2.178 | 1 | 0.0029 | 0.0032 | 0.0040 | 0.0051 | 0.0070 | 0.0090 | 29% |
| Nb–O | 2.179 | 1 | 0.0030 | 0.0033 | 0.0042 | 0.0054 | 0.0073 | 0.0094 | 25% |
| Nb–O | 2.180 | 1 | 0.0029 | 0.0032 | 0.0041 | 0.0053 | 0.0072 | 0.0093 | 28% |
| Nb–O | 2.181 | 1 | 0.0030 | 0.0033 | 0.0042 | 0.0054 | 0.0074 | 0.0095 | 24% |
| Nb–O | 2.183 | 1 | 0.0030 | 0.0033 | 0.0043 | 0.0056 | 0.0076 | 0.0098 | 25% |
| Nb–O | 2.185 | 1 | 0.0030 | 0.0033 | 0.0042 | 0.0054 | 0.0074 | 0.0095 | 25% |
| Nb–O | 2.187 | 1 | 0.0030 | 0.0033 | 0.0042 | 0.0054 | 0.0074 | 0.0095 | 26% |
| Nb–O | 2.188 | 1 | 0.0030 | 0.0033 | 0.0042 | 0.0054 | 0.0074 | 0.0095 | 26% |
| Nb–O | 2.188 | 1 | 0.0030 | 0.0033 | 0.0043 | 0.0056 | 0.0077 | 0.0099 | 24% |
| Nb–O | 2.190 | 1 | 0.0030 | 0.0034 | 0.0044 | 0.0056 | 0.0077 | 0.0099 | 22% |
| Nb–O | 2.191 | 1 | 0.0030 | 0.0034 | 0.0044 | 0.0056 | 0.0077 | 0.0099 | 22% |
| Nb–O | 2.191 | 1 | 0.0030 | 0.0033 | 0.0042 | 0.0055 | 0.0075 | 0.0096 | 25% |
| Nb–O | 2.193 | 1 | 0.0030 | 0.0034 | 0.0043 | 0.0056 | 0.0077 | 0.0099 | 23% |
| Nb–O | 2.195 | 1 | 0.0030 | 0.0034 | 0.0044 | 0.0056 | 0.0077 | 0.0100 | 24% |
| Nb–O | 2.196 | 1 | 0.0030 | 0.0033 | 0.0043 | 0.0055 | 0.0076 | 0.0098 | 23% |
| Nb–O | 2.198 | 1 | 0.0031 | 0.0034 | 0.0044 | 0.0057 | 0.0078 | 0.0100 | 23% |
| Nb–O | 2.198 | 1 | 0.0031 | 0.0034 | 0.0044 | 0.0056 | 0.0077 | 0.0099 | 23% |
| Nb–O | 2.199 | 1 | 0.0030 | 0.0034 | 0.0043 | 0.0056 | 0.0077 | 0.0099 | 22% |
| Nb–O | 2.200 | 1 | 0.0031 | 0.0034 | 0.0044 | 0.0057 | 0.0079 | 0.0102 | 22% |
| Nb–O | 2.200 | 1 | 0.0031 | 0.0035 | 0.0045 | 0.0058 | 0.0080 | 0.0103 | 22% |
| Nb–O | 2.202 | 1 | 0.0031 | 0.0034 | 0.0045 | 0.0058 | 0.0079 | 0.0102 | 21% |
| Nb–O | 2.202 | 1 | 0.0031 | 0.0034 | 0.0044 | 0.0057 | 0.0079 | 0.0102 | 22% |
| Nb–O | 2.203 | 1 | 0.0031 | 0.0035 | 0.0046 | 0.0059 | 0.0082 | 0.0106 | 20% |
| Nb–O | 2.206 | 1 | 0.0031 | 0.0034 | 0.0044 | 0.0057 | 0.0079 | 0.0102 | 22% |
| Nb–O | 2.209 | 1 | 0.0031 | 0.0035 | 0.0046 | 0.0059 | 0.0081 | 0.0105 | 21% |
| Nb–O | 2.211 | 1 | 0.0032 | 0.0035 | 0.0046 | 0.0060 | 0.0084 | 0.0108 | 18% |
| Nb–O | 2.211 | 1 | 0.0031 | 0.0034 | 0.0045 | 0.0058 | 0.0080 | 0.0103 | 21% |
| Nb–O | 2.213 | 1 | 0.0031 | 0.0035 | 0.0046 | 0.0060 | 0.0083 | 0.0107 | 20% |
| Nb–O | 2.216 | 1 | 0.0032 | 0.0035 | 0.0047 | 0.0060 | 0.0084 | 0.0108 | 19% |
| Nb–O | 2.219 | 1 | 0.0032 | 0.0036 | 0.0047 | 0.0061 | 0.0085 | 0.0110 | 18% |
| Nb–O | 2.226 | 1 | 0.0032 | 0.0036 | 0.0048 | 0.0062 | 0.0086 | 0.0111 | 18% |
| Tl–O | 2.740 | 1 | 0.0047 | 0.0059 | 0.0087 | 0.0121 | 0.0174 | 0.0229 | 17% |
| Tl–O | 2.745 | 1 | 0.0047 | 0.0059 | 0.0088 | 0.0122 | 0.0176 | 0.0232 | 18% |
| Tl–O | 2.753 | 1 | 0.0047 | 0.0059 | 0.0088 | 0.0122 | 0.0176 | 0.0231 | 18% |
| Tl–O | 2.755 | 1 | 0.0046 | 0.0058 | 0.0087 | 0.0120 | 0.0172 | 0.0226 | 18% |
| Tl–O | 2.762 | 1 | 0.0046 | 0.0059 | 0.0088 | 0.0122 | 0.0175 | 0.0230 | 17% |
| Tl–O | 2.765 | 1 | 0.0046 | 0.0058 | 0.0087 | 0.0120 | 0.0173 | 0.0227 | 18% |
| Tl–O | 2.769 | 1 | 0.0046 | 0.0059 | 0.0087 | 0.0121 | 0.0174 | 0.0228 | 17% |
| Tl–O | 2.777 | 1 | 0.0048 | 0.0061 | 0.0091 | 0.0126 | 0.0182 | 0.0239 | 17% |
| Tl–O | 2.782 | 1 | 0.0048 | 0.0060 | 0.0090 | 0.0125 | 0.0181 | 0.0237 | 18% |
| Tl–O | 2.783 | 1 | 0.0046 | 0.0059 | 0.0089 | 0.0123 | 0.0177 | 0.0233 | 16% |
| Tl–O | 2.787 | 1 | 0.0048 | 0.0061 | 0.0091 | 0.0127 | 0.0183 | 0.0241 | 16% |
| Tl–O | 2.789 | 1 | 0.0048 | 0.0062 | 0.0092 | 0.0128 | 0.0185 | 0.0244 | 17% |
| Tl–O | 2.854 | 1 | 0.0048 | 0.0061 | 0.0092 | 0.0127 | 0.0184 | 0.0241 | 17% |
| Tl–O | 2.856 | 1 | 0.0048 | 0.0062 | 0.0093 | 0.0129 | 0.0186 | 0.0244 | 17% |
| Tl–O | 2.859 | 1 | 0.0048 | 0.0061 | 0.0091 | 0.0127 | 0.0183 | 0.0241 | 17% |
| Tl–O | 2.860 | 1 | 0.0047 | 0.0060 | 0.0091 | 0.0126 | 0.0181 | 0.0238 | 16% |
| Tl–O | 2.863 | 1 | 0.0047 | 0.0060 | 0.0090 | 0.0125 | 0.0181 | 0.0237 | 16% |
| Tl–O | 2.867 | 1 | 0.0046 | 0.0060 | 0.0089 | 0.0124 | 0.0179 | 0.0235 | 16% |
| Tl–O | 2.867 | 1 | 0.0048 | 0.0062 | 0.0094 | 0.0130 | 0.0188 | 0.0247 | 16% |
| Tl–O | 2.870 | 1 | 0.0047 | 0.0061 | 0.0091 | 0.0126 | 0.0183 | 0.0240 | 16% |
| Tl–O | 2.876 | 1 | 0.0049 | 0.0063 | 0.0095 | 0.0133 | 0.0192 | 0.0253 | 16% |
| Tl–O | 2.878 | 1 | 0.0048 | 0.0062 | 0.0094 | 0.0130 | 0.0188 | 0.0247 | 16% |
| Tl–O | 2.878 | 1 | 0.0047 | 0.0060 | 0.0091 | 0.0126 | 0.0182 | 0.0239 | 16% |
| Tl–O | 2.879 | 1 | 0.0046 | 0.0060 | 0.0090 | 0.0124 | 0.0179 | 0.0236 | 15% |
| Tl–O | 2.881 | 1 | 0.0047 | 0.0060 | 0.0091 | 0.0126 | 0.0182 | 0.0239 | 15% |
| Tl–O | 2.882 | 1 | 0.0047 | 0.0061 | 0.0092 | 0.0128 | 0.0185 | 0.0244 | 15% |
| Tl–O | 2.883 | 1 | 0.0047 | 0.0061 | 0.0092 | 0.0128 | 0.0185 | 0.0244 | 15% |
| Tl–O | 2.890 | 1 | 0.0048 | 0.0062 | 0.0094 | 0.0131 | 0.0189 | 0.0249 | 15% |
| Tl–O | 2.892 | 1 | 0.0049 | 0.0063 | 0.0095 | 0.0132 | 0.0191 | 0.0251 | 15% |
| Tl–O | 2.896 | 1 | 0.0049 | 0.0064 | 0.0097 | 0.0136 | 0.0196 | 0.0258 | 15% |
| Tl–O | 2.897 | 1 | 0.0049 | 0.0063 | 0.0095 | 0.0132 | 0.0191 | 0.0251 | 15% |
| Tl–O | 2.898 | 1 | 0.0049 | 0.0064 | 0.0098 | 0.0136 | 0.0197 | 0.0260 | 15% |
| Tl–O | 2.901 | 1 | 0.0049 | 0.0063 | 0.0095 | 0.0133 | 0.0192 | 0.0253 | 15% |
| Tl–O | 2.903 | 1 | 0.0049 | 0.0063 | 0.0095 | 0.0132 | 0.0192 | 0.0252 | 15% |
| Tl–O | 2.908 | 1 | 0.0049 | 0.0063 | 0.0095 | 0.0133 | 0.0192 | 0.0252 | 15% |
| Tl–O | 2.911 | 1 | 0.0049 | 0.0064 | 0.0098 | 0.0137 | 0.0198 | 0.0260 | 14% |
| Tl–O | 2.988 | 1 | 0.0048 | 0.0062 | 0.0093 | 0.0129 | 0.0186 | 0.0244 | 12% |
| Tl–O | 2.995 | 1 | 0.0046 | 0.0060 | 0.0090 | 0.0124 | 0.0179 | 0.0236 | 12% |
| Tl–O | 2.996 | 1 | 0.0046 | 0.0060 | 0.0090 | 0.0126 | 0.0181 | 0.0238 | 12% |
| Tl–O | 2.996 | 1 | 0.0046 | 0.0059 | 0.0089 | 0.0124 | 0.0179 | 0.0235 | 12% |
| Tl–O | 2.997 | 1 | 0.0046 | 0.0059 | 0.0089 | 0.0123 | 0.0177 | 0.0233 | 12% |
| Tl–O | 2.997 | 1 | 0.0048 | 0.0062 | 0.0094 | 0.0131 | 0.0189 | 0.0248 | 12% |
| Tl–O | 3.013 | 1 | 0.0048 | 0.0062 | 0.0094 | 0.0130 | 0.0188 | 0.0247 | 11% |
| Tl–O | 3.020 | 1 | 0.0047 | 0.0061 | 0.0093 | 0.0129 | 0.0186 | 0.0245 | 12% |
| Tl–O | 3.031 | 1 | 0.0048 | 0.0063 | 0.0095 | 0.0132 | 0.0191 | 0.0251 | 11% |
| Tl–O | 3.032 | 1 | 0.0047 | 0.0061 | 0.0092 | 0.0128 | 0.0185 | 0.0244 | 12% |
| Tl–O | 3.033 | 1 | 0.0048 | 0.0062 | 0.0094 | 0.0131 | 0.0190 | 0.0250 | 12% |
| Tl–O | 3.033 | 1 | 0.0047 | 0.0061 | 0.0092 | 0.0128 | 0.0185 | 0.0244 | 12% |
| K–Nb | 3.399 | 1 | 0.0031 | 0.0037 | 0.0055 | 0.0077 | 0.0112 | 0.0148 | 24% |
| K–Nb | 3.403 | 1 | 0.0032 | 0.0037 | 0.0056 | 0.0079 | 0.0114 | 0.0150 | 24% |
| K–Nb | 3.407 | 1 | 0.0032 | 0.0038 | 0.0057 | 0.0080 | 0.0116 | 0.0153 | 23% |
| K–Nb | 3.410 | 1 | 0.0032 | 0.0038 | 0.0057 | 0.0080 | 0.0115 | 0.0152 | 23% |
| K–Nb | 3.447 | 1 | 0.0032 | 0.0038 | 0.0058 | 0.0082 | 0.0119 | 0.0156 | 28% |
| K–Nb | 3.449 | 1 | 0.0032 | 0.0038 | 0.0057 | 0.0080 | 0.0116 | 0.0152 | 28% |
| K–Nb | 3.450 | 1 | 0.0032 | 0.0038 | 0.0057 | 0.0080 | 0.0117 | 0.0154 | 28% |
| K–Nb | 3.451 | 1 | 0.0032 | 0.0038 | 0.0057 | 0.0080 | 0.0117 | 0.0154 | 27% |
| K–Nb | 3.453 | 1 | 0.0032 | 0.0039 | 0.0059 | 0.0082 | 0.0119 | 0.0157 | 27% |
| K–Nb | 3.454 | 1 | 0.0032 | 0.0039 | 0.0059 | 0.0082 | 0.0120 | 0.0158 | 28% |
| K–Nb | 3.456 | 1 | 0.0032 | 0.0038 | 0.0058 | 0.0081 | 0.0118 | 0.0156 | 28% |
| K–Nb | 3.458 | 1 | 0.0033 | 0.0039 | 0.0059 | 0.0083 | 0.0121 | 0.0160 | 28% |
| K–Nb | 3.460 | 1 | 0.0032 | 0.0039 | 0.0059 | 0.0082 | 0.0120 | 0.0158 | 27% |
| K–Nb | 3.461 | 1 | 0.0033 | 0.0039 | 0.0059 | 0.0083 | 0.0121 | 0.0159 | 27% |
| K–Nb | 3.464 | 1 | 0.0033 | 0.0039 | 0.0059 | 0.0083 | 0.0120 | 0.0158 | 27% |
| K–Nb | 3.467 | 1 | 0.0033 | 0.0039 | 0.0060 | 0.0084 | 0.0122 | 0.0161 | 26% |
| K–Nb | 3.523 | 1 | 0.0033 | 0.0039 | 0.0059 | 0.0083 | 0.0120 | 0.0158 | 26% |
| K–Nb | 3.523 | 1 | 0.0032 | 0.0039 | 0.0059 | 0.0082 | 0.0119 | 0.0157 | 26% |
| K–Nb | 3.523 | 1 | 0.0033 | 0.0039 | 0.0059 | 0.0083 | 0.0121 | 0.0159 | 25% |
| K–Nb | 3.526 | 1 | 0.0033 | 0.0040 | 0.0060 | 0.0085 | 0.0123 | 0.0162 | 26% |
| K–Nb | 3.528 | 1 | 0.0033 | 0.0040 | 0.0061 | 0.0085 | 0.0124 | 0.0163 | 26% |
| K–Nb | 3.530 | 1 | 0.0033 | 0.0040 | 0.0061 | 0.0085 | 0.0124 | 0.0163 | 25% |
| K–Nb | 3.530 | 1 | 0.0033 | 0.0040 | 0.0061 | 0.0085 | 0.0124 | 0.0163 | 25% |
| K–Nb | 3.530 | 1 | 0.0033 | 0.0039 | 0.0060 | 0.0084 | 0.0122 | 0.0161 | 26% |
| K–Nb | 3.530 | 1 | 0.0033 | 0.0039 | 0.0060 | 0.0085 | 0.0123 | 0.0162 | 26% |
| K–Nb | 3.531 | 1 | 0.0033 | 0.0040 | 0.0061 | 0.0085 | 0.0124 | 0.0163 | 25% |
| K–Nb | 3.532 | 1 | 0.0033 | 0.0039 | 0.0060 | 0.0085 | 0.0123 | 0.0162 | 25% |
| K–Nb | 3.533 | 1 | 0.0033 | 0.0039 | 0.0060 | 0.0084 | 0.0122 | 0.0161 | 24% |
| K–Nb | 3.618 | 1 | 0.0033 | 0.0039 | 0.0060 | 0.0084 | 0.0122 | 0.0161 | 20% |
| K–Nb | 3.618 | 1 | 0.0033 | 0.0039 | 0.0060 | 0.0084 | 0.0122 | 0.0161 | 20% |
| K–Nb | 3.619 | 1 | 0.0033 | 0.0039 | 0.0059 | 0.0083 | 0.0121 | 0.0159 | 20% |
| K–Nb | 3.624 | 1 | 0.0033 | 0.0039 | 0.0059 | 0.0083 | 0.0121 | 0.0159 | 20% |
| Rb–Nb | 3.394 | 1 | 0.0021 | 0.0026 | 0.0040 | 0.0057 | 0.0083 | 0.0110 | 30% |
| Rb–Nb | 3.395 | 1 | 0.0021 | 0.0026 | 0.0040 | 0.0057 | 0.0082 | 0.0109 | 30% |
| Rb–Nb | 3.400 | 1 | 0.0021 | 0.0026 | 0.0041 | 0.0057 | 0.0084 | 0.0110 | 30% |
| Rb–Nb | 3.413 | 1 | 0.0021 | 0.0027 | 0.0042 | 0.0059 | 0.0087 | 0.0114 | 30% |
| Rb–Nb | 3.455 | 1 | 0.0021 | 0.0027 | 0.0042 | 0.0060 | 0.0087 | 0.0115 | 33% |
| Rb–Nb | 3.461 | 1 | 0.0021 | 0.0027 | 0.0042 | 0.0059 | 0.0086 | 0.0114 | 34% |
| Rb–Nb | 3.463 | 1 | 0.0021 | 0.0027 | 0.0042 | 0.0060 | 0.0087 | 0.0115 | 34% |
| Rb–Nb | 3.466 | 1 | 0.0021 | 0.0027 | 0.0042 | 0.0060 | 0.0087 | 0.0115 | 34% |
| Rb–Nb | 3.466 | 1 | 0.0021 | 0.0027 | 0.0042 | 0.0059 | 0.0087 | 0.0114 | 34% |
| Rb–Nb | 3.467 | 1 | 0.0021 | 0.0027 | 0.0042 | 0.0060 | 0.0087 | 0.0115 | 33% |
| Rb–Nb | 3.468 | 1 | 0.0021 | 0.0027 | 0.0042 | 0.0060 | 0.0088 | 0.0116 | 33% |
| Rb–Nb | 3.469 | 1 | 0.0022 | 0.0027 | 0.0043 | 0.0061 | 0.0089 | 0.0117 | 33% |
| Rb–Nb | 3.474 | 1 | 0.0022 | 0.0027 | 0.0043 | 0.0061 | 0.0089 | 0.0117 | 33% |
| Rb–Nb | 3.475 | 1 | 0.0022 | 0.0027 | 0.0043 | 0.0062 | 0.0090 | 0.0119 | 33% |
| Rb–Nb | 3.481 | 1 | 0.0022 | 0.0028 | 0.0044 | 0.0062 | 0.0091 | 0.0120 | 33% |
| Rb–Nb | 3.486 | 1 | 0.0022 | 0.0028 | 0.0044 | 0.0062 | 0.0091 | 0.0120 | 31% |
| Rb–Nb | 3.546 | 1 | 0.0022 | 0.0028 | 0.0044 | 0.0063 | 0.0092 | 0.0121 | 31% |
| Rb–Nb | 3.546 | 1 | 0.0022 | 0.0028 | 0.0044 | 0.0063 | 0.0092 | 0.0122 | 31% |
| Rb–Nb | 3.550 | 1 | 0.0022 | 0.0028 | 0.0044 | 0.0063 | 0.0092 | 0.0121 | 31% |
| Rb–Nb | 3.552 | 1 | 0.0022 | 0.0028 | 0.0044 | 0.0062 | 0.0091 | 0.0120 | 30% |
| Rb–Nb | 3.553 | 1 | 0.0022 | 0.0028 | 0.0044 | 0.0063 | 0.0091 | 0.0121 | 31% |
| Rb–Nb | 3.554 | 1 | 0.0022 | 0.0028 | 0.0044 | 0.0063 | 0.0092 | 0.0121 | 30% |
| Rb–Nb | 3.554 | 1 | 0.0022 | 0.0028 | 0.0044 | 0.0063 | 0.0092 | 0.0121 | 30% |
| Rb–Nb | 3.554 | 1 | 0.0022 | 0.0028 | 0.0044 | 0.0063 | 0.0091 | 0.0121 | 31% |
| Rb–Nb | 3.554 | 1 | 0.0022 | 0.0028 | 0.0044 | 0.0062 | 0.0091 | 0.0120 | 31% |
| Rb–Nb | 3.556 | 1 | 0.0022 | 0.0028 | 0.0045 | 0.0064 | 0.0094 | 0.0124 | 29% |
| Rb–Nb | 3.560 | 1 | 0.0022 | 0.0028 | 0.0045 | 0.0064 | 0.0093 | 0.0123 | 30% |
| Rb–Nb | 3.566 | 1 | 0.0022 | 0.0028 | 0.0045 | 0.0064 | 0.0094 | 0.0124 | 30% |
| Rb–Nb | 3.651 | 1 | 0.0022 | 0.0028 | 0.0045 | 0.0064 | 0.0093 | 0.0123 | 24% |
| Rb–Nb | 3.652 | 1 | 0.0022 | 0.0028 | 0.0044 | 0.0063 | 0.0092 | 0.0121 | 25% |
| Rb–Nb | 3.654 | 1 | 0.0022 | 0.0028 | 0.0044 | 0.0062 | 0.0090 | 0.0119 | 24% |
| Rb–Nb | 3.655 | 1 | 0.0022 | 0.0028 | 0.0044 | 0.0063 | 0.0092 | 0.0122 | 24% |

Where a shell is narrow, a measurement sees its thermal σ² and the static variance of its lengths added together. By kind, and split at any gap of over 0.2 Å, these are:

| Pair | Contacts in the primitive cell | Mean length (Å) | Static variance (Å²) | Thermal σ² at 20 K (Å²) | At 300 K | Range of lengths (Å) | Range of σ² at 300 K |
| --- | --- | --- | --- | --- | --- | --- | --- |
| K–O | 48 | 2.844 | 0.0058 | 0.0061 | 0.0132 | 2.727 to 2.986 | 0.0115 to 0.0146 |
| Rb–O | 48 | 2.872 | 0.0035 | 0.0048 | 0.0101 | 2.771 to 2.980 | 0.0089 to 0.0111 |
| Nb–O from 1.86 Å | 36 | 1.875 | 0.0000 | 0.0021 | 0.0026 | 1.862 to 1.889 | 0.0024 to 0.0028 |
| Nb–O from 2.17 Å | 36 | 2.194 | 0.0002 | 0.0030 | 0.0056 | 2.167 to 2.226 | 0.0050 to 0.0062 |
| Tl–O | 48 | 2.885 | 0.0077 | 0.0047 | 0.0128 | 2.740 to 3.033 | 0.0120 to 0.0137 |
| K–Nb | 32 | 3.497 | 0.0040 | 0.0032 | 0.0083 | 3.399 to 3.624 | 0.0077 to 0.0085 |
| Rb–Nb | 32 | 3.515 | 0.0054 | 0.0022 | 0.0061 | 3.394 to 3.655 | 0.0057 to 0.0064 |

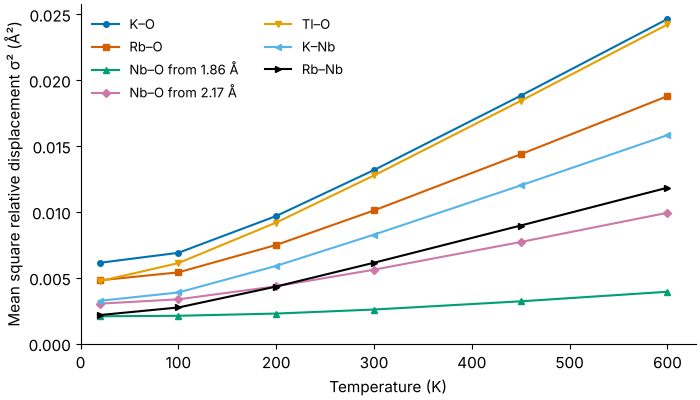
The mean σ² of each kind of near contact in ordering F2-230. A stiff bond has a small value that rises slowly.

#### Pair distribution

Every pair within 13.5 Å adds a Gaussian of variance σ² at its distance. With ρᵢⱼ(r) the pairs of two elements per Å and per atom, each counted from both of its atoms, ρ the atoms per Å³ and w an element's weight, G(r) = Σ wᵢ·wⱼ·ρᵢⱼ(r)/(⟨w⟩²·r) − 4πr·ρ. Here ρ = 1/13.290. For X-rays w is taken as the atomic number, and for neutrons it is the natural element's scattering length in pymatgen's table. At 300 K, in 1/Å²:

| r (Å) | X-rays | neutrons |
| --- | --- | --- |
| 1.20 | −1.13 | −1.13 |
| 1.30 | −1.23 | −1.23 |
| 1.40 | −1.32 | −1.32 |
| 1.50 | −1.42 | −1.42 |
| 1.60 | −1.51 | −1.51 |
| 1.70 | −1.60 | −1.59 |
| 1.80 | −0.50 | 0.22 |
| 1.90 | 1.11 | 2.83 |
| 2.00 | −1.65 | −1.51 |
| 2.10 | −1.04 | −0.48 |
| 2.20 | −0.18 | 0.95 |
| 2.30 | −1.49 | −1.08 |
| 2.40 | −2.22 | −2.19 |
| 2.50 | −2.29 | −2.27 |
| 2.60 | −1.94 | −1.71 |
| 2.70 | −0.60 | 1.20 |
| 2.80 | 1.42 | 7.04 |
| 2.90 | 1.58 | 7.55 |
| 3.00 | −0.30 | 2.11 |
| 3.10 | −1.99 | −1.56 |
| 3.20 | −2.69 | −2.73 |
| 3.30 | −1.36 | −2.52 |
| 3.40 | 4.83 | −0.66 |
| 3.50 | 9.88 | 0.78 |
| 3.60 | 5.41 | −0.67 |
| 3.70 | −0.83 | −2.62 |
| 3.80 | −2.80 | −3.13 |
| 3.90 | −1.12 | −1.96 |
| 4.00 | 5.42 | 1.69 |
| 4.10 | 5.09 | 1.55 |
| 4.20 | −1.08 | −1.52 |
| 4.30 | −1.96 | −1.02 |
| 4.40 | −1.42 | 0.18 |
| 4.50 | −1.26 | 0.51 |
| 4.60 | −1.61 | 0.02 |
| 4.70 | −1.55 | 0.35 |
| 4.80 | −0.69 | 2.75 |
| 4.90 | 0.20 | 5.97 |
| 5.00 | −0.20 | 5.64 |
| 5.10 | −1.93 | 1.25 |
| 5.20 | −3.75 | −2.87 |
| 5.30 | −4.75 | −4.62 |
| 5.40 | −4.96 | −4.98 |
| 5.50 | −4.19 | −4.45 |
| 5.60 | 0.08 | −1.66 |
| 5.70 | 8.24 | 3.01 |
| 5.80 | 5.57 | 2.31 |
| 5.90 | −0.61 | 0.05 |
| 6.00 | −2.55 | −1.05 |
| 6.10 | −2.91 | −1.30 |
| 6.20 | −2.22 | 0.19 |
| 6.30 | −1.44 | 2.90 |
| 6.40 | −1.34 | 3.97 |
| 6.50 | 0.06 | 1.53 |
| 6.60 | 7.11 | 0.03 |
| 6.70 | 12.83 | 0.10 |
| 6.80 | 8.41 | −1.39 |
| 6.90 | 2.07 | −2.45 |
| 7.00 | 1.85 | −1.12 |
| 7.10 | −0.65 | −1.43 |
| 7.20 | −3.86 | −2.96 |
| 7.30 | −4.18 | −2.61 |
| 7.40 | −2.61 | 1.02 |
| 7.50 | −0.20 | 7.36 |
| 7.60 | −0.34 | 8.23 |
| 7.70 | −3.08 | 1.80 |
| 7.80 | −5.53 | −4.13 |
| 7.90 | −6.24 | −6.30 |
| 8.00 | −4.05 | −5.15 |

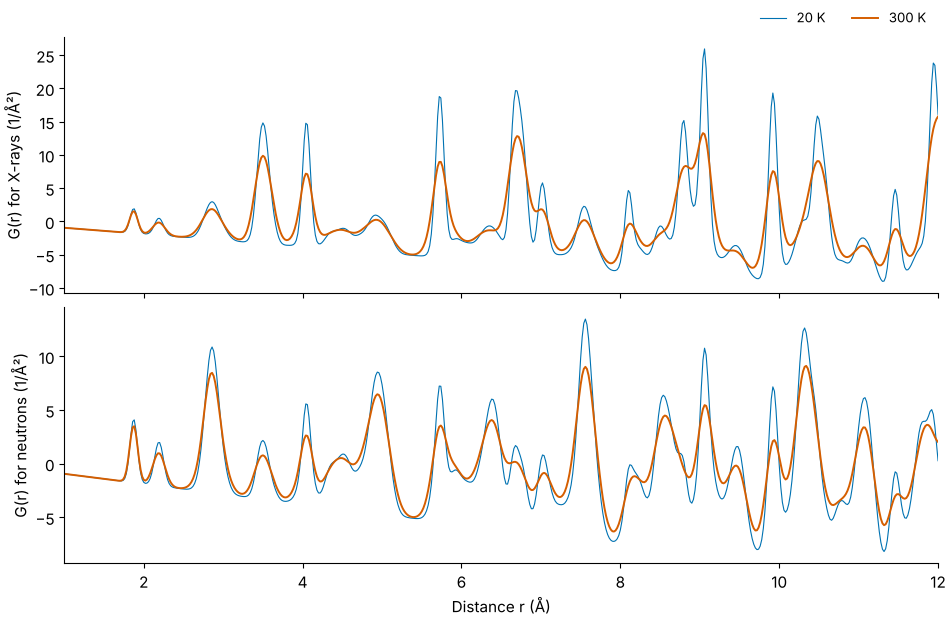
The reduced pair distribution function of ordering F2-230 at 20 and 300 K, weighted for X-rays and for neutrons. The peaks' widths come from harmonic vibration alone, with no instrument's blur.

#### Kinetic energies and isotopes

An atom's kinetic energy K is half of its share of every mode's energy, and its mean force constant is its mass times its mean square angular frequency. K exceeds the classical 3kT/2 by an amount that, when hot, goes as the force constant over the mass, so among one element's sites the stiffest draws the heavy isotopes most. Modes too soft to count elsewhere are given their classical energy here. For a nominal isotope one unit heavier than the element's mean mass m, whether or not it has one, ln β = (K/kT − 3/2)/(m + 1), to first order in the mass. For the first site below at 300 K that is (52.743/25.852 − 1.5)/(16.00 + 1) = 31.78×10⁻³. Between two phases at equilibrium the difference of their 1000 ln β is the vibrational part of the fractionation, per thousand. In the heaviest elements the nucleus's size matters more.

| Element | Atoms | Nearest neighbour (Å) | K at 20 K (meV) | K at 300 K | K at 600 K | Force constant (N/m) | 1000 ln β at 300 K | At 600 K |
| --- | --- | --- | --- | --- | --- | --- | --- | --- |
| O | 1 | 1.872 | 38.959 | 52.743 | 85.205 | 201 | 31.78 | 8.70 |
| O | 1 | 1.866 | 39.512 | 53.242 | 85.516 | 210 | 32.91 | 9.06 |
| O | 1 | 1.874 | 38.960 | 52.677 | 85.156 | 200 | 31.63 | 8.65 |
| O | 1 | 1.868 | 38.958 | 52.910 | 85.325 | 205 | 32.16 | 8.84 |
| O | 1 | 1.880 | 38.023 | 52.205 | 84.902 | 193 | 30.55 | 8.36 |
| O | 1 | 1.867 | 38.802 | 52.906 | 85.336 | 205 | 32.15 | 8.85 |
| O | 1 | 1.881 | 38.063 | 52.258 | 84.934 | 194 | 30.67 | 8.39 |
| O | 1 | 1.869 | 39.435 | 53.154 | 85.458 | 208 | 32.71 | 8.99 |
| O | 1 | 1.877 | 38.426 | 52.306 | 84.937 | 194 | 30.78 | 8.40 |
| O | 1 | 1.875 | 38.811 | 52.677 | 85.172 | 200 | 31.63 | 8.67 |
| O | 1 | 1.887 | 37.420 | 51.732 | 84.615 | 185 | 29.48 | 8.03 |
| O | 1 | 1.868 | 38.519 | 52.638 | 85.170 | 201 | 31.54 | 8.66 |
| O | 1 | 1.874 | 38.617 | 52.709 | 85.210 | 202 | 31.70 | 8.71 |
| O | 1 | 1.869 | 39.428 | 53.153 | 85.459 | 208 | 32.71 | 8.99 |
| O | 1 | 1.877 | 38.976 | 52.606 | 85.104 | 198 | 31.47 | 8.59 |
| O | 1 | 1.873 | 38.449 | 52.464 | 85.049 | 197 | 31.14 | 8.53 |
| O | 1 | 1.886 | 37.249 | 51.735 | 84.631 | 186 | 29.48 | 8.05 |
| O | 1 | 1.862 | 39.009 | 53.034 | 85.410 | 207 | 32.44 | 8.94 |
| O | 1 | 1.877 | 38.583 | 52.560 | 85.105 | 199 | 31.36 | 8.59 |
| O | 1 | 1.889 | 37.316 | 51.708 | 84.606 | 185 | 29.42 | 8.02 |
| O | 1 | 1.874 | 38.213 | 52.518 | 85.110 | 199 | 31.27 | 8.59 |
| O | 1 | 1.871 | 38.800 | 52.805 | 85.264 | 203 | 31.92 | 8.77 |
| O | 1 | 1.872 | 39.268 | 53.021 | 85.376 | 206 | 32.41 | 8.90 |
| O | 1 | 1.881 | 38.730 | 52.483 | 85.038 | 197 | 31.19 | 8.51 |
| O | 1 | 1.877 | 38.313 | 52.333 | 84.967 | 195 | 30.84 | 8.43 |
| O | 1 | 1.880 | 37.597 | 51.932 | 84.743 | 189 | 29.93 | 8.18 |
| O | 1 | 1.866 | 38.818 | 52.952 | 85.369 | 206 | 32.25 | 8.89 |
| O | 1 | 1.873 | 38.769 | 52.632 | 85.140 | 200 | 31.53 | 8.63 |
| O | 1 | 1.869 | 39.361 | 53.136 | 85.453 | 208 | 32.67 | 8.99 |
| O | 1 | 1.882 | 38.636 | 52.468 | 85.035 | 197 | 31.15 | 8.51 |
| O | 1 | 1.866 | 39.117 | 52.965 | 85.352 | 205 | 32.28 | 8.87 |
| O | 1 | 1.883 | 37.910 | 52.110 | 84.843 | 192 | 30.34 | 8.29 |
| O | 1 | 1.869 | 38.596 | 52.837 | 85.304 | 204 | 31.99 | 8.82 |
| O | 1 | 1.882 | 37.962 | 52.194 | 84.897 | 193 | 30.53 | 8.35 |
| O | 1 | 1.867 | 39.363 | 53.116 | 85.435 | 208 | 32.63 | 8.96 |
| O | 1 | 1.885 | 37.921 | 52.027 | 84.781 | 190 | 30.15 | 8.22 |
| K | 1 | 2.727 | 15.707 | 40.979 | 78.670 | 69 | 2.12 | 0.54 |
| K | 1 | 2.727 | 15.865 | 41.023 | 78.693 | 71 | 2.17 | 0.55 |
| K | 1 | 2.743 | 15.774 | 40.998 | 78.680 | 70 | 2.14 | 0.54 |
| K | 1 | 2.727 | 16.046 | 41.074 | 78.719 | 72 | 2.21 | 0.56 |
| Rb | 1 | 2.803 | 12.660 | 40.243 | 78.295 | 101 | 0.66 | 0.17 |
| Rb | 1 | 2.780 | 12.940 | 40.310 | 78.330 | 105 | 0.69 | 0.17 |
| Rb | 1 | 2.771 | 12.926 | 40.307 | 78.328 | 105 | 0.68 | 0.17 |
| Rb | 1 | 2.780 | 13.002 | 40.325 | 78.337 | 106 | 0.69 | 0.17 |
| Nb | 1 | 1.866 | 23.725 | 44.918 | 80.832 | 495 | 2.53 | 0.67 |
| Nb | 1 | 1.867 | 23.656 | 44.919 | 80.835 | 496 | 2.53 | 0.68 |
| Nb | 1 | 1.866 | 23.786 | 44.948 | 80.848 | 498 | 2.54 | 0.68 |
| Nb | 1 | 1.868 | 23.401 | 44.788 | 80.762 | 484 | 2.48 | 0.66 |
| Nb | 1 | 1.869 | 23.840 | 44.983 | 80.869 | 501 | 2.56 | 0.68 |
| Nb | 1 | 1.862 | 23.444 | 44.828 | 80.785 | 488 | 2.49 | 0.67 |
| Nb | 1 | 1.873 | 23.500 | 44.799 | 80.762 | 484 | 2.48 | 0.66 |
| Nb | 1 | 1.871 | 23.912 | 44.992 | 80.869 | 501 | 2.56 | 0.68 |
| Nb | 1 | 1.877 | 23.377 | 44.769 | 80.749 | 482 | 2.47 | 0.66 |
| Nb | 1 | 1.869 | 23.825 | 44.926 | 80.831 | 495 | 2.53 | 0.67 |
| Nb | 1 | 1.866 | 23.666 | 44.906 | 80.825 | 494 | 2.52 | 0.67 |
| Nb | 1 | 1.867 | 23.639 | 44.857 | 80.794 | 489 | 2.50 | 0.67 |
| Tl | 1 | 2.753 | 6.934 | 39.242 | 77.790 | 76 | 0.09 | 0.02 |
| Tl | 1 | 2.755 | 7.064 | 39.261 | 77.800 | 79 | 0.09 | 0.02 |
| Tl | 1 | 2.740 | 7.095 | 39.266 | 77.803 | 80 | 0.09 | 0.02 |
| Tl | 1 | 2.745 | 7.023 | 39.256 | 77.798 | 79 | 0.09 | 0.02 |

### Ordering F2-133

The phonons are the learned potential's, from a supercell of 3240 atoms and a mesh of 8×8×4 wave vectors. Distances are those of its static structure, with no thermal expansion.

#### Near contacts

Each row is a set of contacts that symmetry makes equal, in the first shell of its two elements. Two elements are listed if their shortest distance is within 1.25 times the larger of their nearest-neighbour distances. A shell ends at the widest gap in their distances that begins within 1.35 times the shortest. σ² is in Å². The last column is the share of the two atoms' separate motion at 300 K that their moving together removes.

| Pair | Length (Å) | In the primitive cell | σ² at 20 K | σ² at 100 K | σ² at 200 K | σ² at 300 K | σ² at 450 K | σ² at 600 K | Correlation |
| --- | --- | --- | --- | --- | --- | --- | --- | --- | --- |
| K–O | 2.721 | 1 | 0.0057 | 0.0063 | 0.0086 | 0.0115 | 0.0163 | 0.0213 | 23% |
| K–O | 2.723 | 1 | 0.0057 | 0.0063 | 0.0086 | 0.0116 | 0.0164 | 0.0214 | 23% |
| K–O | 2.723 | 1 | 0.0057 | 0.0063 | 0.0086 | 0.0116 | 0.0164 | 0.0214 | 23% |
| K–O | 2.729 | 1 | 0.0058 | 0.0064 | 0.0087 | 0.0117 | 0.0166 | 0.0217 | 23% |
| K–O | 2.731 | 1 | 0.0058 | 0.0064 | 0.0087 | 0.0118 | 0.0167 | 0.0218 | 22% |
| K–O | 2.742 | 1 | 0.0058 | 0.0064 | 0.0088 | 0.0119 | 0.0169 | 0.0221 | 21% |
| K–O | 2.747 | 1 | 0.0058 | 0.0064 | 0.0089 | 0.0120 | 0.0170 | 0.0222 | 21% |
| K–O | 2.747 | 1 | 0.0059 | 0.0066 | 0.0091 | 0.0124 | 0.0176 | 0.0230 | 21% |
| K–O | 2.750 | 1 | 0.0060 | 0.0066 | 0.0092 | 0.0125 | 0.0177 | 0.0232 | 21% |
| K–O | 2.750 | 1 | 0.0058 | 0.0065 | 0.0089 | 0.0120 | 0.0171 | 0.0223 | 20% |
| K–O | 2.752 | 1 | 0.0058 | 0.0065 | 0.0089 | 0.0121 | 0.0171 | 0.0224 | 20% |
| K–O | 2.765 | 1 | 0.0059 | 0.0066 | 0.0091 | 0.0124 | 0.0176 | 0.0230 | 19% |
| K–O | 2.816 | 1 | 0.0061 | 0.0069 | 0.0096 | 0.0130 | 0.0186 | 0.0243 | 19% |
| K–O | 2.818 | 1 | 0.0061 | 0.0069 | 0.0096 | 0.0130 | 0.0186 | 0.0243 | 19% |
| K–O | 2.822 | 1 | 0.0062 | 0.0069 | 0.0097 | 0.0131 | 0.0188 | 0.0246 | 18% |
| K–O | 2.822 | 1 | 0.0062 | 0.0069 | 0.0097 | 0.0132 | 0.0188 | 0.0246 | 18% |
| K–O | 2.823 | 1 | 0.0062 | 0.0069 | 0.0097 | 0.0132 | 0.0188 | 0.0247 | 18% |
| K–O | 2.824 | 1 | 0.0062 | 0.0069 | 0.0097 | 0.0132 | 0.0188 | 0.0247 | 18% |
| K–O | 2.824 | 1 | 0.0062 | 0.0069 | 0.0097 | 0.0132 | 0.0189 | 0.0248 | 18% |
| K–O | 2.825 | 1 | 0.0062 | 0.0069 | 0.0097 | 0.0132 | 0.0189 | 0.0248 | 18% |
| K–O | 2.826 | 1 | 0.0061 | 0.0068 | 0.0095 | 0.0129 | 0.0184 | 0.0241 | 18% |
| K–O | 2.829 | 1 | 0.0061 | 0.0068 | 0.0095 | 0.0130 | 0.0185 | 0.0242 | 18% |
| K–O | 2.831 | 1 | 0.0062 | 0.0070 | 0.0098 | 0.0133 | 0.0190 | 0.0249 | 17% |
| K–O | 2.836 | 1 | 0.0061 | 0.0068 | 0.0095 | 0.0130 | 0.0185 | 0.0242 | 17% |
| K–O | 2.840 | 1 | 0.0061 | 0.0069 | 0.0096 | 0.0131 | 0.0187 | 0.0245 | 17% |
| K–O | 2.840 | 1 | 0.0061 | 0.0069 | 0.0096 | 0.0131 | 0.0187 | 0.0245 | 17% |
| K–O | 2.841 | 1 | 0.0062 | 0.0070 | 0.0098 | 0.0134 | 0.0192 | 0.0251 | 16% |
| K–O | 2.842 | 1 | 0.0061 | 0.0069 | 0.0097 | 0.0132 | 0.0188 | 0.0246 | 16% |
| K–O | 2.844 | 1 | 0.0061 | 0.0069 | 0.0097 | 0.0132 | 0.0189 | 0.0247 | 16% |
| K–O | 2.845 | 1 | 0.0061 | 0.0069 | 0.0097 | 0.0132 | 0.0189 | 0.0247 | 16% |
| K–O | 2.846 | 1 | 0.0061 | 0.0069 | 0.0097 | 0.0133 | 0.0189 | 0.0248 | 16% |
| K–O | 2.853 | 1 | 0.0063 | 0.0072 | 0.0102 | 0.0139 | 0.0199 | 0.0261 | 15% |
| K–O | 2.853 | 1 | 0.0062 | 0.0070 | 0.0098 | 0.0134 | 0.0191 | 0.0250 | 15% |
| K–O | 2.856 | 1 | 0.0063 | 0.0072 | 0.0102 | 0.0140 | 0.0200 | 0.0262 | 15% |
| K–O | 2.862 | 1 | 0.0063 | 0.0072 | 0.0102 | 0.0140 | 0.0200 | 0.0263 | 14% |
| K–O | 2.864 | 1 | 0.0064 | 0.0072 | 0.0103 | 0.0141 | 0.0202 | 0.0264 | 14% |
| K–O | 2.937 | 1 | 0.0062 | 0.0070 | 0.0100 | 0.0136 | 0.0194 | 0.0255 | 10% |
| K–O | 2.939 | 1 | 0.0064 | 0.0072 | 0.0103 | 0.0140 | 0.0201 | 0.0263 | 10% |
| K–O | 2.939 | 1 | 0.0062 | 0.0070 | 0.0099 | 0.0136 | 0.0194 | 0.0254 | 10% |
| K–O | 2.940 | 1 | 0.0064 | 0.0072 | 0.0103 | 0.0141 | 0.0202 | 0.0264 | 10% |
| K–O | 2.942 | 1 | 0.0064 | 0.0072 | 0.0103 | 0.0141 | 0.0202 | 0.0264 | 10% |
| K–O | 2.948 | 1 | 0.0062 | 0.0070 | 0.0099 | 0.0135 | 0.0193 | 0.0253 | 9% |
| K–O | 2.949 | 1 | 0.0064 | 0.0072 | 0.0103 | 0.0141 | 0.0202 | 0.0265 | 9% |
| K–O | 2.955 | 1 | 0.0062 | 0.0071 | 0.0100 | 0.0137 | 0.0196 | 0.0257 | 9% |
| K–O | 2.955 | 1 | 0.0062 | 0.0071 | 0.0101 | 0.0138 | 0.0197 | 0.0258 | 9% |
| K–O | 2.957 | 1 | 0.0062 | 0.0071 | 0.0100 | 0.0137 | 0.0196 | 0.0257 | 9% |
| K–O | 2.984 | 1 | 0.0064 | 0.0073 | 0.0105 | 0.0144 | 0.0207 | 0.0271 | 8% |
| K–O | 2.985 | 1 | 0.0064 | 0.0074 | 0.0106 | 0.0145 | 0.0208 | 0.0273 | 8% |
| Rb–O | 2.774 | 1 | 0.0045 | 0.0050 | 0.0067 | 0.0089 | 0.0126 | 0.0164 | 28% |
| Rb–O | 2.776 | 1 | 0.0045 | 0.0050 | 0.0067 | 0.0090 | 0.0127 | 0.0165 | 28% |
| Rb–O | 2.776 | 1 | 0.0045 | 0.0050 | 0.0067 | 0.0090 | 0.0126 | 0.0165 | 28% |
| Rb–O | 2.788 | 1 | 0.0046 | 0.0051 | 0.0069 | 0.0092 | 0.0130 | 0.0169 | 27% |
| Rb–O | 2.797 | 1 | 0.0045 | 0.0050 | 0.0068 | 0.0091 | 0.0129 | 0.0168 | 25% |
| Rb–O | 2.800 | 1 | 0.0047 | 0.0052 | 0.0071 | 0.0095 | 0.0135 | 0.0176 | 26% |
| Rb–O | 2.804 | 1 | 0.0047 | 0.0052 | 0.0071 | 0.0096 | 0.0136 | 0.0178 | 26% |
| Rb–O | 2.805 | 1 | 0.0047 | 0.0052 | 0.0072 | 0.0096 | 0.0137 | 0.0178 | 26% |
| Rb–O | 2.806 | 1 | 0.0046 | 0.0051 | 0.0070 | 0.0093 | 0.0132 | 0.0172 | 26% |
| Rb–O | 2.807 | 1 | 0.0047 | 0.0053 | 0.0072 | 0.0097 | 0.0137 | 0.0179 | 25% |
| Rb–O | 2.809 | 1 | 0.0047 | 0.0052 | 0.0072 | 0.0097 | 0.0137 | 0.0179 | 25% |
| Rb–O | 2.817 | 1 | 0.0047 | 0.0053 | 0.0073 | 0.0098 | 0.0139 | 0.0181 | 24% |
| Rb–O | 2.839 | 1 | 0.0047 | 0.0053 | 0.0072 | 0.0097 | 0.0138 | 0.0180 | 25% |
| Rb–O | 2.840 | 1 | 0.0047 | 0.0053 | 0.0072 | 0.0097 | 0.0138 | 0.0180 | 25% |
| Rb–O | 2.845 | 1 | 0.0048 | 0.0053 | 0.0073 | 0.0098 | 0.0139 | 0.0181 | 25% |
| Rb–O | 2.846 | 1 | 0.0048 | 0.0053 | 0.0073 | 0.0098 | 0.0139 | 0.0182 | 25% |
| Rb–O | 2.853 | 1 | 0.0048 | 0.0053 | 0.0073 | 0.0099 | 0.0140 | 0.0183 | 24% |
| Rb–O | 2.856 | 1 | 0.0048 | 0.0054 | 0.0074 | 0.0100 | 0.0142 | 0.0186 | 25% |
| Rb–O | 2.857 | 1 | 0.0048 | 0.0054 | 0.0074 | 0.0100 | 0.0142 | 0.0185 | 24% |
| Rb–O | 2.859 | 1 | 0.0048 | 0.0054 | 0.0074 | 0.0100 | 0.0143 | 0.0186 | 24% |
| Rb–O | 2.861 | 1 | 0.0048 | 0.0054 | 0.0075 | 0.0101 | 0.0144 | 0.0188 | 24% |
| Rb–O | 2.863 | 1 | 0.0047 | 0.0053 | 0.0073 | 0.0098 | 0.0139 | 0.0182 | 23% |
| Rb–O | 2.863 | 1 | 0.0049 | 0.0055 | 0.0076 | 0.0102 | 0.0145 | 0.0190 | 23% |
| Rb–O | 2.867 | 1 | 0.0047 | 0.0053 | 0.0073 | 0.0098 | 0.0139 | 0.0182 | 24% |
| Rb–O | 2.870 | 1 | 0.0047 | 0.0053 | 0.0073 | 0.0099 | 0.0141 | 0.0184 | 24% |
| Rb–O | 2.873 | 1 | 0.0047 | 0.0053 | 0.0074 | 0.0100 | 0.0142 | 0.0185 | 22% |
| Rb–O | 2.874 | 1 | 0.0049 | 0.0055 | 0.0077 | 0.0104 | 0.0148 | 0.0194 | 22% |
| Rb–O | 2.876 | 1 | 0.0049 | 0.0055 | 0.0077 | 0.0104 | 0.0148 | 0.0193 | 23% |
| Rb–O | 2.878 | 1 | 0.0049 | 0.0055 | 0.0077 | 0.0104 | 0.0148 | 0.0194 | 23% |
| Rb–O | 2.878 | 1 | 0.0049 | 0.0055 | 0.0077 | 0.0104 | 0.0149 | 0.0194 | 22% |
| Rb–O | 2.879 | 1 | 0.0049 | 0.0055 | 0.0077 | 0.0104 | 0.0148 | 0.0194 | 23% |
| Rb–O | 2.881 | 1 | 0.0049 | 0.0055 | 0.0077 | 0.0104 | 0.0149 | 0.0195 | 23% |
| Rb–O | 2.882 | 1 | 0.0049 | 0.0055 | 0.0077 | 0.0105 | 0.0149 | 0.0195 | 23% |
| Rb–O | 2.883 | 1 | 0.0049 | 0.0056 | 0.0077 | 0.0105 | 0.0150 | 0.0196 | 22% |
| Rb–O | 2.888 | 1 | 0.0049 | 0.0056 | 0.0078 | 0.0105 | 0.0150 | 0.0196 | 23% |
| Rb–O | 2.892 | 1 | 0.0050 | 0.0056 | 0.0079 | 0.0107 | 0.0152 | 0.0199 | 22% |
| Rb–O | 2.933 | 1 | 0.0049 | 0.0056 | 0.0078 | 0.0105 | 0.0150 | 0.0196 | 17% |
| Rb–O | 2.943 | 1 | 0.0049 | 0.0056 | 0.0078 | 0.0106 | 0.0151 | 0.0198 | 17% |
| Rb–O | 2.945 | 1 | 0.0048 | 0.0055 | 0.0077 | 0.0104 | 0.0148 | 0.0193 | 16% |
| Rb–O | 2.946 | 1 | 0.0050 | 0.0056 | 0.0079 | 0.0107 | 0.0153 | 0.0200 | 17% |
| Rb–O | 2.950 | 1 | 0.0049 | 0.0056 | 0.0079 | 0.0107 | 0.0153 | 0.0200 | 15% |
| Rb–O | 2.951 | 1 | 0.0050 | 0.0057 | 0.0080 | 0.0108 | 0.0155 | 0.0202 | 16% |
| Rb–O | 2.952 | 1 | 0.0050 | 0.0057 | 0.0080 | 0.0109 | 0.0156 | 0.0204 | 16% |
| Rb–O | 2.955 | 1 | 0.0048 | 0.0055 | 0.0077 | 0.0104 | 0.0148 | 0.0194 | 15% |
| Rb–O | 2.968 | 1 | 0.0050 | 0.0057 | 0.0081 | 0.0111 | 0.0158 | 0.0207 | 15% |
| Rb–O | 2.972 | 1 | 0.0050 | 0.0057 | 0.0080 | 0.0110 | 0.0156 | 0.0205 | 15% |
| Rb–O | 2.974 | 1 | 0.0050 | 0.0057 | 0.0081 | 0.0110 | 0.0157 | 0.0205 | 15% |
| Rb–O | 2.979 | 1 | 0.0050 | 0.0058 | 0.0082 | 0.0111 | 0.0159 | 0.0208 | 14% |
| Nb–O | 1.861 | 1 | 0.0020 | 0.0020 | 0.0021 | 0.0024 | 0.0029 | 0.0036 | 69% |
| Nb–O | 1.862 | 1 | 0.0020 | 0.0020 | 0.0021 | 0.0024 | 0.0030 | 0.0036 | 68% |
| Nb–O | 1.865 | 1 | 0.0020 | 0.0020 | 0.0022 | 0.0025 | 0.0030 | 0.0037 | 67% |
| Nb–O | 1.865 | 1 | 0.0020 | 0.0020 | 0.0022 | 0.0025 | 0.0031 | 0.0037 | 68% |
| Nb–O | 1.866 | 1 | 0.0020 | 0.0020 | 0.0022 | 0.0025 | 0.0030 | 0.0037 | 67% |
| Nb–O | 1.867 | 1 | 0.0020 | 0.0021 | 0.0022 | 0.0025 | 0.0031 | 0.0038 | 67% |
| Nb–O | 1.867 | 1 | 0.0020 | 0.0020 | 0.0022 | 0.0025 | 0.0031 | 0.0037 | 67% |
| Nb–O | 1.868 | 1 | 0.0020 | 0.0021 | 0.0022 | 0.0025 | 0.0031 | 0.0038 | 66% |
| Nb–O | 1.869 | 1 | 0.0020 | 0.0021 | 0.0022 | 0.0025 | 0.0031 | 0.0038 | 66% |
| Nb–O | 1.870 | 1 | 0.0020 | 0.0021 | 0.0022 | 0.0025 | 0.0031 | 0.0038 | 68% |
| Nb–O | 1.870 | 1 | 0.0020 | 0.0021 | 0.0022 | 0.0025 | 0.0031 | 0.0038 | 67% |
| Nb–O | 1.871 | 1 | 0.0020 | 0.0021 | 0.0022 | 0.0025 | 0.0031 | 0.0038 | 68% |
| Nb–O | 1.872 | 1 | 0.0020 | 0.0021 | 0.0022 | 0.0025 | 0.0031 | 0.0038 | 66% |
| Nb–O | 1.872 | 1 | 0.0021 | 0.0021 | 0.0022 | 0.0025 | 0.0031 | 0.0039 | 66% |
| Nb–O | 1.872 | 1 | 0.0020 | 0.0021 | 0.0022 | 0.0025 | 0.0031 | 0.0038 | 67% |
| Nb–O | 1.873 | 1 | 0.0020 | 0.0021 | 0.0022 | 0.0025 | 0.0031 | 0.0038 | 66% |
| Nb–O | 1.874 | 1 | 0.0021 | 0.0021 | 0.0023 | 0.0026 | 0.0032 | 0.0039 | 65% |
| Nb–O | 1.874 | 1 | 0.0021 | 0.0021 | 0.0023 | 0.0026 | 0.0032 | 0.0039 | 66% |
| Nb–O | 1.874 | 1 | 0.0021 | 0.0021 | 0.0023 | 0.0026 | 0.0032 | 0.0039 | 65% |
| Nb–O | 1.875 | 1 | 0.0021 | 0.0021 | 0.0023 | 0.0026 | 0.0032 | 0.0039 | 66% |
| Nb–O | 1.876 | 1 | 0.0021 | 0.0021 | 0.0023 | 0.0026 | 0.0032 | 0.0040 | 66% |
| Nb–O | 1.877 | 1 | 0.0021 | 0.0021 | 0.0023 | 0.0027 | 0.0033 | 0.0041 | 65% |
| Nb–O | 1.878 | 1 | 0.0021 | 0.0021 | 0.0023 | 0.0026 | 0.0033 | 0.0040 | 65% |
| Nb–O | 1.878 | 1 | 0.0021 | 0.0021 | 0.0023 | 0.0026 | 0.0032 | 0.0040 | 66% |
| Nb–O | 1.879 | 1 | 0.0021 | 0.0021 | 0.0023 | 0.0027 | 0.0033 | 0.0041 | 65% |
| Nb–O | 1.879 | 1 | 0.0021 | 0.0022 | 0.0023 | 0.0027 | 0.0033 | 0.0041 | 66% |
| Nb–O | 1.880 | 1 | 0.0021 | 0.0022 | 0.0023 | 0.0026 | 0.0033 | 0.0040 | 66% |
| Nb–O | 1.882 | 1 | 0.0021 | 0.0022 | 0.0023 | 0.0026 | 0.0033 | 0.0040 | 67% |
| Nb–O | 1.882 | 1 | 0.0021 | 0.0022 | 0.0024 | 0.0027 | 0.0034 | 0.0041 | 64% |
| Nb–O | 1.882 | 1 | 0.0021 | 0.0022 | 0.0024 | 0.0027 | 0.0034 | 0.0042 | 65% |
| Nb–O | 1.883 | 1 | 0.0021 | 0.0022 | 0.0023 | 0.0027 | 0.0033 | 0.0041 | 67% |
| Nb–O | 1.883 | 1 | 0.0022 | 0.0022 | 0.0024 | 0.0027 | 0.0034 | 0.0042 | 66% |
| Nb–O | 1.885 | 1 | 0.0021 | 0.0022 | 0.0024 | 0.0027 | 0.0034 | 0.0042 | 65% |
| Nb–O | 1.886 | 1 | 0.0022 | 0.0022 | 0.0024 | 0.0028 | 0.0035 | 0.0043 | 65% |
| Nb–O | 1.886 | 1 | 0.0022 | 0.0022 | 0.0024 | 0.0028 | 0.0035 | 0.0043 | 64% |
| Nb–O | 1.886 | 1 | 0.0022 | 0.0022 | 0.0024 | 0.0028 | 0.0035 | 0.0043 | 65% |
| Nb–O | 2.170 | 1 | 0.0029 | 0.0031 | 0.0040 | 0.0051 | 0.0069 | 0.0089 | 32% |
| Nb–O | 2.171 | 1 | 0.0029 | 0.0031 | 0.0040 | 0.0051 | 0.0069 | 0.0089 | 32% |
| Nb–O | 2.174 | 1 | 0.0030 | 0.0033 | 0.0042 | 0.0054 | 0.0073 | 0.0094 | 27% |
| Nb–O | 2.174 | 1 | 0.0029 | 0.0032 | 0.0041 | 0.0052 | 0.0072 | 0.0092 | 28% |
| Nb–O | 2.174 | 1 | 0.0030 | 0.0033 | 0.0042 | 0.0055 | 0.0075 | 0.0096 | 26% |
| Nb–O | 2.176 | 1 | 0.0030 | 0.0033 | 0.0042 | 0.0054 | 0.0074 | 0.0096 | 27% |
| Nb–O | 2.176 | 1 | 0.0029 | 0.0032 | 0.0042 | 0.0053 | 0.0073 | 0.0094 | 26% |
| Nb–O | 2.178 | 1 | 0.0030 | 0.0033 | 0.0042 | 0.0054 | 0.0074 | 0.0095 | 26% |
| Nb–O | 2.181 | 1 | 0.0029 | 0.0032 | 0.0041 | 0.0053 | 0.0072 | 0.0092 | 28% |
| Nb–O | 2.183 | 1 | 0.0030 | 0.0033 | 0.0043 | 0.0056 | 0.0077 | 0.0099 | 27% |
| Nb–O | 2.185 | 1 | 0.0030 | 0.0033 | 0.0042 | 0.0055 | 0.0075 | 0.0096 | 27% |
| Nb–O | 2.185 | 1 | 0.0030 | 0.0033 | 0.0042 | 0.0054 | 0.0073 | 0.0094 | 27% |
| Nb–O | 2.187 | 1 | 0.0030 | 0.0034 | 0.0043 | 0.0056 | 0.0077 | 0.0099 | 24% |
| Nb–O | 2.188 | 1 | 0.0030 | 0.0034 | 0.0044 | 0.0056 | 0.0077 | 0.0100 | 23% |
| Nb–O | 2.188 | 1 | 0.0030 | 0.0034 | 0.0043 | 0.0056 | 0.0077 | 0.0099 | 24% |
| Nb–O | 2.189 | 1 | 0.0030 | 0.0033 | 0.0042 | 0.0055 | 0.0075 | 0.0096 | 25% |
| Nb–O | 2.190 | 1 | 0.0030 | 0.0033 | 0.0042 | 0.0054 | 0.0074 | 0.0096 | 25% |
| Nb–O | 2.191 | 1 | 0.0030 | 0.0033 | 0.0042 | 0.0055 | 0.0075 | 0.0096 | 25% |
| Nb–O | 2.191 | 1 | 0.0031 | 0.0034 | 0.0044 | 0.0057 | 0.0079 | 0.0102 | 23% |
| Nb–O | 2.193 | 1 | 0.0030 | 0.0033 | 0.0042 | 0.0054 | 0.0075 | 0.0096 | 25% |
| Nb–O | 2.193 | 1 | 0.0030 | 0.0033 | 0.0043 | 0.0055 | 0.0075 | 0.0097 | 25% |
| Nb–O | 2.196 | 1 | 0.0030 | 0.0033 | 0.0043 | 0.0055 | 0.0076 | 0.0098 | 25% |
| Nb–O | 2.197 | 1 | 0.0031 | 0.0034 | 0.0044 | 0.0056 | 0.0078 | 0.0100 | 24% |
| Nb–O | 2.200 | 1 | 0.0031 | 0.0035 | 0.0045 | 0.0059 | 0.0081 | 0.0105 | 22% |
| Nb–O | 2.201 | 1 | 0.0031 | 0.0034 | 0.0045 | 0.0058 | 0.0080 | 0.0103 | 23% |
| Nb–O | 2.203 | 1 | 0.0031 | 0.0034 | 0.0044 | 0.0057 | 0.0078 | 0.0101 | 24% |
| Nb–O | 2.206 | 1 | 0.0031 | 0.0034 | 0.0044 | 0.0057 | 0.0079 | 0.0101 | 24% |
| Nb–O | 2.206 | 1 | 0.0031 | 0.0035 | 0.0045 | 0.0059 | 0.0081 | 0.0105 | 22% |
| Nb–O | 2.208 | 1 | 0.0031 | 0.0035 | 0.0045 | 0.0059 | 0.0081 | 0.0105 | 22% |
| Nb–O | 2.211 | 1 | 0.0031 | 0.0035 | 0.0046 | 0.0059 | 0.0082 | 0.0106 | 20% |
| Nb–O | 2.212 | 1 | 0.0032 | 0.0035 | 0.0046 | 0.0060 | 0.0083 | 0.0107 | 20% |
| Nb–O | 2.214 | 1 | 0.0032 | 0.0035 | 0.0047 | 0.0061 | 0.0084 | 0.0108 | 22% |
| Nb–O | 2.215 | 1 | 0.0032 | 0.0035 | 0.0046 | 0.0060 | 0.0083 | 0.0108 | 20% |
| Nb–O | 2.215 | 1 | 0.0032 | 0.0036 | 0.0047 | 0.0061 | 0.0084 | 0.0109 | 20% |
| Nb–O | 2.227 | 1 | 0.0032 | 0.0036 | 0.0048 | 0.0063 | 0.0087 | 0.0113 | 19% |
| Nb–O | 2.228 | 1 | 0.0032 | 0.0036 | 0.0048 | 0.0063 | 0.0087 | 0.0113 | 19% |
| Tl–O | 2.738 | 1 | 0.0047 | 0.0059 | 0.0087 | 0.0121 | 0.0174 | 0.0229 | 19% |
| Tl–O | 2.751 | 1 | 0.0047 | 0.0059 | 0.0087 | 0.0121 | 0.0174 | 0.0229 | 18% |
| Tl–O | 2.758 | 1 | 0.0046 | 0.0059 | 0.0087 | 0.0121 | 0.0174 | 0.0229 | 18% |
| Tl–O | 2.758 | 1 | 0.0046 | 0.0059 | 0.0088 | 0.0121 | 0.0175 | 0.0230 | 19% |
| Tl–O | 2.763 | 1 | 0.0046 | 0.0059 | 0.0087 | 0.0121 | 0.0174 | 0.0229 | 18% |
| Tl–O | 2.770 | 1 | 0.0046 | 0.0059 | 0.0088 | 0.0121 | 0.0175 | 0.0230 | 17% |
| Tl–O | 2.774 | 1 | 0.0046 | 0.0060 | 0.0089 | 0.0123 | 0.0178 | 0.0234 | 17% |
| Tl–O | 2.776 | 1 | 0.0048 | 0.0061 | 0.0092 | 0.0127 | 0.0184 | 0.0242 | 18% |
| Tl–O | 2.781 | 1 | 0.0048 | 0.0060 | 0.0090 | 0.0125 | 0.0180 | 0.0237 | 18% |
| Tl–O | 2.783 | 1 | 0.0046 | 0.0059 | 0.0089 | 0.0123 | 0.0178 | 0.0234 | 17% |
| Tl–O | 2.784 | 1 | 0.0048 | 0.0061 | 0.0092 | 0.0128 | 0.0184 | 0.0242 | 17% |
| Tl–O | 2.791 | 1 | 0.0048 | 0.0062 | 0.0093 | 0.0129 | 0.0186 | 0.0245 | 17% |
| Tl–O | 2.856 | 1 | 0.0046 | 0.0060 | 0.0090 | 0.0125 | 0.0180 | 0.0236 | 17% |
| Tl–O | 2.857 | 1 | 0.0048 | 0.0062 | 0.0093 | 0.0129 | 0.0187 | 0.0245 | 18% |
| Tl–O | 2.861 | 1 | 0.0047 | 0.0060 | 0.0091 | 0.0126 | 0.0181 | 0.0238 | 17% |
| Tl–O | 2.863 | 1 | 0.0047 | 0.0060 | 0.0091 | 0.0126 | 0.0182 | 0.0239 | 17% |
| Tl–O | 2.864 | 1 | 0.0048 | 0.0062 | 0.0093 | 0.0130 | 0.0187 | 0.0246 | 17% |
| Tl–O | 2.867 | 1 | 0.0047 | 0.0061 | 0.0092 | 0.0128 | 0.0185 | 0.0243 | 17% |
| Tl–O | 2.868 | 1 | 0.0048 | 0.0062 | 0.0094 | 0.0130 | 0.0189 | 0.0248 | 17% |
| Tl–O | 2.872 | 1 | 0.0049 | 0.0063 | 0.0095 | 0.0132 | 0.0191 | 0.0251 | 16% |
| Tl–O | 2.874 | 1 | 0.0047 | 0.0061 | 0.0091 | 0.0126 | 0.0183 | 0.0240 | 17% |
| Tl–O | 2.878 | 1 | 0.0047 | 0.0061 | 0.0093 | 0.0129 | 0.0186 | 0.0245 | 17% |
| Tl–O | 2.880 | 1 | 0.0047 | 0.0061 | 0.0091 | 0.0127 | 0.0183 | 0.0240 | 17% |
| Tl–O | 2.881 | 1 | 0.0047 | 0.0062 | 0.0093 | 0.0130 | 0.0187 | 0.0246 | 16% |
| Tl–O | 2.886 | 1 | 0.0047 | 0.0061 | 0.0092 | 0.0128 | 0.0184 | 0.0242 | 17% |
| Tl–O | 2.889 | 1 | 0.0048 | 0.0063 | 0.0094 | 0.0131 | 0.0190 | 0.0250 | 16% |
| Tl–O | 2.890 | 1 | 0.0047 | 0.0061 | 0.0093 | 0.0129 | 0.0186 | 0.0245 | 15% |
| Tl–O | 2.896 | 1 | 0.0049 | 0.0064 | 0.0096 | 0.0134 | 0.0194 | 0.0256 | 16% |
| Tl–O | 2.896 | 1 | 0.0048 | 0.0063 | 0.0095 | 0.0132 | 0.0191 | 0.0251 | 17% |
| Tl–O | 2.899 | 1 | 0.0049 | 0.0064 | 0.0098 | 0.0137 | 0.0198 | 0.0260 | 16% |
| Tl–O | 2.899 | 1 | 0.0049 | 0.0063 | 0.0095 | 0.0132 | 0.0191 | 0.0251 | 16% |
| Tl–O | 2.901 | 1 | 0.0049 | 0.0063 | 0.0096 | 0.0133 | 0.0193 | 0.0253 | 17% |
| Tl–O | 2.902 | 1 | 0.0049 | 0.0064 | 0.0097 | 0.0135 | 0.0195 | 0.0256 | 16% |
| Tl–O | 2.906 | 1 | 0.0049 | 0.0064 | 0.0097 | 0.0135 | 0.0195 | 0.0257 | 16% |
| Tl–O | 2.908 | 1 | 0.0049 | 0.0064 | 0.0097 | 0.0135 | 0.0195 | 0.0257 | 16% |
| Tl–O | 2.909 | 1 | 0.0049 | 0.0064 | 0.0098 | 0.0136 | 0.0197 | 0.0260 | 16% |
| Tl–O | 2.986 | 1 | 0.0046 | 0.0060 | 0.0090 | 0.0125 | 0.0180 | 0.0236 | 13% |
| Tl–O | 2.987 | 1 | 0.0046 | 0.0060 | 0.0090 | 0.0125 | 0.0180 | 0.0237 | 13% |
| Tl–O | 2.995 | 1 | 0.0046 | 0.0060 | 0.0090 | 0.0125 | 0.0181 | 0.0237 | 13% |
| Tl–O | 3.000 | 1 | 0.0048 | 0.0062 | 0.0094 | 0.0131 | 0.0189 | 0.0248 | 12% |
| Tl–O | 3.002 | 1 | 0.0046 | 0.0061 | 0.0091 | 0.0127 | 0.0183 | 0.0241 | 12% |
| Tl–O | 3.003 | 1 | 0.0048 | 0.0063 | 0.0095 | 0.0132 | 0.0191 | 0.0251 | 12% |
| Tl–O | 3.021 | 1 | 0.0047 | 0.0061 | 0.0092 | 0.0128 | 0.0185 | 0.0244 | 12% |
| Tl–O | 3.025 | 1 | 0.0047 | 0.0061 | 0.0092 | 0.0128 | 0.0185 | 0.0243 | 12% |
| Tl–O | 3.029 | 1 | 0.0048 | 0.0063 | 0.0095 | 0.0133 | 0.0192 | 0.0252 | 12% |
| Tl–O | 3.030 | 1 | 0.0047 | 0.0061 | 0.0092 | 0.0128 | 0.0185 | 0.0243 | 12% |
| Tl–O | 3.038 | 1 | 0.0047 | 0.0062 | 0.0094 | 0.0130 | 0.0189 | 0.0248 | 12% |
| Tl–O | 3.040 | 1 | 0.0048 | 0.0062 | 0.0094 | 0.0131 | 0.0190 | 0.0249 | 12% |
| K–Nb | 3.400 | 1 | 0.0031 | 0.0037 | 0.0056 | 0.0078 | 0.0114 | 0.0150 | 24% |
| K–Nb | 3.401 | 1 | 0.0032 | 0.0037 | 0.0056 | 0.0079 | 0.0114 | 0.0150 | 24% |
| K–Nb | 3.404 | 1 | 0.0031 | 0.0037 | 0.0056 | 0.0078 | 0.0113 | 0.0149 | 24% |
| K–Nb | 3.404 | 1 | 0.0032 | 0.0037 | 0.0056 | 0.0079 | 0.0114 | 0.0150 | 24% |
| K–Nb | 3.445 | 1 | 0.0032 | 0.0038 | 0.0057 | 0.0080 | 0.0117 | 0.0154 | 30% |
| K–Nb | 3.445 | 1 | 0.0032 | 0.0038 | 0.0058 | 0.0081 | 0.0117 | 0.0154 | 30% |
| K–Nb | 3.451 | 1 | 0.0032 | 0.0038 | 0.0058 | 0.0081 | 0.0118 | 0.0156 | 29% |
| K–Nb | 3.452 | 1 | 0.0032 | 0.0038 | 0.0058 | 0.0081 | 0.0118 | 0.0155 | 29% |
| K–Nb | 3.452 | 1 | 0.0032 | 0.0038 | 0.0058 | 0.0081 | 0.0118 | 0.0156 | 29% |
| K–Nb | 3.455 | 1 | 0.0032 | 0.0039 | 0.0058 | 0.0082 | 0.0119 | 0.0157 | 28% |
| K–Nb | 3.456 | 1 | 0.0032 | 0.0039 | 0.0058 | 0.0082 | 0.0119 | 0.0157 | 28% |
| K–Nb | 3.456 | 1 | 0.0032 | 0.0038 | 0.0058 | 0.0081 | 0.0118 | 0.0155 | 29% |
| K–Nb | 3.457 | 1 | 0.0032 | 0.0039 | 0.0058 | 0.0082 | 0.0119 | 0.0157 | 28% |
| K–Nb | 3.458 | 1 | 0.0032 | 0.0039 | 0.0059 | 0.0082 | 0.0119 | 0.0157 | 28% |
| K–Nb | 3.458 | 1 | 0.0032 | 0.0038 | 0.0058 | 0.0082 | 0.0119 | 0.0156 | 28% |
| K–Nb | 3.460 | 1 | 0.0032 | 0.0039 | 0.0059 | 0.0082 | 0.0119 | 0.0157 | 27% |
| K–Nb | 3.522 | 1 | 0.0033 | 0.0039 | 0.0059 | 0.0083 | 0.0121 | 0.0159 | 27% |
| K–Nb | 3.523 | 1 | 0.0033 | 0.0039 | 0.0060 | 0.0084 | 0.0122 | 0.0161 | 28% |
| K–Nb | 3.524 | 1 | 0.0033 | 0.0039 | 0.0060 | 0.0084 | 0.0123 | 0.0162 | 26% |
| K–Nb | 3.525 | 1 | 0.0033 | 0.0039 | 0.0060 | 0.0084 | 0.0122 | 0.0161 | 28% |
| K–Nb | 3.526 | 1 | 0.0033 | 0.0039 | 0.0060 | 0.0084 | 0.0121 | 0.0160 | 26% |
| K–Nb | 3.526 | 1 | 0.0033 | 0.0039 | 0.0060 | 0.0084 | 0.0122 | 0.0161 | 26% |
| K–Nb | 3.526 | 1 | 0.0033 | 0.0039 | 0.0060 | 0.0084 | 0.0122 | 0.0161 | 27% |
| K–Nb | 3.527 | 1 | 0.0033 | 0.0039 | 0.0060 | 0.0084 | 0.0122 | 0.0161 | 26% |
| K–Nb | 3.528 | 1 | 0.0033 | 0.0039 | 0.0060 | 0.0084 | 0.0122 | 0.0161 | 27% |
| K–Nb | 3.528 | 1 | 0.0033 | 0.0039 | 0.0060 | 0.0084 | 0.0122 | 0.0161 | 26% |
| K–Nb | 3.528 | 1 | 0.0033 | 0.0039 | 0.0060 | 0.0084 | 0.0122 | 0.0160 | 26% |
| K–Nb | 3.533 | 1 | 0.0033 | 0.0039 | 0.0060 | 0.0084 | 0.0122 | 0.0161 | 27% |
| K–Nb | 3.617 | 1 | 0.0033 | 0.0039 | 0.0059 | 0.0083 | 0.0121 | 0.0159 | 20% |
| K–Nb | 3.620 | 1 | 0.0033 | 0.0039 | 0.0060 | 0.0084 | 0.0121 | 0.0160 | 20% |
| K–Nb | 3.624 | 1 | 0.0033 | 0.0039 | 0.0060 | 0.0084 | 0.0122 | 0.0161 | 20% |
| K–Nb | 3.624 | 1 | 0.0033 | 0.0039 | 0.0060 | 0.0084 | 0.0122 | 0.0160 | 20% |
| Rb–Nb | 3.397 | 1 | 0.0021 | 0.0026 | 0.0040 | 0.0057 | 0.0083 | 0.0110 | 30% |
| Rb–Nb | 3.399 | 1 | 0.0021 | 0.0026 | 0.0041 | 0.0058 | 0.0084 | 0.0111 | 30% |
| Rb–Nb | 3.400 | 1 | 0.0021 | 0.0026 | 0.0040 | 0.0057 | 0.0083 | 0.0110 | 30% |
| Rb–Nb | 3.408 | 1 | 0.0021 | 0.0026 | 0.0041 | 0.0059 | 0.0086 | 0.0113 | 30% |
| Rb–Nb | 3.459 | 1 | 0.0021 | 0.0027 | 0.0042 | 0.0060 | 0.0087 | 0.0115 | 34% |
| Rb–Nb | 3.460 | 1 | 0.0021 | 0.0027 | 0.0042 | 0.0060 | 0.0087 | 0.0115 | 35% |
| Rb–Nb | 3.461 | 1 | 0.0021 | 0.0027 | 0.0042 | 0.0060 | 0.0087 | 0.0115 | 35% |
| Rb–Nb | 3.467 | 1 | 0.0021 | 0.0027 | 0.0042 | 0.0060 | 0.0087 | 0.0115 | 36% |
| Rb–Nb | 3.467 | 1 | 0.0021 | 0.0027 | 0.0042 | 0.0060 | 0.0088 | 0.0116 | 34% |
| Rb–Nb | 3.469 | 1 | 0.0021 | 0.0027 | 0.0043 | 0.0060 | 0.0088 | 0.0116 | 33% |
| Rb–Nb | 3.469 | 1 | 0.0021 | 0.0027 | 0.0042 | 0.0060 | 0.0088 | 0.0116 | 34% |
| Rb–Nb | 3.471 | 1 | 0.0022 | 0.0027 | 0.0043 | 0.0060 | 0.0088 | 0.0117 | 35% |
| Rb–Nb | 3.475 | 1 | 0.0022 | 0.0027 | 0.0043 | 0.0061 | 0.0089 | 0.0118 | 34% |
| Rb–Nb | 3.475 | 1 | 0.0022 | 0.0027 | 0.0043 | 0.0061 | 0.0089 | 0.0117 | 35% |
| Rb–Nb | 3.481 | 1 | 0.0022 | 0.0027 | 0.0043 | 0.0062 | 0.0090 | 0.0119 | 34% |
| Rb–Nb | 3.484 | 1 | 0.0022 | 0.0028 | 0.0044 | 0.0062 | 0.0090 | 0.0119 | 35% |
| Rb–Nb | 3.546 | 1 | 0.0022 | 0.0028 | 0.0044 | 0.0062 | 0.0091 | 0.0120 | 32% |
| Rb–Nb | 3.549 | 1 | 0.0022 | 0.0028 | 0.0044 | 0.0063 | 0.0092 | 0.0122 | 31% |
| Rb–Nb | 3.549 | 1 | 0.0022 | 0.0028 | 0.0044 | 0.0063 | 0.0092 | 0.0121 | 31% |
| Rb–Nb | 3.551 | 1 | 0.0022 | 0.0028 | 0.0044 | 0.0062 | 0.0091 | 0.0120 | 31% |
| Rb–Nb | 3.552 | 1 | 0.0022 | 0.0028 | 0.0044 | 0.0063 | 0.0092 | 0.0121 | 33% |
| Rb–Nb | 3.553 | 1 | 0.0022 | 0.0028 | 0.0044 | 0.0063 | 0.0092 | 0.0121 | 33% |
| Rb–Nb | 3.553 | 1 | 0.0022 | 0.0028 | 0.0044 | 0.0063 | 0.0092 | 0.0122 | 32% |
| Rb–Nb | 3.556 | 1 | 0.0022 | 0.0028 | 0.0044 | 0.0063 | 0.0092 | 0.0121 | 31% |
| Rb–Nb | 3.557 | 1 | 0.0022 | 0.0028 | 0.0045 | 0.0064 | 0.0093 | 0.0123 | 32% |
| Rb–Nb | 3.558 | 1 | 0.0022 | 0.0028 | 0.0045 | 0.0063 | 0.0092 | 0.0122 | 31% |
| Rb–Nb | 3.564 | 1 | 0.0022 | 0.0028 | 0.0045 | 0.0064 | 0.0093 | 0.0123 | 30% |
| Rb–Nb | 3.564 | 1 | 0.0022 | 0.0028 | 0.0045 | 0.0064 | 0.0093 | 0.0123 | 31% |
| Rb–Nb | 3.647 | 1 | 0.0022 | 0.0028 | 0.0044 | 0.0062 | 0.0091 | 0.0120 | 24% |
| Rb–Nb | 3.647 | 1 | 0.0022 | 0.0028 | 0.0044 | 0.0062 | 0.0090 | 0.0119 | 24% |
| Rb–Nb | 3.651 | 1 | 0.0022 | 0.0028 | 0.0044 | 0.0063 | 0.0091 | 0.0121 | 24% |
| Rb–Nb | 3.659 | 1 | 0.0022 | 0.0028 | 0.0045 | 0.0063 | 0.0093 | 0.0122 | 24% |

Where a shell is narrow, a measurement sees its thermal σ² and the static variance of its lengths added together. By kind, and split at any gap of over 0.2 Å, these are:

| Pair | Contacts in the primitive cell | Mean length (Å) | Static variance (Å²) | Thermal σ² at 20 K (Å²) | At 300 K | Range of lengths (Å) | Range of σ² at 300 K |
| --- | --- | --- | --- | --- | --- | --- | --- |
| K–O | 48 | 2.841 | 0.0059 | 0.0061 | 0.0131 | 2.721 to 2.985 | 0.0115 to 0.0145 |
| Rb–O | 48 | 2.871 | 0.0034 | 0.0048 | 0.0101 | 2.774 to 2.979 | 0.0089 to 0.0111 |
| Nb–O from 1.86 Å | 36 | 1.875 | 0.0000 | 0.0021 | 0.0026 | 1.861 to 1.886 | 0.0024 to 0.0028 |
| Nb–O from 2.17 Å | 36 | 2.194 | 0.0002 | 0.0030 | 0.0056 | 2.170 to 2.228 | 0.0051 to 0.0063 |
| Tl–O | 48 | 2.887 | 0.0077 | 0.0047 | 0.0128 | 2.738 to 3.040 | 0.0121 to 0.0137 |
| K–Nb | 32 | 3.495 | 0.0041 | 0.0032 | 0.0082 | 3.400 to 3.624 | 0.0078 to 0.0084 |
| Rb–Nb | 32 | 3.516 | 0.0053 | 0.0022 | 0.0061 | 3.397 to 3.659 | 0.0057 to 0.0064 |

#### Pair distribution

Every pair within 13.5 Å adds a Gaussian of variance σ² at its distance. With ρᵢⱼ(r) the pairs of two elements per Å and per atom, each counted from both of its atoms, ρ the atoms per Å³ and w an element's weight, G(r) = Σ wᵢ·wⱼ·ρᵢⱼ(r)/(⟨w⟩²·r) − 4πr·ρ. Here ρ = 1/13.290. For X-rays w is taken as the atomic number, and for neutrons it is the natural element's scattering length in pymatgen's table. At 300 K, in 1/Å²:

| r (Å) | X-rays | neutrons |
| --- | --- | --- |
| 1.20 | −1.13 | −1.13 |
| 1.30 | −1.23 | −1.23 |
| 1.40 | −1.32 | −1.32 |
| 1.50 | −1.42 | −1.42 |
| 1.60 | −1.51 | −1.51 |
| 1.70 | −1.60 | −1.59 |
| 1.80 | −0.49 | 0.22 |
| 1.90 | 1.11 | 2.83 |
| 2.00 | −1.65 | −1.50 |
| 2.10 | −1.04 | −0.47 |
| 2.20 | −0.18 | 0.94 |
| 2.30 | −1.49 | −1.08 |
| 2.40 | −2.21 | −2.18 |
| 2.50 | −2.29 | −2.27 |
| 2.60 | −1.95 | −1.71 |
| 2.70 | −0.61 | 1.20 |
| 2.80 | 1.40 | 7.03 |
| 2.90 | 1.58 | 7.52 |
| 3.00 | −0.29 | 2.12 |
| 3.10 | −1.98 | −1.54 |
| 3.20 | −2.69 | −2.72 |
| 3.30 | −1.37 | −2.52 |
| 3.40 | 4.78 | −0.67 |
| 3.50 | 9.85 | 0.77 |
| 3.60 | 5.47 | −0.66 |
| 3.70 | −0.80 | −2.61 |
| 3.80 | −2.79 | −3.12 |
| 3.90 | −1.03 | −1.95 |
| 4.00 | 5.61 | 1.71 |
| 4.10 | 5.26 | 1.55 |
| 4.20 | −0.94 | −1.50 |
| 4.30 | −1.92 | −1.01 |
| 4.40 | −1.42 | 0.18 |
| 4.50 | −1.27 | 0.50 |
| 4.60 | −1.61 | 0.03 |
| 4.70 | −1.55 | 0.37 |
| 4.80 | −0.70 | 2.74 |
| 4.90 | 0.19 | 5.94 |
| 5.00 | −0.21 | 5.62 |
| 5.10 | −1.93 | 1.25 |
| 5.20 | −3.75 | −2.85 |
| 5.30 | −4.74 | −4.61 |
| 5.40 | −4.96 | −4.98 |
| 5.50 | −4.21 | −4.44 |
| 5.60 | −0.01 | −1.65 |
| 5.70 | 7.99 | 2.97 |
| 5.80 | 5.38 | 2.29 |
| 5.90 | −0.68 | 0.06 |
| 6.00 | −2.57 | −1.05 |
| 6.10 | −2.92 | −1.29 |
| 6.20 | −2.24 | 0.20 |
| 6.30 | −1.45 | 2.88 |
| 6.40 | −1.33 | 3.93 |
| 6.50 | 0.10 | 1.53 |
| 6.60 | 7.10 | 0.05 |
| 6.70 | 12.75 | 0.10 |
| 6.80 | 8.45 | −1.39 |
| 6.90 | 2.30 | −2.44 |
| 7.00 | 2.10 | −1.12 |
| 7.10 | −0.45 | −1.43 |
| 7.20 | −3.78 | −2.95 |
| 7.30 | −4.17 | −2.59 |
| 7.40 | −2.61 | 1.05 |
| 7.50 | −0.21 | 7.31 |
| 7.60 | −0.35 | 8.16 |
| 7.70 | −3.07 | 1.82 |
| 7.80 | −5.52 | −4.09 |
| 7.90 | −6.24 | −6.28 |
| 8.00 | −4.06 | −5.13 |

#### Kinetic energies and isotopes

An atom's kinetic energy K is half of its share of every mode's energy, and its mean force constant is its mass times its mean square angular frequency. K exceeds the classical 3kT/2 by an amount that, when hot, goes as the force constant over the mass, so among one element's sites the stiffest draws the heavy isotopes most. Modes too soft to count elsewhere are given their classical energy here. For a nominal isotope one unit heavier than the element's mean mass m, whether or not it has one, ln β = (K/kT − 3/2)/(m + 1), to first order in the mass. For the first site below at 300 K that is (53.210/25.852 − 1.5)/(16.00 + 1) = 32.84×10⁻³. Between two phases at equilibrium the difference of their 1000 ln β is the vibrational part of the fractionation, per thousand. In the heaviest elements the nucleus's size matters more.

| Element | Atoms | Nearest neighbour (Å) | K at 20 K (meV) | K at 300 K | K at 600 K | Force constant (N/m) | 1000 ln β at 300 K | At 600 K |
| --- | --- | --- | --- | --- | --- | --- | --- | --- |
| O | 1 | 1.865 | 39.478 | 53.210 | 85.495 | 209 | 32.84 | 9.03 |
| O | 1 | 1.861 | 39.278 | 53.309 | 85.584 | 212 | 33.07 | 9.13 |
| O | 1 | 1.871 | 38.835 | 52.736 | 85.209 | 201 | 31.76 | 8.71 |
| O | 1 | 1.886 | 37.832 | 51.964 | 84.742 | 189 | 30.00 | 8.18 |
| O | 1 | 1.885 | 38.564 | 52.413 | 85.002 | 196 | 31.03 | 8.47 |
| O | 1 | 1.874 | 39.403 | 53.032 | 85.374 | 206 | 32.44 | 8.89 |
| O | 1 | 1.878 | 38.026 | 52.372 | 85.020 | 197 | 30.93 | 8.49 |
| O | 1 | 1.867 | 38.917 | 52.913 | 85.332 | 205 | 32.16 | 8.85 |
| O | 1 | 1.874 | 37.835 | 52.122 | 84.859 | 192 | 30.36 | 8.31 |
| O | 1 | 1.868 | 39.458 | 53.203 | 85.494 | 209 | 32.82 | 9.03 |
| O | 1 | 1.882 | 38.209 | 52.139 | 84.837 | 191 | 30.40 | 8.28 |
| O | 1 | 1.870 | 38.890 | 52.769 | 85.229 | 202 | 31.84 | 8.73 |
| O | 1 | 1.886 | 37.889 | 52.004 | 84.767 | 189 | 30.10 | 8.20 |
| O | 1 | 1.874 | 38.739 | 52.788 | 85.258 | 203 | 31.88 | 8.76 |
| O | 1 | 1.882 | 37.994 | 52.222 | 84.915 | 194 | 30.59 | 8.37 |
| O | 1 | 1.875 | 38.354 | 52.501 | 85.085 | 198 | 31.23 | 8.57 |
| O | 1 | 1.886 | 37.341 | 51.744 | 84.629 | 186 | 29.51 | 8.05 |
| O | 1 | 1.870 | 38.930 | 52.778 | 85.231 | 202 | 31.86 | 8.73 |
| O | 1 | 1.869 | 39.387 | 53.143 | 85.456 | 208 | 32.69 | 8.99 |
| O | 1 | 1.883 | 38.182 | 52.109 | 84.818 | 191 | 30.34 | 8.26 |
| O | 1 | 1.872 | 38.770 | 52.754 | 85.229 | 202 | 31.80 | 8.73 |
| O | 1 | 1.880 | 38.315 | 52.236 | 84.898 | 193 | 30.62 | 8.35 |
| O | 1 | 1.867 | 39.012 | 52.961 | 85.360 | 206 | 32.27 | 8.88 |
| O | 1 | 1.879 | 38.073 | 52.284 | 84.953 | 195 | 30.73 | 8.42 |
| O | 1 | 1.872 | 38.452 | 52.565 | 85.123 | 199 | 31.37 | 8.61 |
| O | 1 | 1.883 | 37.475 | 51.786 | 84.648 | 186 | 29.60 | 8.07 |
| O | 1 | 1.877 | 38.626 | 52.594 | 85.125 | 199 | 31.44 | 8.61 |
| O | 1 | 1.866 | 39.409 | 53.155 | 85.461 | 208 | 32.72 | 8.99 |
| O | 1 | 1.862 | 39.274 | 53.293 | 85.573 | 212 | 33.03 | 9.12 |
| O | 1 | 1.873 | 38.711 | 52.720 | 85.210 | 202 | 31.73 | 8.71 |
| O | 1 | 1.879 | 38.295 | 52.222 | 84.889 | 193 | 30.59 | 8.34 |
| O | 1 | 1.878 | 38.822 | 52.582 | 85.102 | 198 | 31.41 | 8.59 |
| O | 1 | 1.872 | 39.455 | 53.068 | 85.396 | 206 | 32.52 | 8.92 |
| O | 1 | 1.876 | 38.079 | 52.404 | 85.037 | 197 | 31.01 | 8.51 |
| O | 1 | 1.865 | 39.134 | 52.998 | 85.374 | 206 | 32.36 | 8.89 |
| O | 1 | 1.882 | 37.545 | 51.956 | 84.764 | 190 | 29.99 | 8.20 |
| K | 1 | 2.723 | 15.936 | 41.043 | 78.703 | 71 | 2.18 | 0.55 |
| K | 1 | 2.729 | 15.905 | 41.034 | 78.698 | 71 | 2.18 | 0.55 |
| K | 1 | 2.721 | 15.899 | 41.034 | 78.699 | 71 | 2.18 | 0.55 |
| K | 1 | 2.723 | 15.879 | 41.028 | 78.695 | 71 | 2.17 | 0.55 |
| Rb | 1 | 2.788 | 12.755 | 40.265 | 78.307 | 102 | 0.67 | 0.17 |
| Rb | 1 | 2.776 | 12.871 | 40.294 | 78.322 | 104 | 0.68 | 0.17 |
| Rb | 1 | 2.774 | 12.907 | 40.303 | 78.326 | 105 | 0.68 | 0.17 |
| Rb | 1 | 2.776 | 12.984 | 40.321 | 78.335 | 106 | 0.69 | 0.17 |
| Nb | 1 | 1.861 | 23.814 | 44.996 | 80.878 | 502 | 2.56 | 0.68 |
| Nb | 1 | 1.865 | 23.955 | 45.013 | 80.882 | 503 | 2.57 | 0.68 |
| Nb | 1 | 1.867 | 23.599 | 44.819 | 80.772 | 486 | 2.49 | 0.66 |
| Nb | 1 | 1.870 | 23.632 | 44.905 | 80.826 | 494 | 2.52 | 0.67 |
| Nb | 1 | 1.868 | 23.947 | 45.020 | 80.888 | 504 | 2.57 | 0.69 |
| Nb | 1 | 1.870 | 23.381 | 44.718 | 80.716 | 477 | 2.45 | 0.65 |
| Nb | 1 | 1.871 | 23.621 | 44.906 | 80.826 | 494 | 2.52 | 0.67 |
| Nb | 1 | 1.867 | 23.728 | 44.939 | 80.846 | 497 | 2.54 | 0.68 |
| Nb | 1 | 1.874 | 23.206 | 44.669 | 80.692 | 473 | 2.43 | 0.65 |
| Nb | 1 | 1.862 | 23.803 | 44.996 | 80.878 | 502 | 2.56 | 0.68 |
| Nb | 1 | 1.866 | 23.727 | 44.927 | 80.836 | 496 | 2.53 | 0.68 |
| Nb | 1 | 1.865 | 23.430 | 44.776 | 80.753 | 483 | 2.47 | 0.66 |
| Tl | 1 | 2.751 | 7.010 | 39.253 | 77.796 | 78 | 0.09 | 0.02 |
| Tl | 1 | 2.738 | 7.030 | 39.256 | 77.798 | 79 | 0.09 | 0.02 |
| Tl | 1 | 2.774 | 6.919 | 39.240 | 77.789 | 76 | 0.09 | 0.02 |
| Tl | 1 | 2.758 | 7.055 | 39.260 | 77.799 | 79 | 0.09 | 0.02 |

### Ordering F2-36

The phonons are the learned potential's, from a supercell of 3240 atoms and a mesh of 8×8×4 wave vectors. Distances are those of its static structure, with no thermal expansion.

#### Near contacts

Each row is a set of contacts that symmetry makes equal, in the first shell of its two elements. Two elements are listed if their shortest distance is within 1.25 times the larger of their nearest-neighbour distances. A shell ends at the widest gap in their distances that begins within 1.35 times the shortest. σ² is in Å². The last column is the share of the two atoms' separate motion at 300 K that their moving together removes.

| Pair | Length (Å) | In the primitive cell | σ² at 20 K | σ² at 100 K | σ² at 200 K | σ² at 300 K | σ² at 450 K | σ² at 600 K | Correlation |
| --- | --- | --- | --- | --- | --- | --- | --- | --- | --- |
| K–O | 2.728 | 1 | 0.0057 | 0.0063 | 0.0086 | 0.0116 | 0.0164 | 0.0215 | 26% |
| K–O | 2.731 | 1 | 0.0058 | 0.0064 | 0.0087 | 0.0117 | 0.0167 | 0.0218 | 24% |
| K–O | 2.733 | 1 | 0.0058 | 0.0064 | 0.0087 | 0.0117 | 0.0166 | 0.0217 | 25% |
| K–O | 2.737 | 1 | 0.0058 | 0.0064 | 0.0087 | 0.0117 | 0.0167 | 0.0218 | 22% |
| K–O | 2.738 | 1 | 0.0058 | 0.0064 | 0.0088 | 0.0119 | 0.0169 | 0.0221 | 24% |
| K–O | 2.743 | 1 | 0.0058 | 0.0064 | 0.0088 | 0.0119 | 0.0169 | 0.0221 | 22% |
| K–O | 2.743 | 1 | 0.0059 | 0.0066 | 0.0091 | 0.0123 | 0.0174 | 0.0228 | 23% |
| K–O | 2.743 | 1 | 0.0058 | 0.0064 | 0.0089 | 0.0119 | 0.0170 | 0.0222 | 22% |
| K–O | 2.750 | 1 | 0.0059 | 0.0065 | 0.0090 | 0.0121 | 0.0172 | 0.0225 | 24% |
| K–O | 2.750 | 1 | 0.0059 | 0.0065 | 0.0090 | 0.0122 | 0.0173 | 0.0226 | 22% |
| K–O | 2.753 | 1 | 0.0059 | 0.0065 | 0.0090 | 0.0122 | 0.0173 | 0.0226 | 24% |
| K–O | 2.769 | 1 | 0.0060 | 0.0068 | 0.0094 | 0.0128 | 0.0183 | 0.0239 | 20% |
| K–O | 2.823 | 1 | 0.0062 | 0.0069 | 0.0097 | 0.0133 | 0.0189 | 0.0248 | 22% |
| K–O | 2.823 | 1 | 0.0061 | 0.0068 | 0.0096 | 0.0130 | 0.0186 | 0.0243 | 19% |
| K–O | 2.823 | 1 | 0.0062 | 0.0069 | 0.0097 | 0.0132 | 0.0189 | 0.0247 | 21% |
| K–O | 2.824 | 1 | 0.0062 | 0.0069 | 0.0096 | 0.0131 | 0.0187 | 0.0245 | 19% |
| K–O | 2.826 | 1 | 0.0062 | 0.0069 | 0.0097 | 0.0132 | 0.0189 | 0.0247 | 19% |
| K–O | 2.827 | 1 | 0.0061 | 0.0069 | 0.0096 | 0.0131 | 0.0187 | 0.0245 | 21% |
| K–O | 2.828 | 1 | 0.0062 | 0.0069 | 0.0097 | 0.0131 | 0.0188 | 0.0246 | 20% |
| K–O | 2.828 | 1 | 0.0062 | 0.0069 | 0.0097 | 0.0132 | 0.0189 | 0.0247 | 19% |
| K–O | 2.834 | 1 | 0.0062 | 0.0069 | 0.0097 | 0.0132 | 0.0189 | 0.0247 | 21% |
| K–O | 2.836 | 1 | 0.0062 | 0.0069 | 0.0097 | 0.0132 | 0.0189 | 0.0247 | 20% |
| K–O | 2.837 | 1 | 0.0061 | 0.0068 | 0.0096 | 0.0131 | 0.0187 | 0.0244 | 20% |
| K–O | 2.838 | 1 | 0.0062 | 0.0070 | 0.0098 | 0.0134 | 0.0191 | 0.0250 | 19% |
| K–O | 2.840 | 1 | 0.0061 | 0.0069 | 0.0096 | 0.0131 | 0.0187 | 0.0245 | 19% |
| K–O | 2.841 | 1 | 0.0063 | 0.0071 | 0.0100 | 0.0137 | 0.0195 | 0.0256 | 19% |
| K–O | 2.841 | 1 | 0.0062 | 0.0070 | 0.0099 | 0.0135 | 0.0192 | 0.0252 | 20% |
| K–O | 2.842 | 1 | 0.0061 | 0.0069 | 0.0098 | 0.0133 | 0.0190 | 0.0249 | 18% |
| K–O | 2.843 | 1 | 0.0063 | 0.0071 | 0.0100 | 0.0136 | 0.0195 | 0.0255 | 20% |
| K–O | 2.847 | 1 | 0.0062 | 0.0070 | 0.0098 | 0.0134 | 0.0191 | 0.0251 | 18% |
| K–O | 2.847 | 1 | 0.0062 | 0.0070 | 0.0098 | 0.0134 | 0.0191 | 0.0250 | 18% |
| K–O | 2.848 | 1 | 0.0062 | 0.0070 | 0.0099 | 0.0135 | 0.0192 | 0.0252 | 19% |
| K–O | 2.850 | 1 | 0.0062 | 0.0070 | 0.0098 | 0.0134 | 0.0192 | 0.0251 | 18% |
| K–O | 2.853 | 1 | 0.0062 | 0.0070 | 0.0099 | 0.0135 | 0.0193 | 0.0253 | 20% |
| K–O | 2.867 | 1 | 0.0064 | 0.0072 | 0.0103 | 0.0141 | 0.0202 | 0.0265 | 19% |
| K–O | 2.873 | 1 | 0.0064 | 0.0073 | 0.0104 | 0.0143 | 0.0204 | 0.0268 | 17% |
| K–O | 2.938 | 1 | 0.0063 | 0.0072 | 0.0102 | 0.0139 | 0.0199 | 0.0261 | 13% |
| K–O | 2.942 | 1 | 0.0064 | 0.0072 | 0.0102 | 0.0140 | 0.0201 | 0.0263 | 13% |
| K–O | 2.942 | 1 | 0.0064 | 0.0073 | 0.0104 | 0.0142 | 0.0204 | 0.0267 | 11% |
| K–O | 2.942 | 1 | 0.0063 | 0.0072 | 0.0102 | 0.0140 | 0.0200 | 0.0263 | 11% |
| K–O | 2.946 | 1 | 0.0062 | 0.0070 | 0.0099 | 0.0136 | 0.0194 | 0.0254 | 11% |
| K–O | 2.948 | 1 | 0.0063 | 0.0071 | 0.0101 | 0.0138 | 0.0198 | 0.0259 | 11% |
| K–O | 2.957 | 1 | 0.0062 | 0.0071 | 0.0101 | 0.0139 | 0.0198 | 0.0260 | 13% |
| K–O | 2.959 | 1 | 0.0064 | 0.0073 | 0.0104 | 0.0142 | 0.0204 | 0.0268 | 10% |
| K–O | 2.960 | 1 | 0.0064 | 0.0072 | 0.0103 | 0.0142 | 0.0203 | 0.0266 | 10% |
| K–O | 2.961 | 1 | 0.0063 | 0.0071 | 0.0102 | 0.0139 | 0.0199 | 0.0261 | 13% |
| K–O | 2.964 | 1 | 0.0063 | 0.0071 | 0.0102 | 0.0139 | 0.0200 | 0.0262 | 10% |
| K–O | 2.993 | 1 | 0.0064 | 0.0074 | 0.0106 | 0.0145 | 0.0209 | 0.0273 | 9% |
| Rb–O | 2.769 | 1 | 0.0045 | 0.0049 | 0.0066 | 0.0088 | 0.0125 | 0.0163 | 30% |
| Rb–O | 2.783 | 1 | 0.0045 | 0.0050 | 0.0067 | 0.0090 | 0.0127 | 0.0166 | 29% |
| Rb–O | 2.785 | 1 | 0.0045 | 0.0050 | 0.0068 | 0.0090 | 0.0127 | 0.0166 | 32% |
| Rb–O | 2.792 | 1 | 0.0045 | 0.0050 | 0.0068 | 0.0091 | 0.0129 | 0.0168 | 28% |
| Rb–O | 2.793 | 1 | 0.0045 | 0.0050 | 0.0068 | 0.0092 | 0.0129 | 0.0169 | 28% |
| Rb–O | 2.799 | 1 | 0.0047 | 0.0052 | 0.0071 | 0.0095 | 0.0135 | 0.0177 | 28% |
| Rb–O | 2.800 | 1 | 0.0047 | 0.0052 | 0.0071 | 0.0096 | 0.0136 | 0.0177 | 30% |
| Rb–O | 2.801 | 1 | 0.0047 | 0.0052 | 0.0072 | 0.0096 | 0.0136 | 0.0178 | 30% |
| Rb–O | 2.802 | 1 | 0.0047 | 0.0052 | 0.0071 | 0.0096 | 0.0136 | 0.0177 | 27% |
| Rb–O | 2.803 | 1 | 0.0046 | 0.0051 | 0.0070 | 0.0093 | 0.0132 | 0.0172 | 30% |
| Rb–O | 2.806 | 1 | 0.0046 | 0.0051 | 0.0070 | 0.0094 | 0.0133 | 0.0173 | 27% |
| Rb–O | 2.817 | 1 | 0.0048 | 0.0053 | 0.0073 | 0.0099 | 0.0141 | 0.0184 | 27% |
| Rb–O | 2.839 | 1 | 0.0048 | 0.0053 | 0.0073 | 0.0098 | 0.0138 | 0.0181 | 30% |
| Rb–O | 2.841 | 1 | 0.0047 | 0.0053 | 0.0072 | 0.0097 | 0.0138 | 0.0180 | 28% |
| Rb–O | 2.849 | 1 | 0.0047 | 0.0052 | 0.0072 | 0.0096 | 0.0137 | 0.0179 | 29% |
| Rb–O | 2.852 | 1 | 0.0047 | 0.0053 | 0.0072 | 0.0097 | 0.0137 | 0.0179 | 27% |
| Rb–O | 2.852 | 1 | 0.0047 | 0.0053 | 0.0072 | 0.0097 | 0.0138 | 0.0180 | 28% |
| Rb–O | 2.855 | 1 | 0.0047 | 0.0053 | 0.0072 | 0.0097 | 0.0138 | 0.0180 | 27% |
| Rb–O | 2.861 | 1 | 0.0047 | 0.0053 | 0.0073 | 0.0098 | 0.0139 | 0.0182 | 28% |
| Rb–O | 2.861 | 1 | 0.0047 | 0.0053 | 0.0073 | 0.0098 | 0.0139 | 0.0182 | 28% |
| Rb–O | 2.862 | 1 | 0.0047 | 0.0053 | 0.0073 | 0.0099 | 0.0140 | 0.0183 | 27% |
| Rb–O | 2.867 | 1 | 0.0047 | 0.0053 | 0.0074 | 0.0099 | 0.0141 | 0.0184 | 26% |
| Rb–O | 2.868 | 1 | 0.0047 | 0.0053 | 0.0074 | 0.0099 | 0.0141 | 0.0184 | 26% |
| Rb–O | 2.870 | 1 | 0.0047 | 0.0054 | 0.0074 | 0.0100 | 0.0142 | 0.0185 | 26% |
| Rb–O | 2.874 | 1 | 0.0048 | 0.0054 | 0.0074 | 0.0100 | 0.0143 | 0.0187 | 28% |
| Rb–O | 2.874 | 1 | 0.0048 | 0.0054 | 0.0075 | 0.0101 | 0.0143 | 0.0187 | 26% |
| Rb–O | 2.874 | 1 | 0.0049 | 0.0055 | 0.0077 | 0.0104 | 0.0148 | 0.0193 | 25% |
| Rb–O | 2.876 | 1 | 0.0049 | 0.0055 | 0.0077 | 0.0104 | 0.0148 | 0.0194 | 25% |
| Rb–O | 2.877 | 1 | 0.0049 | 0.0055 | 0.0077 | 0.0105 | 0.0149 | 0.0195 | 26% |
| Rb–O | 2.877 | 1 | 0.0049 | 0.0055 | 0.0077 | 0.0104 | 0.0149 | 0.0194 | 25% |
| Rb–O | 2.877 | 1 | 0.0049 | 0.0055 | 0.0077 | 0.0104 | 0.0149 | 0.0194 | 26% |
| Rb–O | 2.880 | 1 | 0.0049 | 0.0055 | 0.0077 | 0.0104 | 0.0148 | 0.0194 | 26% |
| Rb–O | 2.881 | 1 | 0.0049 | 0.0056 | 0.0078 | 0.0105 | 0.0150 | 0.0197 | 24% |
| Rb–O | 2.883 | 1 | 0.0049 | 0.0056 | 0.0078 | 0.0106 | 0.0151 | 0.0197 | 27% |
| Rb–O | 2.894 | 1 | 0.0050 | 0.0056 | 0.0079 | 0.0107 | 0.0153 | 0.0201 | 25% |
| Rb–O | 2.896 | 1 | 0.0050 | 0.0057 | 0.0079 | 0.0108 | 0.0154 | 0.0201 | 26% |
| Rb–O | 2.934 | 1 | 0.0048 | 0.0054 | 0.0076 | 0.0103 | 0.0146 | 0.0191 | 19% |
| Rb–O | 2.934 | 1 | 0.0049 | 0.0056 | 0.0078 | 0.0106 | 0.0151 | 0.0198 | 19% |
| Rb–O | 2.940 | 1 | 0.0048 | 0.0055 | 0.0076 | 0.0103 | 0.0147 | 0.0192 | 21% |
| Rb–O | 2.947 | 1 | 0.0048 | 0.0055 | 0.0076 | 0.0103 | 0.0147 | 0.0193 | 18% |
| Rb–O | 2.952 | 1 | 0.0048 | 0.0055 | 0.0077 | 0.0104 | 0.0149 | 0.0194 | 17% |
| Rb–O | 2.953 | 1 | 0.0048 | 0.0055 | 0.0077 | 0.0105 | 0.0149 | 0.0195 | 21% |
| Rb–O | 2.961 | 1 | 0.0048 | 0.0056 | 0.0078 | 0.0106 | 0.0151 | 0.0198 | 18% |
| Rb–O | 2.968 | 1 | 0.0050 | 0.0057 | 0.0081 | 0.0110 | 0.0157 | 0.0205 | 19% |
| Rb–O | 2.974 | 1 | 0.0050 | 0.0057 | 0.0081 | 0.0111 | 0.0158 | 0.0207 | 19% |
| Rb–O | 2.977 | 1 | 0.0050 | 0.0057 | 0.0081 | 0.0110 | 0.0158 | 0.0206 | 16% |
| Rb–O | 2.981 | 1 | 0.0050 | 0.0058 | 0.0082 | 0.0111 | 0.0159 | 0.0208 | 16% |
| Rb–O | 2.992 | 1 | 0.0051 | 0.0058 | 0.0083 | 0.0113 | 0.0162 | 0.0212 | 16% |
| Nb–O | 1.865 | 1 | 0.0020 | 0.0020 | 0.0022 | 0.0024 | 0.0030 | 0.0037 | 70% |
| Nb–O | 1.866 | 1 | 0.0020 | 0.0021 | 0.0022 | 0.0025 | 0.0031 | 0.0037 | 70% |
| Nb–O | 1.866 | 1 | 0.0020 | 0.0020 | 0.0022 | 0.0025 | 0.0030 | 0.0037 | 70% |
| Nb–O | 1.867 | 1 | 0.0020 | 0.0020 | 0.0022 | 0.0025 | 0.0030 | 0.0037 | 69% |
| Nb–O | 1.868 | 1 | 0.0020 | 0.0020 | 0.0022 | 0.0025 | 0.0031 | 0.0038 | 69% |
| Nb–O | 1.868 | 1 | 0.0020 | 0.0021 | 0.0022 | 0.0025 | 0.0031 | 0.0038 | 68% |
| Nb–O | 1.868 | 1 | 0.0020 | 0.0021 | 0.0022 | 0.0025 | 0.0031 | 0.0038 | 69% |
| Nb–O | 1.869 | 1 | 0.0020 | 0.0021 | 0.0022 | 0.0025 | 0.0031 | 0.0038 | 68% |
| Nb–O | 1.870 | 1 | 0.0020 | 0.0021 | 0.0022 | 0.0025 | 0.0031 | 0.0038 | 68% |
| Nb–O | 1.870 | 1 | 0.0020 | 0.0021 | 0.0022 | 0.0025 | 0.0031 | 0.0038 | 69% |
| Nb–O | 1.870 | 1 | 0.0020 | 0.0021 | 0.0022 | 0.0025 | 0.0032 | 0.0039 | 69% |
| Nb–O | 1.870 | 1 | 0.0020 | 0.0021 | 0.0022 | 0.0025 | 0.0031 | 0.0038 | 69% |
| Nb–O | 1.870 | 1 | 0.0020 | 0.0021 | 0.0022 | 0.0025 | 0.0031 | 0.0038 | 69% |
| Nb–O | 1.871 | 1 | 0.0020 | 0.0021 | 0.0023 | 0.0026 | 0.0032 | 0.0039 | 67% |
| Nb–O | 1.871 | 1 | 0.0020 | 0.0021 | 0.0022 | 0.0025 | 0.0031 | 0.0038 | 69% |
| Nb–O | 1.873 | 1 | 0.0021 | 0.0021 | 0.0023 | 0.0026 | 0.0032 | 0.0040 | 67% |
| Nb–O | 1.873 | 1 | 0.0021 | 0.0021 | 0.0023 | 0.0026 | 0.0032 | 0.0039 | 69% |
| Nb–O | 1.873 | 1 | 0.0021 | 0.0021 | 0.0023 | 0.0026 | 0.0032 | 0.0039 | 68% |
| Nb–O | 1.874 | 1 | 0.0020 | 0.0021 | 0.0023 | 0.0026 | 0.0032 | 0.0039 | 68% |
| Nb–O | 1.875 | 1 | 0.0021 | 0.0021 | 0.0023 | 0.0026 | 0.0033 | 0.0040 | 68% |
| Nb–O | 1.877 | 1 | 0.0021 | 0.0021 | 0.0023 | 0.0026 | 0.0033 | 0.0040 | 68% |
| Nb–O | 1.877 | 1 | 0.0021 | 0.0021 | 0.0023 | 0.0026 | 0.0033 | 0.0040 | 68% |
| Nb–O | 1.878 | 1 | 0.0021 | 0.0021 | 0.0023 | 0.0026 | 0.0032 | 0.0040 | 68% |
| Nb–O | 1.879 | 1 | 0.0021 | 0.0021 | 0.0023 | 0.0027 | 0.0033 | 0.0041 | 68% |
| Nb–O | 1.879 | 1 | 0.0021 | 0.0021 | 0.0023 | 0.0027 | 0.0033 | 0.0041 | 67% |
| Nb–O | 1.880 | 1 | 0.0021 | 0.0021 | 0.0023 | 0.0026 | 0.0033 | 0.0040 | 69% |
| Nb–O | 1.880 | 1 | 0.0021 | 0.0022 | 0.0023 | 0.0027 | 0.0033 | 0.0041 | 68% |
| Nb–O | 1.880 | 1 | 0.0021 | 0.0022 | 0.0023 | 0.0027 | 0.0033 | 0.0041 | 68% |
| Nb–O | 1.882 | 1 | 0.0021 | 0.0022 | 0.0024 | 0.0027 | 0.0034 | 0.0041 | 67% |
| Nb–O | 1.883 | 1 | 0.0021 | 0.0022 | 0.0024 | 0.0027 | 0.0034 | 0.0041 | 68% |
| Nb–O | 1.883 | 1 | 0.0021 | 0.0022 | 0.0024 | 0.0027 | 0.0034 | 0.0042 | 67% |
| Nb–O | 1.883 | 1 | 0.0021 | 0.0022 | 0.0024 | 0.0027 | 0.0034 | 0.0042 | 67% |
| Nb–O | 1.883 | 1 | 0.0021 | 0.0022 | 0.0024 | 0.0027 | 0.0034 | 0.0042 | 68% |
| Nb–O | 1.884 | 1 | 0.0021 | 0.0022 | 0.0024 | 0.0027 | 0.0034 | 0.0042 | 67% |
| Nb–O | 1.885 | 1 | 0.0021 | 0.0022 | 0.0024 | 0.0027 | 0.0034 | 0.0042 | 67% |
| Nb–O | 1.886 | 1 | 0.0021 | 0.0022 | 0.0024 | 0.0027 | 0.0034 | 0.0042 | 67% |
| Nb–O | 2.172 | 1 | 0.0029 | 0.0032 | 0.0041 | 0.0053 | 0.0072 | 0.0092 | 33% |
| Nb–O | 2.174 | 1 | 0.0029 | 0.0032 | 0.0042 | 0.0053 | 0.0073 | 0.0094 | 31% |
| Nb–O | 2.174 | 1 | 0.0029 | 0.0032 | 0.0041 | 0.0053 | 0.0073 | 0.0093 | 32% |
| Nb–O | 2.175 | 1 | 0.0029 | 0.0032 | 0.0041 | 0.0053 | 0.0072 | 0.0092 | 32% |
| Nb–O | 2.178 | 1 | 0.0030 | 0.0033 | 0.0042 | 0.0054 | 0.0074 | 0.0095 | 32% |
| Nb–O | 2.179 | 1 | 0.0029 | 0.0032 | 0.0042 | 0.0053 | 0.0073 | 0.0094 | 30% |
| Nb–O | 2.180 | 1 | 0.0029 | 0.0033 | 0.0042 | 0.0054 | 0.0074 | 0.0095 | 30% |
| Nb–O | 2.180 | 1 | 0.0030 | 0.0033 | 0.0042 | 0.0054 | 0.0074 | 0.0095 | 32% |
| Nb–O | 2.182 | 1 | 0.0029 | 0.0032 | 0.0042 | 0.0053 | 0.0073 | 0.0094 | 30% |
| Nb–O | 2.184 | 1 | 0.0030 | 0.0033 | 0.0042 | 0.0054 | 0.0074 | 0.0095 | 33% |
| Nb–O | 2.184 | 1 | 0.0030 | 0.0033 | 0.0043 | 0.0055 | 0.0075 | 0.0097 | 31% |
| Nb–O | 2.184 | 1 | 0.0029 | 0.0033 | 0.0042 | 0.0054 | 0.0073 | 0.0094 | 30% |
| Nb–O | 2.185 | 1 | 0.0030 | 0.0033 | 0.0043 | 0.0055 | 0.0076 | 0.0098 | 29% |
| Nb–O | 2.186 | 1 | 0.0030 | 0.0033 | 0.0042 | 0.0054 | 0.0074 | 0.0095 | 31% |
| Nb–O | 2.187 | 1 | 0.0030 | 0.0033 | 0.0042 | 0.0054 | 0.0075 | 0.0096 | 29% |
| Nb–O | 2.190 | 1 | 0.0030 | 0.0033 | 0.0043 | 0.0055 | 0.0076 | 0.0098 | 29% |
| Nb–O | 2.191 | 1 | 0.0030 | 0.0034 | 0.0043 | 0.0056 | 0.0077 | 0.0098 | 30% |
| Nb–O | 2.191 | 1 | 0.0030 | 0.0034 | 0.0043 | 0.0056 | 0.0077 | 0.0099 | 30% |
| Nb–O | 2.192 | 1 | 0.0030 | 0.0034 | 0.0043 | 0.0056 | 0.0077 | 0.0099 | 29% |
| Nb–O | 2.192 | 1 | 0.0030 | 0.0034 | 0.0044 | 0.0057 | 0.0078 | 0.0101 | 28% |
| Nb–O | 2.193 | 1 | 0.0030 | 0.0034 | 0.0044 | 0.0057 | 0.0078 | 0.0101 | 29% |
| Nb–O | 2.196 | 1 | 0.0030 | 0.0033 | 0.0043 | 0.0055 | 0.0075 | 0.0097 | 29% |
| Nb–O | 2.197 | 1 | 0.0031 | 0.0034 | 0.0044 | 0.0056 | 0.0077 | 0.0100 | 29% |
| Nb–O | 2.198 | 1 | 0.0031 | 0.0034 | 0.0045 | 0.0058 | 0.0079 | 0.0102 | 27% |
| Nb–O | 2.202 | 1 | 0.0031 | 0.0035 | 0.0045 | 0.0059 | 0.0081 | 0.0105 | 26% |
| Nb–O | 2.202 | 1 | 0.0031 | 0.0034 | 0.0044 | 0.0057 | 0.0079 | 0.0102 | 27% |
| Nb–O | 2.204 | 1 | 0.0031 | 0.0034 | 0.0045 | 0.0058 | 0.0079 | 0.0102 | 28% |
| Nb–O | 2.208 | 1 | 0.0032 | 0.0035 | 0.0046 | 0.0060 | 0.0084 | 0.0108 | 23% |
| Nb–O | 2.209 | 1 | 0.0031 | 0.0035 | 0.0046 | 0.0060 | 0.0082 | 0.0106 | 27% |
| Nb–O | 2.209 | 1 | 0.0031 | 0.0035 | 0.0046 | 0.0060 | 0.0082 | 0.0106 | 25% |
| Nb–O | 2.209 | 1 | 0.0031 | 0.0035 | 0.0045 | 0.0059 | 0.0081 | 0.0104 | 26% |
| Nb–O | 2.211 | 1 | 0.0031 | 0.0035 | 0.0046 | 0.0059 | 0.0082 | 0.0106 | 27% |
| Nb–O | 2.212 | 1 | 0.0032 | 0.0035 | 0.0047 | 0.0060 | 0.0084 | 0.0108 | 24% |
| Nb–O | 2.213 | 1 | 0.0031 | 0.0035 | 0.0046 | 0.0060 | 0.0083 | 0.0106 | 27% |
| Nb–O | 2.220 | 1 | 0.0032 | 0.0036 | 0.0047 | 0.0061 | 0.0085 | 0.0110 | 23% |
| Nb–O | 2.222 | 1 | 0.0032 | 0.0036 | 0.0047 | 0.0061 | 0.0085 | 0.0109 | 24% |
| Tl–O | 2.746 | 1 | 0.0046 | 0.0059 | 0.0087 | 0.0120 | 0.0173 | 0.0227 | 19% |
| Tl–O | 2.749 | 1 | 0.0046 | 0.0058 | 0.0087 | 0.0120 | 0.0172 | 0.0226 | 22% |
| Tl–O | 2.752 | 1 | 0.0046 | 0.0059 | 0.0087 | 0.0120 | 0.0173 | 0.0227 | 22% |
| Tl–O | 2.752 | 1 | 0.0047 | 0.0059 | 0.0088 | 0.0121 | 0.0175 | 0.0230 | 19% |
| Tl–O | 2.755 | 1 | 0.0046 | 0.0059 | 0.0087 | 0.0121 | 0.0174 | 0.0228 | 20% |
| Tl–O | 2.758 | 1 | 0.0046 | 0.0059 | 0.0087 | 0.0121 | 0.0174 | 0.0228 | 19% |
| Tl–O | 2.765 | 1 | 0.0046 | 0.0059 | 0.0088 | 0.0122 | 0.0176 | 0.0231 | 19% |
| Tl–O | 2.773 | 1 | 0.0048 | 0.0061 | 0.0092 | 0.0127 | 0.0183 | 0.0241 | 19% |
| Tl–O | 2.785 | 1 | 0.0048 | 0.0060 | 0.0090 | 0.0126 | 0.0181 | 0.0238 | 18% |
| Tl–O | 2.786 | 1 | 0.0048 | 0.0061 | 0.0091 | 0.0126 | 0.0182 | 0.0240 | 21% |
| Tl–O | 2.786 | 1 | 0.0048 | 0.0061 | 0.0091 | 0.0126 | 0.0182 | 0.0239 | 21% |
| Tl–O | 2.790 | 1 | 0.0048 | 0.0060 | 0.0090 | 0.0126 | 0.0181 | 0.0238 | 18% |
| Tl–O | 2.855 | 1 | 0.0048 | 0.0061 | 0.0092 | 0.0127 | 0.0183 | 0.0241 | 20% |
| Tl–O | 2.856 | 1 | 0.0048 | 0.0061 | 0.0092 | 0.0127 | 0.0184 | 0.0241 | 21% |
| Tl–O | 2.861 | 1 | 0.0048 | 0.0061 | 0.0092 | 0.0128 | 0.0185 | 0.0243 | 19% |
| Tl–O | 2.864 | 1 | 0.0048 | 0.0061 | 0.0092 | 0.0128 | 0.0184 | 0.0242 | 19% |
| Tl–O | 2.864 | 1 | 0.0048 | 0.0061 | 0.0092 | 0.0128 | 0.0185 | 0.0243 | 20% |
| Tl–O | 2.866 | 1 | 0.0048 | 0.0062 | 0.0093 | 0.0129 | 0.0186 | 0.0244 | 21% |
| Tl–O | 2.867 | 1 | 0.0047 | 0.0061 | 0.0091 | 0.0126 | 0.0183 | 0.0240 | 20% |
| Tl–O | 2.867 | 1 | 0.0048 | 0.0062 | 0.0093 | 0.0129 | 0.0186 | 0.0245 | 21% |
| Tl–O | 2.869 | 1 | 0.0048 | 0.0061 | 0.0092 | 0.0128 | 0.0185 | 0.0243 | 19% |
| Tl–O | 2.870 | 1 | 0.0048 | 0.0062 | 0.0093 | 0.0129 | 0.0186 | 0.0245 | 21% |
| Tl–O | 2.876 | 1 | 0.0048 | 0.0062 | 0.0093 | 0.0129 | 0.0186 | 0.0244 | 21% |
| Tl–O | 2.878 | 1 | 0.0047 | 0.0060 | 0.0091 | 0.0126 | 0.0182 | 0.0239 | 21% |
| Tl–O | 2.878 | 1 | 0.0048 | 0.0062 | 0.0094 | 0.0131 | 0.0189 | 0.0249 | 19% |
| Tl–O | 2.879 | 1 | 0.0048 | 0.0062 | 0.0093 | 0.0130 | 0.0187 | 0.0246 | 20% |
| Tl–O | 2.880 | 1 | 0.0049 | 0.0063 | 0.0095 | 0.0132 | 0.0191 | 0.0251 | 21% |
| Tl–O | 2.889 | 1 | 0.0049 | 0.0063 | 0.0095 | 0.0132 | 0.0190 | 0.0250 | 19% |
| Tl–O | 2.895 | 1 | 0.0048 | 0.0062 | 0.0094 | 0.0131 | 0.0190 | 0.0250 | 20% |
| Tl–O | 2.897 | 1 | 0.0048 | 0.0063 | 0.0095 | 0.0132 | 0.0191 | 0.0252 | 18% |
| Tl–O | 2.898 | 1 | 0.0048 | 0.0063 | 0.0094 | 0.0132 | 0.0190 | 0.0250 | 19% |
| Tl–O | 2.898 | 1 | 0.0049 | 0.0063 | 0.0095 | 0.0133 | 0.0192 | 0.0252 | 18% |
| Tl–O | 2.898 | 1 | 0.0048 | 0.0063 | 0.0095 | 0.0132 | 0.0191 | 0.0251 | 18% |
| Tl–O | 2.900 | 1 | 0.0049 | 0.0063 | 0.0095 | 0.0133 | 0.0192 | 0.0252 | 19% |
| Tl–O | 2.900 | 1 | 0.0049 | 0.0063 | 0.0095 | 0.0133 | 0.0192 | 0.0252 | 20% |
| Tl–O | 2.902 | 1 | 0.0049 | 0.0063 | 0.0095 | 0.0132 | 0.0191 | 0.0252 | 18% |
| Tl–O | 2.987 | 1 | 0.0047 | 0.0061 | 0.0092 | 0.0128 | 0.0184 | 0.0242 | 16% |
| Tl–O | 2.994 | 1 | 0.0048 | 0.0062 | 0.0093 | 0.0130 | 0.0187 | 0.0246 | 14% |
| Tl–O | 2.994 | 1 | 0.0046 | 0.0060 | 0.0090 | 0.0124 | 0.0179 | 0.0235 | 14% |
| Tl–O | 2.996 | 1 | 0.0047 | 0.0061 | 0.0092 | 0.0128 | 0.0185 | 0.0243 | 16% |
| Tl–O | 2.997 | 1 | 0.0047 | 0.0061 | 0.0092 | 0.0128 | 0.0184 | 0.0242 | 14% |
| Tl–O | 3.005 | 1 | 0.0048 | 0.0062 | 0.0093 | 0.0129 | 0.0186 | 0.0245 | 13% |
| Tl–O | 3.010 | 1 | 0.0048 | 0.0062 | 0.0094 | 0.0131 | 0.0189 | 0.0249 | 13% |
| Tl–O | 3.011 | 1 | 0.0047 | 0.0061 | 0.0092 | 0.0128 | 0.0185 | 0.0243 | 14% |
| Tl–O | 3.017 | 1 | 0.0047 | 0.0061 | 0.0091 | 0.0127 | 0.0183 | 0.0241 | 14% |
| Tl–O | 3.023 | 1 | 0.0047 | 0.0061 | 0.0092 | 0.0128 | 0.0185 | 0.0243 | 16% |
| Tl–O | 3.026 | 1 | 0.0047 | 0.0061 | 0.0092 | 0.0128 | 0.0185 | 0.0244 | 14% |
| Tl–O | 3.030 | 1 | 0.0047 | 0.0061 | 0.0092 | 0.0128 | 0.0185 | 0.0244 | 16% |
| K–Nb | 3.395 | 1 | 0.0031 | 0.0037 | 0.0055 | 0.0077 | 0.0112 | 0.0147 | 26% |
| K–Nb | 3.406 | 1 | 0.0032 | 0.0038 | 0.0057 | 0.0080 | 0.0115 | 0.0152 | 26% |
| K–Nb | 3.407 | 1 | 0.0032 | 0.0037 | 0.0056 | 0.0079 | 0.0114 | 0.0150 | 26% |
| K–Nb | 3.415 | 1 | 0.0032 | 0.0038 | 0.0058 | 0.0081 | 0.0117 | 0.0154 | 26% |
| K–Nb | 3.445 | 1 | 0.0032 | 0.0038 | 0.0057 | 0.0080 | 0.0117 | 0.0153 | 32% |
| K–Nb | 3.448 | 1 | 0.0032 | 0.0038 | 0.0058 | 0.0081 | 0.0117 | 0.0154 | 31% |
| K–Nb | 3.449 | 1 | 0.0032 | 0.0038 | 0.0058 | 0.0081 | 0.0117 | 0.0155 | 33% |
| K–Nb | 3.452 | 1 | 0.0032 | 0.0039 | 0.0059 | 0.0083 | 0.0120 | 0.0158 | 31% |
| K–Nb | 3.456 | 1 | 0.0033 | 0.0039 | 0.0059 | 0.0083 | 0.0121 | 0.0159 | 33% |
| K–Nb | 3.457 | 1 | 0.0032 | 0.0038 | 0.0058 | 0.0081 | 0.0117 | 0.0155 | 31% |
| K–Nb | 3.457 | 1 | 0.0032 | 0.0038 | 0.0058 | 0.0081 | 0.0118 | 0.0155 | 34% |
| K–Nb | 3.459 | 1 | 0.0033 | 0.0039 | 0.0059 | 0.0083 | 0.0120 | 0.0158 | 32% |
| K–Nb | 3.459 | 1 | 0.0032 | 0.0038 | 0.0058 | 0.0082 | 0.0118 | 0.0156 | 32% |
| K–Nb | 3.465 | 1 | 0.0033 | 0.0039 | 0.0060 | 0.0084 | 0.0122 | 0.0160 | 31% |
| K–Nb | 3.465 | 1 | 0.0033 | 0.0039 | 0.0059 | 0.0083 | 0.0121 | 0.0159 | 33% |
| K–Nb | 3.471 | 1 | 0.0033 | 0.0039 | 0.0060 | 0.0085 | 0.0123 | 0.0162 | 29% |
| K–Nb | 3.520 | 1 | 0.0033 | 0.0039 | 0.0060 | 0.0083 | 0.0121 | 0.0160 | 29% |
| K–Nb | 3.522 | 1 | 0.0033 | 0.0039 | 0.0060 | 0.0084 | 0.0121 | 0.0160 | 30% |
| K–Nb | 3.525 | 1 | 0.0033 | 0.0040 | 0.0061 | 0.0086 | 0.0125 | 0.0165 | 29% |
| K–Nb | 3.525 | 1 | 0.0033 | 0.0039 | 0.0059 | 0.0083 | 0.0121 | 0.0160 | 32% |
| K–Nb | 3.528 | 1 | 0.0033 | 0.0039 | 0.0059 | 0.0083 | 0.0121 | 0.0159 | 32% |
| K–Nb | 3.529 | 1 | 0.0033 | 0.0040 | 0.0061 | 0.0085 | 0.0124 | 0.0164 | 32% |
| K–Nb | 3.531 | 1 | 0.0033 | 0.0040 | 0.0061 | 0.0086 | 0.0124 | 0.0164 | 30% |
| K–Nb | 3.531 | 1 | 0.0033 | 0.0039 | 0.0059 | 0.0083 | 0.0121 | 0.0159 | 30% |
| K–Nb | 3.531 | 1 | 0.0033 | 0.0039 | 0.0059 | 0.0083 | 0.0121 | 0.0159 | 28% |
| K–Nb | 3.533 | 1 | 0.0033 | 0.0040 | 0.0061 | 0.0086 | 0.0124 | 0.0164 | 31% |
| K–Nb | 3.536 | 1 | 0.0033 | 0.0040 | 0.0061 | 0.0085 | 0.0124 | 0.0163 | 30% |
| K–Nb | 3.537 | 1 | 0.0033 | 0.0040 | 0.0061 | 0.0085 | 0.0124 | 0.0163 | 28% |
| K–Nb | 3.617 | 1 | 0.0033 | 0.0040 | 0.0061 | 0.0085 | 0.0124 | 0.0163 | 22% |
| K–Nb | 3.620 | 1 | 0.0033 | 0.0039 | 0.0060 | 0.0084 | 0.0122 | 0.0160 | 22% |
| K–Nb | 3.621 | 1 | 0.0033 | 0.0039 | 0.0060 | 0.0084 | 0.0122 | 0.0161 | 22% |
| K–Nb | 3.623 | 1 | 0.0032 | 0.0039 | 0.0059 | 0.0082 | 0.0119 | 0.0157 | 22% |
| Rb–Nb | 3.392 | 1 | 0.0021 | 0.0026 | 0.0040 | 0.0057 | 0.0083 | 0.0109 | 33% |
| Rb–Nb | 3.397 | 1 | 0.0021 | 0.0026 | 0.0041 | 0.0058 | 0.0084 | 0.0111 | 32% |
| Rb–Nb | 3.398 | 1 | 0.0021 | 0.0026 | 0.0041 | 0.0058 | 0.0084 | 0.0111 | 32% |
| Rb–Nb | 3.413 | 1 | 0.0021 | 0.0027 | 0.0042 | 0.0060 | 0.0087 | 0.0115 | 32% |
| Rb–Nb | 3.456 | 1 | 0.0021 | 0.0027 | 0.0042 | 0.0060 | 0.0087 | 0.0115 | 38% |
| Rb–Nb | 3.458 | 1 | 0.0021 | 0.0027 | 0.0042 | 0.0059 | 0.0087 | 0.0115 | 37% |
| Rb–Nb | 3.460 | 1 | 0.0021 | 0.0027 | 0.0042 | 0.0060 | 0.0087 | 0.0115 | 40% |
| Rb–Nb | 3.460 | 1 | 0.0021 | 0.0027 | 0.0042 | 0.0060 | 0.0087 | 0.0115 | 38% |
| Rb–Nb | 3.461 | 1 | 0.0021 | 0.0027 | 0.0042 | 0.0060 | 0.0088 | 0.0116 | 37% |
| Rb–Nb | 3.465 | 1 | 0.0021 | 0.0027 | 0.0042 | 0.0060 | 0.0087 | 0.0115 | 40% |
| Rb–Nb | 3.467 | 1 | 0.0021 | 0.0027 | 0.0043 | 0.0060 | 0.0088 | 0.0116 | 37% |
| Rb–Nb | 3.468 | 1 | 0.0022 | 0.0027 | 0.0043 | 0.0061 | 0.0088 | 0.0117 | 36% |
| Rb–Nb | 3.474 | 1 | 0.0022 | 0.0027 | 0.0043 | 0.0061 | 0.0089 | 0.0118 | 39% |
| Rb–Nb | 3.480 | 1 | 0.0022 | 0.0028 | 0.0044 | 0.0062 | 0.0091 | 0.0120 | 36% |
| Rb–Nb | 3.482 | 1 | 0.0022 | 0.0028 | 0.0044 | 0.0062 | 0.0091 | 0.0121 | 37% |
| Rb–Nb | 3.485 | 1 | 0.0022 | 0.0028 | 0.0044 | 0.0063 | 0.0092 | 0.0122 | 39% |
| Rb–Nb | 3.543 | 1 | 0.0022 | 0.0028 | 0.0044 | 0.0063 | 0.0092 | 0.0121 | 36% |
| Rb–Nb | 3.544 | 1 | 0.0022 | 0.0028 | 0.0044 | 0.0063 | 0.0092 | 0.0122 | 38% |
| Rb–Nb | 3.545 | 1 | 0.0022 | 0.0028 | 0.0044 | 0.0062 | 0.0091 | 0.0120 | 37% |
| Rb–Nb | 3.546 | 1 | 0.0022 | 0.0028 | 0.0044 | 0.0062 | 0.0091 | 0.0120 | 34% |
| Rb–Nb | 3.547 | 1 | 0.0022 | 0.0028 | 0.0044 | 0.0063 | 0.0092 | 0.0121 | 38% |
| Rb–Nb | 3.548 | 1 | 0.0022 | 0.0028 | 0.0044 | 0.0062 | 0.0091 | 0.0120 | 35% |
| Rb–Nb | 3.549 | 1 | 0.0022 | 0.0028 | 0.0044 | 0.0063 | 0.0092 | 0.0121 | 34% |
| Rb–Nb | 3.551 | 1 | 0.0022 | 0.0028 | 0.0044 | 0.0063 | 0.0092 | 0.0122 | 35% |
| Rb–Nb | 3.551 | 1 | 0.0022 | 0.0028 | 0.0044 | 0.0063 | 0.0092 | 0.0122 | 34% |
| Rb–Nb | 3.561 | 1 | 0.0022 | 0.0028 | 0.0045 | 0.0065 | 0.0094 | 0.0125 | 37% |
| Rb–Nb | 3.562 | 1 | 0.0022 | 0.0028 | 0.0045 | 0.0065 | 0.0094 | 0.0125 | 33% |
| Rb–Nb | 3.563 | 1 | 0.0022 | 0.0029 | 0.0045 | 0.0065 | 0.0095 | 0.0125 | 34% |
| Rb–Nb | 3.644 | 1 | 0.0022 | 0.0028 | 0.0044 | 0.0062 | 0.0090 | 0.0119 | 27% |
| Rb–Nb | 3.647 | 1 | 0.0022 | 0.0028 | 0.0044 | 0.0063 | 0.0092 | 0.0121 | 27% |
| Rb–Nb | 3.648 | 1 | 0.0022 | 0.0028 | 0.0044 | 0.0063 | 0.0092 | 0.0121 | 27% |
| Rb–Nb | 3.651 | 1 | 0.0022 | 0.0028 | 0.0045 | 0.0064 | 0.0093 | 0.0123 | 26% |
| Nb–Tl | 3.430 | 1 | 0.0018 | 0.0028 | 0.0049 | 0.0071 | 0.0104 | 0.0138 | 32% |
| Nb–Tl | 3.434 | 1 | 0.0018 | 0.0028 | 0.0049 | 0.0071 | 0.0104 | 0.0138 | 32% |
| Nb–Tl | 3.434 | 1 | 0.0018 | 0.0028 | 0.0049 | 0.0070 | 0.0104 | 0.0137 | 32% |
| Nb–Tl | 3.438 | 1 | 0.0018 | 0.0029 | 0.0049 | 0.0072 | 0.0106 | 0.0140 | 31% |
| Nb–Tl | 3.470 | 1 | 0.0019 | 0.0030 | 0.0051 | 0.0075 | 0.0110 | 0.0146 | 38% |
| Nb–Tl | 3.476 | 1 | 0.0019 | 0.0030 | 0.0051 | 0.0074 | 0.0109 | 0.0145 | 37% |
| Nb–Tl | 3.476 | 1 | 0.0019 | 0.0030 | 0.0051 | 0.0074 | 0.0110 | 0.0145 | 39% |
| Nb–Tl | 3.477 | 1 | 0.0019 | 0.0030 | 0.0051 | 0.0074 | 0.0110 | 0.0145 | 36% |
| Nb–Tl | 3.483 | 1 | 0.0019 | 0.0030 | 0.0052 | 0.0075 | 0.0111 | 0.0147 | 35% |
| Nb–Tl | 3.484 | 1 | 0.0019 | 0.0030 | 0.0052 | 0.0075 | 0.0111 | 0.0147 | 37% |
| Nb–Tl | 3.484 | 1 | 0.0019 | 0.0030 | 0.0052 | 0.0075 | 0.0111 | 0.0148 | 36% |
| Nb–Tl | 3.484 | 1 | 0.0019 | 0.0030 | 0.0052 | 0.0076 | 0.0112 | 0.0148 | 35% |
| Nb–Tl | 3.485 | 1 | 0.0019 | 0.0030 | 0.0052 | 0.0076 | 0.0112 | 0.0148 | 36% |
| Nb–Tl | 3.487 | 1 | 0.0019 | 0.0030 | 0.0052 | 0.0076 | 0.0112 | 0.0149 | 35% |
| Nb–Tl | 3.488 | 1 | 0.0019 | 0.0030 | 0.0052 | 0.0075 | 0.0111 | 0.0148 | 38% |
| Nb–Tl | 3.488 | 1 | 0.0019 | 0.0030 | 0.0052 | 0.0076 | 0.0112 | 0.0149 | 37% |
| Nb–Tl | 3.536 | 1 | 0.0019 | 0.0031 | 0.0054 | 0.0079 | 0.0116 | 0.0154 | 33% |
| Nb–Tl | 3.537 | 1 | 0.0019 | 0.0031 | 0.0054 | 0.0079 | 0.0117 | 0.0155 | 31% |
| Nb–Tl | 3.541 | 1 | 0.0019 | 0.0031 | 0.0054 | 0.0078 | 0.0115 | 0.0153 | 35% |
| Nb–Tl | 3.541 | 1 | 0.0019 | 0.0031 | 0.0053 | 0.0078 | 0.0115 | 0.0152 | 33% |
| Nb–Tl | 3.542 | 1 | 0.0019 | 0.0031 | 0.0053 | 0.0078 | 0.0115 | 0.0152 | 32% |
| Nb–Tl | 3.542 | 1 | 0.0019 | 0.0031 | 0.0054 | 0.0078 | 0.0115 | 0.0153 | 35% |
| Nb–Tl | 3.543 | 1 | 0.0019 | 0.0031 | 0.0054 | 0.0078 | 0.0115 | 0.0153 | 35% |
| Nb–Tl | 3.544 | 1 | 0.0019 | 0.0031 | 0.0054 | 0.0078 | 0.0116 | 0.0154 | 33% |
| Nb–Tl | 3.546 | 1 | 0.0019 | 0.0031 | 0.0054 | 0.0078 | 0.0116 | 0.0153 | 31% |
| Nb–Tl | 3.546 | 1 | 0.0019 | 0.0031 | 0.0054 | 0.0078 | 0.0116 | 0.0153 | 32% |
| Nb–Tl | 3.547 | 1 | 0.0019 | 0.0031 | 0.0054 | 0.0079 | 0.0116 | 0.0154 | 34% |
| Nb–Tl | 3.549 | 1 | 0.0019 | 0.0031 | 0.0054 | 0.0078 | 0.0116 | 0.0153 | 33% |
| Nb–Tl | 3.609 | 1 | 0.0019 | 0.0031 | 0.0054 | 0.0078 | 0.0116 | 0.0154 | 23% |
| Nb–Tl | 3.617 | 1 | 0.0019 | 0.0031 | 0.0053 | 0.0078 | 0.0115 | 0.0152 | 24% |
| Nb–Tl | 3.619 | 1 | 0.0019 | 0.0031 | 0.0053 | 0.0078 | 0.0115 | 0.0152 | 24% |
| Nb–Tl | 3.622 | 1 | 0.0019 | 0.0031 | 0.0053 | 0.0078 | 0.0115 | 0.0152 | 24% |

Where a shell is narrow, a measurement sees its thermal σ² and the static variance of its lengths added together. By kind, and split at any gap of over 0.2 Å, these are:

| Pair | Contacts in the primitive cell | Mean length (Å) | Static variance (Å²) | Thermal σ² at 20 K (Å²) | At 300 K | Range of lengths (Å) | Range of σ² at 300 K |
| --- | --- | --- | --- | --- | --- | --- | --- |
| K–O | 48 | 2.844 | 0.0058 | 0.0061 | 0.0132 | 2.728 to 2.993 | 0.0116 to 0.0145 |
| Rb–O | 48 | 2.873 | 0.0036 | 0.0048 | 0.0101 | 2.769 to 2.992 | 0.0088 to 0.0113 |
| Nb–O from 1.86 Å | 36 | 1.875 | 0.0000 | 0.0021 | 0.0026 | 1.865 to 1.886 | 0.0024 to 0.0027 |
| Nb–O from 2.17 Å | 36 | 2.193 | 0.0002 | 0.0030 | 0.0056 | 2.172 to 2.222 | 0.0053 to 0.0061 |
| Tl–O | 48 | 2.883 | 0.0075 | 0.0048 | 0.0128 | 2.746 to 3.030 | 0.0120 to 0.0133 |
| K–Nb | 32 | 3.498 | 0.0040 | 0.0033 | 0.0083 | 3.395 to 3.623 | 0.0077 to 0.0086 |
| Rb–Nb | 32 | 3.513 | 0.0052 | 0.0022 | 0.0062 | 3.392 to 3.651 | 0.0057 to 0.0065 |
| Nb–Tl | 32 | 3.516 | 0.0028 | 0.0019 | 0.0076 | 3.430 to 3.622 | 0.0070 to 0.0079 |

#### Pair distribution

Every pair within 13.5 Å adds a Gaussian of variance σ² at its distance. With ρᵢⱼ(r) the pairs of two elements per Å and per atom, each counted from both of its atoms, ρ the atoms per Å³ and w an element's weight, G(r) = Σ wᵢ·wⱼ·ρᵢⱼ(r)/(⟨w⟩²·r) − 4πr·ρ. Here ρ = 1/13.289. For X-rays w is taken as the atomic number, and for neutrons it is the natural element's scattering length in pymatgen's table. At 300 K, in 1/Å²:

| r (Å) | X-rays | neutrons |
| --- | --- | --- |
| 1.20 | −1.13 | −1.13 |
| 1.30 | −1.23 | −1.23 |
| 1.40 | −1.32 | −1.32 |
| 1.50 | −1.42 | −1.42 |
| 1.60 | −1.51 | −1.51 |
| 1.70 | −1.60 | −1.59 |
| 1.80 | −0.51 | 0.20 |
| 1.90 | 1.12 | 2.84 |
| 2.00 | −1.65 | −1.50 |
| 2.10 | −1.04 | −0.47 |
| 2.20 | −0.18 | 0.95 |
| 2.30 | −1.49 | −1.09 |
| 2.40 | −2.22 | −2.19 |
| 2.50 | −2.29 | −2.27 |
| 2.60 | −1.94 | −1.71 |
| 2.70 | −0.59 | 1.20 |
| 2.80 | 1.43 | 7.06 |
| 2.90 | 1.59 | 7.57 |
| 3.00 | −0.30 | 2.11 |
| 3.10 | −2.01 | −1.57 |
| 3.20 | −2.70 | −2.73 |
| 3.30 | −1.36 | −2.52 |
| 3.40 | 4.83 | −0.66 |
| 3.50 | 9.86 | 0.78 |
| 3.60 | 5.42 | −0.67 |
| 3.70 | −0.82 | −2.62 |
| 3.80 | −2.84 | −3.13 |
| 3.90 | −1.23 | −1.96 |
| 4.00 | 5.23 | 1.71 |
| 4.10 | 4.85 | 1.54 |
| 4.20 | −1.19 | −1.53 |
| 4.30 | −1.98 | −1.01 |
| 4.40 | −1.42 | 0.19 |
| 4.50 | −1.26 | 0.52 |
| 4.60 | −1.62 | 0.01 |
| 4.70 | −1.56 | 0.34 |
| 4.80 | −0.69 | 2.75 |
| 4.90 | 0.22 | 6.00 |
| 5.00 | −0.19 | 5.66 |
| 5.10 | −1.92 | 1.24 |
| 5.20 | −3.77 | −2.89 |
| 5.30 | −4.76 | −4.64 |
| 5.40 | −4.95 | −4.99 |
| 5.50 | −4.15 | −4.46 |
| 5.60 | 0.22 | −1.68 |
| 5.70 | 8.60 | 3.04 |
| 5.80 | 5.93 | 2.32 |
| 5.90 | −0.41 | 0.04 |
| 6.00 | −2.49 | −1.05 |
| 6.10 | −2.91 | −1.29 |
| 6.20 | −2.24 | 0.19 |
| 6.30 | −1.45 | 2.89 |
| 6.40 | −1.34 | 3.95 |
| 6.50 | 0.09 | 1.53 |
| 6.60 | 7.11 | 0.05 |
| 6.70 | 12.75 | 0.08 |
| 6.80 | 8.37 | −1.41 |
| 6.90 | 2.12 | −2.44 |
| 7.00 | 1.94 | −1.07 |
| 7.10 | −0.59 | −1.40 |
| 7.20 | −3.84 | −2.95 |
| 7.30 | −4.19 | −2.62 |
| 7.40 | −2.64 | 0.99 |
| 7.50 | −0.22 | 7.35 |
| 7.60 | −0.33 | 8.25 |
| 7.70 | −3.07 | 1.81 |
| 7.80 | −5.52 | −4.13 |
| 7.90 | −6.23 | −6.28 |
| 8.00 | −4.07 | −5.14 |

#### Kinetic energies and isotopes

An atom's kinetic energy K is half of its share of every mode's energy, and its mean force constant is its mass times its mean square angular frequency. K exceeds the classical 3kT/2 by an amount that, when hot, goes as the force constant over the mass, so among one element's sites the stiffest draws the heavy isotopes most. Modes too soft to count elsewhere are given their classical energy here. For a nominal isotope one unit heavier than the element's mean mass m, whether or not it has one, ln β = (K/kT − 3/2)/(m + 1), to first order in the mass. For the first site below at 300 K that is (52.116/25.852 − 1.5)/(16.00 + 1) = 30.35×10⁻³. Between two phases at equilibrium the difference of their 1000 ln β is the vibrational part of the fractionation, per thousand. In the heaviest elements the nucleus's size matters more.

| Element | Atoms | Nearest neighbour (Å) | K at 20 K (meV) | K at 300 K | K at 600 K | Force constant (N/m) | 1000 ln β at 300 K | At 600 K |
| --- | --- | --- | --- | --- | --- | --- | --- | --- |
| O | 1 | 1.883 | 38.107 | 52.116 | 84.829 | 191 | 30.35 | 8.28 |
| O | 1 | 1.871 | 38.741 | 52.818 | 85.278 | 204 | 31.95 | 8.79 |
| O | 1 | 1.879 | 38.110 | 52.275 | 84.944 | 194 | 30.71 | 8.41 |
| O | 1 | 1.870 | 38.955 | 52.908 | 85.325 | 205 | 32.15 | 8.84 |
| O | 1 | 1.879 | 38.089 | 52.261 | 84.936 | 194 | 30.68 | 8.40 |
| O | 1 | 1.866 | 39.079 | 52.959 | 85.352 | 205 | 32.27 | 8.87 |
| O | 1 | 1.873 | 38.619 | 52.716 | 85.216 | 202 | 31.72 | 8.71 |
| O | 1 | 1.869 | 39.171 | 53.084 | 85.432 | 208 | 32.55 | 8.96 |
| O | 1 | 1.880 | 38.127 | 52.178 | 84.872 | 192 | 30.49 | 8.32 |
| O | 1 | 1.883 | 38.079 | 52.123 | 84.837 | 191 | 30.37 | 8.28 |
| O | 1 | 1.882 | 38.142 | 52.180 | 84.874 | 192 | 30.50 | 8.33 |
| O | 1 | 1.873 | 38.940 | 52.772 | 85.227 | 202 | 31.84 | 8.73 |
| O | 1 | 1.874 | 38.724 | 52.780 | 85.253 | 203 | 31.86 | 8.76 |
| O | 1 | 1.873 | 38.955 | 52.787 | 85.236 | 202 | 31.88 | 8.74 |
| O | 1 | 1.880 | 38.253 | 52.244 | 84.908 | 193 | 30.64 | 8.36 |
| O | 1 | 1.870 | 38.762 | 52.775 | 85.245 | 203 | 31.85 | 8.75 |
| O | 1 | 1.885 | 37.820 | 52.062 | 84.814 | 191 | 30.23 | 8.26 |
| O | 1 | 1.866 | 39.252 | 53.134 | 85.459 | 208 | 32.67 | 8.99 |
| O | 1 | 1.884 | 38.089 | 52.104 | 84.823 | 191 | 30.32 | 8.27 |
| O | 1 | 1.883 | 38.144 | 52.154 | 84.854 | 192 | 30.44 | 8.30 |
| O | 1 | 1.875 | 38.796 | 52.705 | 85.191 | 201 | 31.69 | 8.69 |
| O | 1 | 1.871 | 38.804 | 52.788 | 85.251 | 203 | 31.88 | 8.76 |
| O | 1 | 1.870 | 39.142 | 52.854 | 85.269 | 203 | 32.03 | 8.78 |
| O | 1 | 1.883 | 38.144 | 52.153 | 84.854 | 192 | 30.44 | 8.30 |
| O | 1 | 1.865 | 39.105 | 52.964 | 85.352 | 205 | 32.28 | 8.87 |
| O | 1 | 1.878 | 38.229 | 52.281 | 84.936 | 194 | 30.73 | 8.40 |
| O | 1 | 1.868 | 39.264 | 53.167 | 85.483 | 209 | 32.74 | 9.02 |
| O | 1 | 1.880 | 38.171 | 52.178 | 84.867 | 192 | 30.49 | 8.32 |
| O | 1 | 1.868 | 38.968 | 52.932 | 85.341 | 205 | 32.21 | 8.86 |
| O | 1 | 1.877 | 38.166 | 52.339 | 84.986 | 196 | 30.86 | 8.45 |
| O | 1 | 1.870 | 38.995 | 52.870 | 85.294 | 204 | 32.07 | 8.80 |
| O | 1 | 1.877 | 38.128 | 52.281 | 84.945 | 194 | 30.73 | 8.41 |
| O | 1 | 1.870 | 38.812 | 52.819 | 85.272 | 203 | 31.95 | 8.78 |
| O | 1 | 1.868 | 38.927 | 52.901 | 85.322 | 205 | 32.14 | 8.84 |
| O | 1 | 1.867 | 39.173 | 53.099 | 85.440 | 208 | 32.59 | 8.97 |
| O | 1 | 1.886 | 37.730 | 52.001 | 84.778 | 190 | 30.09 | 8.22 |
| K | 1 | 2.738 | 15.684 | 40.973 | 78.667 | 69 | 2.12 | 0.54 |
| K | 1 | 2.733 | 15.928 | 41.041 | 78.702 | 71 | 2.18 | 0.55 |
| K | 1 | 2.731 | 15.726 | 40.984 | 78.673 | 70 | 2.13 | 0.54 |
| K | 1 | 2.728 | 15.991 | 41.058 | 78.711 | 72 | 2.20 | 0.56 |
| Rb | 1 | 2.769 | 12.969 | 40.318 | 78.333 | 106 | 0.69 | 0.17 |
| Rb | 1 | 2.803 | 12.646 | 40.239 | 78.293 | 100 | 0.65 | 0.16 |
| Rb | 1 | 2.783 | 12.950 | 40.313 | 78.331 | 105 | 0.69 | 0.17 |
| Rb | 1 | 2.785 | 12.922 | 40.305 | 78.327 | 105 | 0.68 | 0.17 |
| Nb | 1 | 1.871 | 23.681 | 44.888 | 80.815 | 492 | 2.52 | 0.67 |
| Nb | 1 | 1.866 | 23.513 | 44.817 | 80.776 | 486 | 2.49 | 0.66 |
| Nb | 1 | 1.868 | 24.018 | 45.063 | 80.912 | 507 | 2.59 | 0.69 |
| Nb | 1 | 1.870 | 23.641 | 44.870 | 80.803 | 491 | 2.51 | 0.67 |
| Nb | 1 | 1.870 | 23.648 | 44.867 | 80.801 | 490 | 2.51 | 0.67 |
| Nb | 1 | 1.866 | 23.777 | 44.960 | 80.855 | 499 | 2.55 | 0.68 |
| Nb | 1 | 1.865 | 23.516 | 44.831 | 80.784 | 488 | 2.49 | 0.66 |
| Nb | 1 | 1.870 | 23.513 | 44.797 | 80.762 | 484 | 2.48 | 0.66 |
| Nb | 1 | 1.870 | 23.601 | 44.886 | 80.815 | 492 | 2.52 | 0.67 |
| Nb | 1 | 1.868 | 23.650 | 44.896 | 80.821 | 493 | 2.52 | 0.67 |
| Nb | 1 | 1.877 | 23.413 | 44.758 | 80.740 | 481 | 2.46 | 0.66 |
| Nb | 1 | 1.867 | 23.775 | 44.957 | 80.852 | 498 | 2.55 | 0.68 |
| Tl | 1 | 2.765 | 7.015 | 39.254 | 77.797 | 78 | 0.09 | 0.02 |
| Tl | 1 | 2.749 | 7.055 | 39.260 | 77.799 | 79 | 0.09 | 0.02 |
| Tl | 1 | 2.746 | 7.057 | 39.260 | 77.800 | 79 | 0.09 | 0.02 |
| Tl | 1 | 2.752 | 7.055 | 39.260 | 77.800 | 79 | 0.09 | 0.02 |

### Ordering S18

The phonons are the learned potential's, from a supercell of 3060 atoms and a mesh of 10×10×4 wave vectors. Distances are those of its static structure, with no thermal expansion.

#### Near contacts

Each row is a set of contacts that symmetry makes equal, in the first shell of its two elements. Two elements are listed if their shortest distance is within 1.25 times the larger of their nearest-neighbour distances. A shell ends at the widest gap in their distances that begins within 1.35 times the shortest. σ² is in Å². The last column is the share of the two atoms' separate motion at 300 K that their moving together removes.

| Pair | Length (Å) | In the primitive cell | σ² at 20 K | σ² at 100 K | σ² at 200 K | σ² at 300 K | σ² at 450 K | σ² at 600 K | Correlation |
| --- | --- | --- | --- | --- | --- | --- | --- | --- | --- |
| K–O | 2.727 | 2 | 0.0057 | 0.0063 | 0.0086 | 0.0116 | 0.0164 | 0.0215 | 22% |
| K–O | 2.735 | 2 | 0.0058 | 0.0064 | 0.0088 | 0.0118 | 0.0167 | 0.0219 | 22% |
| K–O | 2.750 | 1 | 0.0060 | 0.0066 | 0.0092 | 0.0125 | 0.0178 | 0.0233 | 20% |
| K–O | 2.760 | 1 | 0.0060 | 0.0067 | 0.0093 | 0.0127 | 0.0181 | 0.0236 | 19% |
| K–O | 2.816 | 2 | 0.0061 | 0.0068 | 0.0095 | 0.0130 | 0.0185 | 0.0242 | 17% |
| K–O | 2.819 | 2 | 0.0061 | 0.0068 | 0.0096 | 0.0130 | 0.0186 | 0.0243 | 17% |
| K–O | 2.825 | 2 | 0.0061 | 0.0068 | 0.0095 | 0.0130 | 0.0185 | 0.0242 | 17% |
| K–O | 2.833 | 2 | 0.0061 | 0.0069 | 0.0096 | 0.0131 | 0.0187 | 0.0245 | 16% |
| K–O | 2.862 | 2 | 0.0064 | 0.0072 | 0.0103 | 0.0141 | 0.0202 | 0.0265 | 15% |
| K–O | 2.862 | 2 | 0.0064 | 0.0073 | 0.0104 | 0.0142 | 0.0203 | 0.0267 | 15% |
| K–O | 2.935 | 2 | 0.0063 | 0.0072 | 0.0102 | 0.0139 | 0.0199 | 0.0261 | 10% |
| K–O | 2.943 | 2 | 0.0062 | 0.0071 | 0.0100 | 0.0137 | 0.0196 | 0.0257 | 10% |
| K–O | 2.980 | 1 | 0.0064 | 0.0074 | 0.0106 | 0.0145 | 0.0208 | 0.0273 | 7% |
| K–O | 2.990 | 1 | 0.0064 | 0.0074 | 0.0106 | 0.0146 | 0.0209 | 0.0274 | 7% |
| Rb–O | 2.794 | 1 | 0.0046 | 0.0050 | 0.0068 | 0.0091 | 0.0129 | 0.0168 | 26% |
| Rb–O | 2.794 | 1 | 0.0046 | 0.0051 | 0.0069 | 0.0092 | 0.0130 | 0.0170 | 26% |
| Rb–O | 2.801 | 2 | 0.0046 | 0.0051 | 0.0069 | 0.0093 | 0.0132 | 0.0172 | 26% |
| Rb–O | 2.808 | 2 | 0.0047 | 0.0053 | 0.0072 | 0.0097 | 0.0138 | 0.0180 | 26% |
| Rb–O | 2.861 | 2 | 0.0047 | 0.0053 | 0.0073 | 0.0099 | 0.0140 | 0.0183 | 24% |
| Rb–O | 2.861 | 2 | 0.0047 | 0.0053 | 0.0073 | 0.0098 | 0.0139 | 0.0182 | 24% |
| Rb–O | 2.873 | 2 | 0.0048 | 0.0054 | 0.0075 | 0.0101 | 0.0144 | 0.0188 | 22% |
| Rb–O | 2.878 | 2 | 0.0048 | 0.0054 | 0.0075 | 0.0101 | 0.0144 | 0.0188 | 22% |
| Rb–O | 2.881 | 2 | 0.0049 | 0.0055 | 0.0077 | 0.0105 | 0.0149 | 0.0195 | 22% |
| Rb–O | 2.884 | 2 | 0.0049 | 0.0056 | 0.0078 | 0.0106 | 0.0151 | 0.0197 | 22% |
| Rb–O | 2.946 | 1 | 0.0048 | 0.0055 | 0.0077 | 0.0104 | 0.0148 | 0.0193 | 16% |
| Rb–O | 2.947 | 1 | 0.0048 | 0.0055 | 0.0077 | 0.0104 | 0.0149 | 0.0195 | 16% |
| Rb–O | 2.965 | 2 | 0.0049 | 0.0056 | 0.0079 | 0.0107 | 0.0152 | 0.0199 | 15% |
| Rb–O | 2.978 | 2 | 0.0050 | 0.0057 | 0.0081 | 0.0111 | 0.0158 | 0.0207 | 15% |
| Nb–O | 1.858 | 1 | 0.0019 | 0.0020 | 0.0021 | 0.0024 | 0.0029 | 0.0035 | 67% |
| Nb–O | 1.859 | 1 | 0.0020 | 0.0020 | 0.0021 | 0.0024 | 0.0029 | 0.0036 | 67% |
| Nb–O | 1.872 | 2 | 0.0020 | 0.0021 | 0.0022 | 0.0025 | 0.0031 | 0.0038 | 67% |
| Nb–O | 1.873 | 2 | 0.0021 | 0.0021 | 0.0022 | 0.0025 | 0.0031 | 0.0039 | 67% |
| Nb–O | 1.875 | 2 | 0.0021 | 0.0021 | 0.0023 | 0.0026 | 0.0032 | 0.0039 | 66% |
| Nb–O | 1.876 | 2 | 0.0021 | 0.0021 | 0.0023 | 0.0026 | 0.0033 | 0.0040 | 65% |
| Nb–O | 1.876 | 2 | 0.0021 | 0.0021 | 0.0023 | 0.0026 | 0.0033 | 0.0040 | 65% |
| Nb–O | 1.878 | 2 | 0.0021 | 0.0021 | 0.0023 | 0.0026 | 0.0033 | 0.0040 | 65% |
| Nb–O | 1.880 | 1 | 0.0021 | 0.0022 | 0.0024 | 0.0027 | 0.0034 | 0.0042 | 66% |
| Nb–O | 1.882 | 1 | 0.0021 | 0.0022 | 0.0024 | 0.0027 | 0.0034 | 0.0042 | 65% |
| Nb–O | 1.884 | 1 | 0.0021 | 0.0022 | 0.0024 | 0.0027 | 0.0033 | 0.0041 | 65% |
| Nb–O | 1.887 | 1 | 0.0022 | 0.0022 | 0.0024 | 0.0027 | 0.0034 | 0.0042 | 64% |
| Nb–O | 2.158 | 1 | 0.0028 | 0.0031 | 0.0039 | 0.0049 | 0.0066 | 0.0085 | 31% |
| Nb–O | 2.159 | 1 | 0.0028 | 0.0030 | 0.0038 | 0.0049 | 0.0066 | 0.0085 | 31% |
| Nb–O | 2.186 | 2 | 0.0030 | 0.0033 | 0.0043 | 0.0055 | 0.0075 | 0.0097 | 25% |
| Nb–O | 2.190 | 2 | 0.0031 | 0.0034 | 0.0044 | 0.0057 | 0.0078 | 0.0101 | 23% |
| Nb–O | 2.190 | 2 | 0.0030 | 0.0033 | 0.0043 | 0.0055 | 0.0075 | 0.0097 | 25% |
| Nb–O | 2.192 | 2 | 0.0031 | 0.0034 | 0.0044 | 0.0057 | 0.0078 | 0.0101 | 23% |
| Nb–O | 2.198 | 2 | 0.0030 | 0.0034 | 0.0044 | 0.0056 | 0.0078 | 0.0100 | 24% |
| Nb–O | 2.200 | 2 | 0.0030 | 0.0034 | 0.0044 | 0.0056 | 0.0078 | 0.0100 | 24% |
| Nb–O | 2.210 | 1 | 0.0032 | 0.0036 | 0.0047 | 0.0061 | 0.0085 | 0.0109 | 20% |
| Nb–O | 2.210 | 1 | 0.0032 | 0.0036 | 0.0047 | 0.0062 | 0.0085 | 0.0110 | 19% |
| Nb–O | 2.216 | 1 | 0.0031 | 0.0035 | 0.0046 | 0.0060 | 0.0083 | 0.0107 | 20% |
| Nb–O | 2.218 | 1 | 0.0032 | 0.0035 | 0.0046 | 0.0060 | 0.0083 | 0.0107 | 20% |
| Tl–O | 2.749 | 1 | 0.0046 | 0.0058 | 0.0086 | 0.0118 | 0.0170 | 0.0224 | 18% |
| Tl–O | 2.751 | 1 | 0.0046 | 0.0059 | 0.0087 | 0.0121 | 0.0174 | 0.0229 | 17% |
| Tl–O | 2.761 | 2 | 0.0046 | 0.0058 | 0.0086 | 0.0118 | 0.0170 | 0.0224 | 19% |
| Tl–O | 2.784 | 2 | 0.0048 | 0.0061 | 0.0092 | 0.0127 | 0.0184 | 0.0242 | 17% |
| Tl–O | 2.862 | 2 | 0.0048 | 0.0061 | 0.0091 | 0.0127 | 0.0183 | 0.0241 | 18% |
| Tl–O | 2.862 | 2 | 0.0048 | 0.0061 | 0.0092 | 0.0128 | 0.0184 | 0.0242 | 17% |
| Tl–O | 2.871 | 2 | 0.0048 | 0.0062 | 0.0093 | 0.0129 | 0.0187 | 0.0245 | 16% |
| Tl–O | 2.879 | 2 | 0.0048 | 0.0062 | 0.0093 | 0.0129 | 0.0186 | 0.0244 | 16% |
| Tl–O | 2.892 | 2 | 0.0048 | 0.0062 | 0.0094 | 0.0131 | 0.0189 | 0.0249 | 16% |
| Tl–O | 2.900 | 2 | 0.0049 | 0.0063 | 0.0095 | 0.0132 | 0.0191 | 0.0252 | 15% |
| Tl–O | 2.990 | 1 | 0.0048 | 0.0061 | 0.0092 | 0.0128 | 0.0185 | 0.0243 | 12% |
| Tl–O | 2.992 | 1 | 0.0047 | 0.0061 | 0.0091 | 0.0127 | 0.0183 | 0.0241 | 12% |
| Tl–O | 3.002 | 2 | 0.0048 | 0.0062 | 0.0093 | 0.0129 | 0.0187 | 0.0246 | 12% |
| Tl–O | 3.020 | 2 | 0.0047 | 0.0060 | 0.0091 | 0.0126 | 0.0182 | 0.0239 | 13% |
| K–Nb | 3.400 | 1 | 0.0031 | 0.0037 | 0.0056 | 0.0078 | 0.0113 | 0.0149 | 24% |
| K–Nb | 3.403 | 1 | 0.0032 | 0.0037 | 0.0056 | 0.0079 | 0.0114 | 0.0151 | 24% |
| K–Nb | 3.441 | 1 | 0.0032 | 0.0038 | 0.0057 | 0.0080 | 0.0117 | 0.0154 | 28% |
| K–Nb | 3.446 | 1 | 0.0032 | 0.0038 | 0.0057 | 0.0079 | 0.0115 | 0.0152 | 29% |
| K–Nb | 3.453 | 2 | 0.0032 | 0.0038 | 0.0058 | 0.0081 | 0.0118 | 0.0155 | 28% |
| K–Nb | 3.457 | 2 | 0.0032 | 0.0039 | 0.0059 | 0.0083 | 0.0120 | 0.0158 | 28% |
| K–Nb | 3.521 | 2 | 0.0033 | 0.0039 | 0.0060 | 0.0084 | 0.0122 | 0.0161 | 27% |
| K–Nb | 3.523 | 1 | 0.0033 | 0.0039 | 0.0059 | 0.0083 | 0.0120 | 0.0159 | 25% |
| K–Nb | 3.525 | 2 | 0.0033 | 0.0039 | 0.0059 | 0.0083 | 0.0120 | 0.0158 | 27% |
| K–Nb | 3.526 | 1 | 0.0033 | 0.0039 | 0.0060 | 0.0084 | 0.0122 | 0.0160 | 26% |
| K–Nb | 3.614 | 1 | 0.0033 | 0.0039 | 0.0060 | 0.0084 | 0.0121 | 0.0160 | 20% |
| K–Nb | 3.619 | 1 | 0.0032 | 0.0039 | 0.0059 | 0.0083 | 0.0120 | 0.0158 | 20% |
| Rb–Nb | 3.402 | 1 | 0.0021 | 0.0026 | 0.0041 | 0.0059 | 0.0085 | 0.0113 | 30% |
| Rb–Nb | 3.407 | 1 | 0.0021 | 0.0026 | 0.0041 | 0.0059 | 0.0086 | 0.0113 | 30% |
| Rb–Nb | 3.469 | 2 | 0.0022 | 0.0027 | 0.0043 | 0.0061 | 0.0089 | 0.0118 | 34% |
| Rb–Nb | 3.473 | 2 | 0.0022 | 0.0027 | 0.0043 | 0.0061 | 0.0090 | 0.0118 | 34% |
| Rb–Nb | 3.478 | 1 | 0.0022 | 0.0028 | 0.0044 | 0.0062 | 0.0091 | 0.0120 | 32% |
| Rb–Nb | 3.479 | 1 | 0.0022 | 0.0028 | 0.0044 | 0.0062 | 0.0091 | 0.0120 | 32% |
| Rb–Nb | 3.549 | 1 | 0.0022 | 0.0028 | 0.0045 | 0.0063 | 0.0093 | 0.0122 | 30% |
| Rb–Nb | 3.555 | 2 | 0.0022 | 0.0028 | 0.0045 | 0.0063 | 0.0093 | 0.0123 | 31% |
| Rb–Nb | 3.556 | 1 | 0.0022 | 0.0028 | 0.0045 | 0.0064 | 0.0094 | 0.0124 | 30% |
| Rb–Nb | 3.558 | 2 | 0.0022 | 0.0028 | 0.0045 | 0.0064 | 0.0094 | 0.0124 | 31% |
| Rb–Nb | 3.645 | 1 | 0.0022 | 0.0028 | 0.0044 | 0.0063 | 0.0092 | 0.0122 | 24% |
| Rb–Nb | 3.653 | 1 | 0.0022 | 0.0028 | 0.0045 | 0.0064 | 0.0094 | 0.0124 | 24% |
| Nb–Tl | 3.431 | 1 | 0.0018 | 0.0028 | 0.0048 | 0.0069 | 0.0103 | 0.0136 | 30% |
| Nb–Tl | 3.437 | 1 | 0.0018 | 0.0029 | 0.0049 | 0.0071 | 0.0105 | 0.0140 | 30% |
| Nb–Tl | 3.478 | 2 | 0.0019 | 0.0030 | 0.0051 | 0.0074 | 0.0110 | 0.0145 | 34% |
| Nb–Tl | 3.482 | 2 | 0.0019 | 0.0030 | 0.0052 | 0.0075 | 0.0111 | 0.0147 | 34% |
| Nb–Tl | 3.487 | 1 | 0.0019 | 0.0030 | 0.0052 | 0.0076 | 0.0112 | 0.0149 | 32% |
| Nb–Tl | 3.487 | 1 | 0.0019 | 0.0030 | 0.0052 | 0.0075 | 0.0111 | 0.0148 | 32% |
| Nb–Tl | 3.540 | 1 | 0.0019 | 0.0031 | 0.0054 | 0.0078 | 0.0115 | 0.0153 | 29% |
| Nb–Tl | 3.543 | 1 | 0.0019 | 0.0031 | 0.0054 | 0.0078 | 0.0115 | 0.0153 | 29% |
| Nb–Tl | 3.545 | 2 | 0.0019 | 0.0031 | 0.0054 | 0.0079 | 0.0116 | 0.0154 | 29% |
| Nb–Tl | 3.546 | 2 | 0.0019 | 0.0031 | 0.0053 | 0.0078 | 0.0115 | 0.0152 | 30% |
| Nb–Tl | 3.619 | 1 | 0.0019 | 0.0031 | 0.0054 | 0.0079 | 0.0117 | 0.0155 | 21% |
| Nb–Tl | 3.619 | 1 | 0.0019 | 0.0030 | 0.0053 | 0.0076 | 0.0113 | 0.0150 | 22% |

Where a shell is narrow, a measurement sees its thermal σ² and the static variance of its lengths added together. By kind, and split at any gap of over 0.2 Å, these are:

| Pair | Contacts in the primitive cell | Mean length (Å) | Static variance (Å²) | Thermal σ² at 20 K (Å²) | At 300 K | Range of lengths (Å) | Range of σ² at 300 K |
| --- | --- | --- | --- | --- | --- | --- | --- |
| K–O | 24 | 2.841 | 0.0062 | 0.0061 | 0.0132 | 2.727 to 2.990 | 0.0116 to 0.0146 |
| Rb–O | 24 | 2.878 | 0.0034 | 0.0048 | 0.0101 | 2.794 to 2.978 | 0.0091 to 0.0111 |
| Nb–O from 1.86 Å | 18 | 1.875 | 0.0000 | 0.0021 | 0.0026 | 1.858 to 1.887 | 0.0024 to 0.0027 |
| Nb–O from 2.16 Å | 18 | 2.194 | 0.0002 | 0.0030 | 0.0056 | 2.158 to 2.218 | 0.0049 to 0.0062 |
| Tl–O | 24 | 2.881 | 0.0074 | 0.0047 | 0.0127 | 2.749 to 3.020 | 0.0118 to 0.0132 |
| K–Nb | 16 | 3.493 | 0.0040 | 0.0032 | 0.0082 | 3.400 to 3.619 | 0.0078 to 0.0084 |
| Rb–Nb | 16 | 3.517 | 0.0050 | 0.0022 | 0.0062 | 3.402 to 3.653 | 0.0059 to 0.0064 |
| Nb–Tl | 16 | 3.517 | 0.0029 | 0.0019 | 0.0076 | 3.431 to 3.619 | 0.0069 to 0.0079 |

#### Pair distribution

Every pair within 13.5 Å adds a Gaussian of variance σ² at its distance. With ρᵢⱼ(r) the pairs of two elements per Å and per atom, each counted from both of its atoms, ρ the atoms per Å³ and w an element's weight, G(r) = Σ wᵢ·wⱼ·ρᵢⱼ(r)/(⟨w⟩²·r) − 4πr·ρ. Here ρ = 1/13.290. For X-rays w is taken as the atomic number, and for neutrons it is the natural element's scattering length in pymatgen's table. At 300 K, in 1/Å²:

| r (Å) | X-rays | neutrons |
| --- | --- | --- |
| 1.20 | −1.13 | −1.13 |
| 1.30 | −1.23 | −1.23 |
| 1.40 | −1.32 | −1.32 |
| 1.50 | −1.42 | −1.42 |
| 1.60 | −1.51 | −1.51 |
| 1.70 | −1.60 | −1.59 |
| 1.80 | −0.50 | 0.21 |
| 1.90 | 1.11 | 2.84 |
| 2.00 | −1.64 | −1.50 |
| 2.10 | −1.03 | −0.47 |
| 2.20 | −0.19 | 0.93 |
| 2.30 | −1.49 | −1.08 |
| 2.40 | −2.21 | −2.18 |
| 2.50 | −2.29 | −2.26 |
| 2.60 | −1.94 | −1.70 |
| 2.70 | −0.59 | 1.18 |
| 2.80 | 1.42 | 7.03 |
| 2.90 | 1.61 | 7.58 |
| 3.00 | −0.29 | 2.14 |
| 3.10 | −2.01 | −1.56 |
| 3.20 | −2.71 | −2.74 |
| 3.30 | −1.40 | −2.53 |
| 3.40 | 4.73 | −0.69 |
| 3.50 | 9.84 | 0.78 |
| 3.60 | 5.50 | −0.64 |
| 3.70 | −0.78 | −2.60 |
| 3.80 | −2.87 | −3.13 |
| 3.90 | −1.27 | −1.96 |
| 4.00 | 5.09 | 1.66 |
| 4.10 | 5.02 | 1.62 |
| 4.20 | −1.05 | −1.46 |
| 4.30 | −1.96 | −1.02 |
| 4.40 | −1.43 | 0.17 |
| 4.50 | −1.27 | 0.49 |
| 4.60 | −1.61 | 0.03 |
| 4.70 | −1.58 | 0.35 |
| 4.80 | −0.73 | 2.69 |
| 4.90 | 0.19 | 5.90 |
| 5.00 | −0.17 | 5.70 |
| 5.10 | −1.88 | 1.32 |
| 5.20 | −3.74 | −2.85 |
| 5.30 | −4.75 | −4.63 |
| 5.40 | −4.95 | −4.98 |
| 5.50 | −4.10 | −4.44 |
| 5.60 | 0.42 | −1.68 |
| 5.70 | 8.89 | 2.99 |
| 5.80 | 6.49 | 2.43 |
| 5.90 | −0.13 | 0.08 |
| 6.00 | −2.44 | −1.06 |
| 6.10 | −2.91 | −1.27 |
| 6.20 | −2.27 | 0.19 |
| 6.30 | −1.52 | 2.81 |
| 6.40 | −1.35 | 3.86 |
| 6.50 | 0.12 | 1.54 |
| 6.60 | 6.93 | 0.08 |
| 6.70 | 12.57 | 0.09 |
| 6.80 | 8.48 | −1.36 |
| 6.90 | 2.26 | −2.41 |
| 7.00 | 1.87 | −1.13 |
| 7.10 | −0.53 | −1.39 |
| 7.20 | −3.78 | −2.92 |
| 7.30 | −4.17 | −2.58 |
| 7.40 | −2.69 | 0.99 |
| 7.50 | −0.34 | 7.15 |
| 7.60 | −0.38 | 8.10 |
| 7.70 | −2.99 | 1.90 |
| 7.80 | −5.42 | −3.99 |
| 7.90 | −6.12 | −6.19 |
| 8.00 | −3.94 | −5.07 |

#### Kinetic energies and isotopes

An atom's kinetic energy K is half of its share of every mode's energy, and its mean force constant is its mass times its mean square angular frequency. K exceeds the classical 3kT/2 by an amount that, when hot, goes as the force constant over the mass, so among one element's sites the stiffest draws the heavy isotopes most. Modes too soft to count elsewhere are given their classical energy here. For a nominal isotope one unit heavier than the element's mean mass m, whether or not it has one, ln β = (K/kT − 3/2)/(m + 1), to first order in the mass. For the first site below at 300 K that is (52.439/25.852 − 1.5)/(16.00 + 1) = 31.09×10⁻³. Between two phases at equilibrium the difference of their 1000 ln β is the vibrational part of the fractionation, per thousand. In the heaviest elements the nucleus's size matters more.

| Element | Atoms | Nearest neighbour (Å) | K at 20 K (meV) | K at 300 K | K at 600 K | Force constant (N/m) | 1000 ln β at 300 K | At 600 K |
| --- | --- | --- | --- | --- | --- | --- | --- | --- |
| O | 2 | 1.876 | 38.490 | 52.439 | 85.030 | 197 | 31.09 | 8.50 |
| O | 2 | 1.875 | 38.667 | 52.687 | 85.190 | 201 | 31.65 | 8.69 |
| O | 1 | 1.882 | 38.071 | 52.102 | 84.822 | 191 | 30.32 | 8.27 |
| O | 1 | 1.884 | 38.158 | 52.158 | 84.855 | 192 | 30.45 | 8.30 |
| O | 2 | 1.872 | 38.853 | 52.747 | 85.217 | 202 | 31.79 | 8.72 |
| O | 2 | 1.876 | 38.475 | 52.447 | 85.036 | 197 | 31.10 | 8.51 |
| O | 1 | 1.887 | 38.096 | 52.091 | 84.813 | 191 | 30.29 | 8.26 |
| O | 1 | 1.859 | 39.469 | 53.478 | 85.692 | 215 | 33.45 | 9.26 |
| O | 2 | 1.878 | 38.428 | 52.550 | 85.111 | 199 | 31.34 | 8.60 |
| O | 2 | 1.873 | 38.665 | 52.666 | 85.173 | 201 | 31.60 | 8.67 |
| O | 1 | 1.858 | 39.470 | 53.496 | 85.706 | 216 | 33.49 | 9.27 |
| O | 1 | 1.880 | 38.099 | 52.139 | 84.846 | 191 | 30.40 | 8.29 |
| K | 1 | 2.727 | 15.977 | 41.056 | 78.710 | 72 | 2.20 | 0.56 |
| K | 1 | 2.735 | 15.868 | 41.026 | 78.694 | 71 | 2.17 | 0.55 |
| Rb | 1 | 2.794 | 12.767 | 40.268 | 78.308 | 102 | 0.67 | 0.17 |
| Rb | 1 | 2.794 | 12.780 | 40.272 | 78.310 | 102 | 0.67 | 0.17 |
| Nb | 1 | 1.859 | 23.930 | 45.044 | 80.904 | 506 | 2.58 | 0.69 |
| Nb | 1 | 1.876 | 23.339 | 44.709 | 80.714 | 477 | 2.44 | 0.65 |
| Nb | 1 | 1.876 | 23.367 | 44.721 | 80.720 | 478 | 2.45 | 0.65 |
| Nb | 1 | 1.872 | 23.721 | 44.931 | 80.839 | 496 | 2.53 | 0.68 |
| Nb | 1 | 1.873 | 23.728 | 44.931 | 80.837 | 496 | 2.53 | 0.68 |
| Nb | 1 | 1.858 | 23.876 | 45.013 | 80.886 | 504 | 2.57 | 0.69 |
| Tl | 1 | 2.751 | 7.026 | 39.256 | 77.798 | 79 | 0.09 | 0.02 |
| Tl | 1 | 2.749 | 7.094 | 39.265 | 77.802 | 80 | 0.09 | 0.02 |

### Limits

The motion is harmonic, so the peaks are symmetric. These values have no error bar of their own. With the force constants interpolated between the supercell's own wave vectors, ordering F2-230 has imaginary modes down to 0.62i THz, which are left out of any sum that meets them. At q = (1/12, 1/12, 1/6) in the conventional cell's reciprocal axes, interpolation gives 0.62i THz, and a supercell that holds that wave vector gives 0.45 THz. So that mode is an artefact of the interpolation. False softness tends to overstate the atoms' thermal motion, and makes other values that hang on the lowest modes less sure. With the force constants interpolated between the supercell's own wave vectors, ordering F2-133 has imaginary modes down to 0.50i THz, which are left out of any sum that meets them. At q = (−1/15, 1/15, 2/15) in the conventional cell's reciprocal axes, interpolation gives 0.50i THz, and a supercell that holds that wave vector gives 0.36 THz. So that mode is an artefact of the interpolation. False softness tends to overstate the atoms' thermal motion, and makes other values that hang on the lowest modes less sure. In the learned potential ordering F2-36 doesn't keep DFT's structure (C2). Relaxed and then shaken, it falls by a further 0.7 meV per atom to a distorted one (P1), and its phonons are those of that structure. With the force constants interpolated between the supercell's own wave vectors, ordering F2-36 has imaginary modes down to 0.50i THz, which are left out of any sum that meets them. At q = (0, 1/7, −1/7) in the conventional cell's reciprocal axes, interpolation gives 0.50i THz, and a supercell that holds that wave vector gives 0.39 THz. So that mode is an artefact of the interpolation. False softness tends to overstate the atoms' thermal motion, and makes other values that hang on the lowest modes less sure. With the force constants interpolated between the supercell's own wave vectors, ordering S18 has imaginary modes down to 0.97i THz, which are left out of any sum that meets them. At q = (−7/30, −1/30, −1/15) in the conventional cell's reciprocal axes, interpolation gives 0.97i THz, and a supercell that holds that wave vector gives 0.32 THz. So that mode is an artefact of the interpolation. False softness tends to overstate the atoms' thermal motion, and makes other values that hang on the lowest modes less sure. No separate long-range electric term is added to the phonons, so the splitting of longitudinal from transverse optical modes is missing at Γ and rough near it.

## Optical properties of KRbNb3TlO9 in polymorph F2

Values are weighted means over 2 orderings of this polymorph, ordering F2-230 (P1) (71%) and ordering F2-133 (P1) (15%), which together stand for 86% of its weight at 300 K. Each one's share includes the orderings that it stands for, which have no DFT of their own.

### Ordering F2-230 (P1)

#### Set-up

The cell has 60 atoms, and these vectors in Å, which fix the axes x, y and z and all fractional coordinates: a₁ = (8.1853, -0.0059, -0.0003); a₂ = (0.0546, 8.2067, -0.0004); a₃ = (-0.0002, 0.0005, 11.9338). The ground state is that of r²SCAN+rVV10 in VASP, at 600 eV on a 3×3×2 mesh, with 504 valence electrons.

```
       N       E                     dE             d eps       ncg     rms          rms(c)
DAV:   1    -0.992084206615E+03   -0.99208E+03   -0.47932E+01  9945   0.233E+01    0.557E+01
DAV:   2    -0.983596850089E+03    0.84874E+01   -0.32098E+01 10800   0.258E+01    0.211E+01
DAV:   3    -0.983614065282E+03   -0.17215E-01   -0.33882E+00 10830   0.806E+00    0.177E+01
DAV:   4    -0.983667631585E+03   -0.53566E-01   -0.62476E-01 11565   0.329E+00    0.700E+00
DAV:   5    -0.983606366957E+03    0.61265E-01   -0.21186E-01 11820   0.190E+00    0.335E+00
DAV:   6    -0.983606618663E+03   -0.25171E-03   -0.25573E-02 12360   0.631E-01    0.212E+00
DAV:   7    -0.983606205023E+03    0.41364E-03   -0.64006E-03 12465   0.348E-01    0.108E+00
DAV:   8    -0.983606186936E+03    0.18087E-04   -0.11558E-03 12435   0.153E-01    0.121E+00
DAV:   9    -0.983606090259E+03    0.96677E-04   -0.96826E-04 12045   0.127E-01    0.258E-01
DAV:  10    -0.983606075585E+03    0.14674E-04   -0.14924E-04  9540   0.548E-02
   1 F= -.98360608E+03 E0= -.98360608E+03  d E =-.104135E-65
```

Its density was then held while many empty bands were found on other meshes. ε₂ is the sum of the squared dipoles of all the vertical transitions at each energy, broadened by Gaussians of 0.1 eV, since tetrahedra need too much memory in so large a cell. This treats electrons and holes as independent, so it has no excitons, no local fields and no transitions that need a phonon. These are the optical run's main settings.

```
ENCUT = 600
NBANDS = 480
ISMEAR = 0
SIGMA = 0.1
METAGGA = R2SCAN
LUSE_VDW = True
BPARAM = 11.95
CPARAM = 0.0093
ICHARG = 11
LOPTICS = True
OMEGAMAX = 120
NEDOS = 12001
CSHIFT = 1e-06
```

#### Convergence

Both meshes are moved off Γ by half a step, along each axis that has more than one point. A point that lies right on a light band's edge gives that edge too much weight, and here the edge is at Γ.

On the 2×2×1 mesh VASP's real part begins with the static tensor:

```
  frequency dependent      REAL DIELECTRIC FUNCTION (independent particle, no local field effects) density-density
     E(ev)        X           Y           Z
    0.000000    5.263390    5.255109    5.385223
```

On the 3×3×2 mesh VASP's real part begins with the static tensor:

```
  frequency dependent      REAL DIELECTRIC FUNCTION (independent particle, no local field effects) density-density
     E(ev)        X           Y           Z
    0.000000    5.318050    5.321049    5.689636
```

| Mesh | Distinct points | Bands | Complete to (eV) | Least direct gap (eV) | ε₁(0) along x | Along y | Along z | Mean |
| --- | --- | --- | --- | --- | --- | --- | --- | --- |
| 2×2×1 | 2 | 480 | 21.42 | 2.055 | 5.263 | 5.254 | 5.385 | 5.301 |
| 3×3×2 | 9 | 480 | 20.99 | 1.935 | 5.317 | 5.320 | 5.689 | 5.442 |

A run is complete up to its top band's lowest level, measured from the valence top. VASP rounds the number of bands up to suit its processors, so two meshes can have unlike numbers. The finer mesh is the one used from here on. As a check, the static limit was also summed directly from the dipoles at the mesh's points, as ε = 1 + (8π e²/V) Σ w r²/ΔE, where r² is the squared dipole as a mean over x, y and z, with e² = 14.400 eV Å, V = 801.65 Å³ and w each point's weight with its spins. That gives 5.442, against 5.443 from VASP. Up to 18 eV, where both runs are complete, this sum is 4.886 on the coarser mesh and 5.029 on the finer. The table shows how this sum and the oscillator strengths build up with the transitions' energy.

| Up to (eV) | ε₁(0) so far | Electrons' worth of strength |
| --- | --- | --- |
| 2 | 1.000 | 0.00 |
| 3 | 1.035 | 0.14 |
| 4 | 1.305 | 2.39 |
| 5 | 2.131 | 12.43 |
| 6 | 3.085 | 28.82 |
| 7 | 3.430 | 37.22 |
| 8 | 3.744 | 47.63 |
| 9 | 4.167 | 65.50 |
| 10 | 4.371 | 76.03 |
| 12 | 4.640 | 94.85 |
| 14 | 4.809 | 111.30 |
| 16 | 4.927 | 126.58 |
| 18 | 5.029 | 143.62 |
| 20 | 5.128 | 164.69 |
| 22 | 5.253 | 196.43 |
| 24 | 5.334 | 221.15 |
| 26 | 5.359 | 230.07 |
| 28 | 5.369 | 234.39 |
| 30 | 5.378 | 238.55 |
| all | 5.442 | 291.52 |

A complete set of bands would give about the cell's 504 electrons, so 212 are missing, all in transitions above 20.99 eV. One electron's strength at the energy ΔE adds (4π e² ħ²/mV)/ΔE² = 1.72 eV²/ΔE² to the static permittivity. So the permittivity here is too low, by at most 212 × 1.72/20.99² = 0.83, and by less as far as those transitions lie higher.

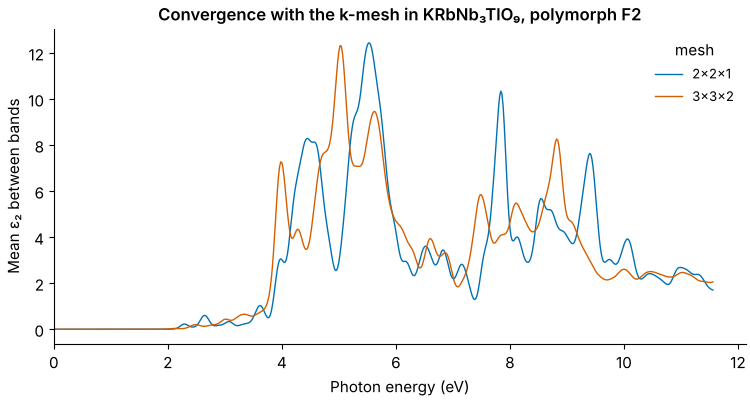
Ordering F2-230 (P1). The mean ε₂ of transitions between bands on each k-mesh, as calculated, with no shift and no further smoothing.

#### The gap

The band edges were sought on the finer mesh and in a further run at the held density, at Γ and at the band edges' own points. These are VASP's levels in eV round the gap, where the edges and the least direct gap lie.

```
 k-point     2 :       0.0000    0.0000    0.0000
  band No.  band energies     occupation
    251       4.7384      2.00000
    252       5.0311      2.00000
    253       6.6037      0.00000
    254       6.8663      0.00000
```

So r²SCAN+rVV10 has the valence top at Γ and the conduction bottom at Γ, and its gap is 6.6037 − 5.0311 = 1.573 eV. The least direct gap is 1.573 eV, at Γ.

A semilocal functional tends to make gaps too narrow, so the levels were calculated again in the hybrid HSE06. A gap needs fewer k-points than a spectrum does. It was run at 500 eV on a 2×2×2 mesh, with the band edges' own points added at no weight where the mesh lacks them. r²SCAN was run first with the same settings and no rVV10, to give the starting orbitals and a gap to compare with.

```
 k-point     1 :       0.0000    0.0000    0.0000
  band No.  band energies     occupation
    251       4.7536      2.00000
    252       5.0443      2.00000
    253       6.6252      0.00000
    254       6.8862      0.00000
```

Its gap is 6.6252 − 5.0443 = 1.581 eV, and its least direct gap among these few points 1.581 eV. The hybrid then took these settings and cycles.

```
ENCUT = 500
NBANDS = 300
GGA = PE
LHFCALC = True
HFSCREEN = 0.20787
PRECFOCK = Fast
```

```
       N       E                     dE             d eps       ncg     rms          rms(c)
DAV:   1    -0.590123718067E+03   -0.59012E+03   -0.14428E+01  6630   0.119E+01    0.450E+01
DAV:   2    -0.590223110382E+03   -0.99392E-01   -0.70846E-01  8505   0.335E+00    0.335E+01
DAV:   3    -0.590186222145E+03    0.36888E-01   -0.10120E-01  8790   0.118E+00    0.238E+01
DAV:   4    -0.590181594970E+03    0.46272E-02   -0.36637E-02  8640   0.639E-01    0.162E+01
DAV:   5    -0.590182266295E+03   -0.67132E-03   -0.11592E-02  6615   0.416E-01    0.115E+01
DAV:   6    -0.590183717155E+03   -0.14509E-02   -0.68173E-03  5400   0.293E-01    0.812E+00
DAV:   7    -0.590185329004E+03   -0.16118E-02   -0.43126E-03  4710   0.224E-01    0.574E+00
DAV:   8    -0.590186499890E+03   -0.11709E-02   -0.15775E-03  3405   0.189E-01    0.420E+00
DAV:   9    -0.590187257942E+03   -0.75805E-03   -0.13197E-03  2910   0.189E-01    0.309E+00
DAV:  10    -0.590187782117E+03   -0.52418E-03   -0.13438E-03  2910   0.178E-01
   1 F= -.59018778E+03 E0= -.59018778E+03  d E =-.774638E-32
```

These are its levels at every point that was run.

```
 k-point     1 :       0.0000    0.0000    0.0000
  band No.  band energies     occupation
    251       4.3964      2.00000
    252       4.7171      2.00000
    253       6.8469      0.00000
    254       7.1212      0.00000
 k-point     2 :       0.5000    0.0000    0.0000
  band No.  band energies     occupation
    251       4.2895      2.00000
    252       4.6396      2.00000
    253       7.0721      0.00000
    254       7.1633      0.00000
 k-point     3 :       0.0000    0.5000    0.0000
  band No.  band energies     occupation
    251       4.1729      2.00000
    252       4.2389      2.00000
    253       7.0537      0.00000
    254       7.0749      0.00000
 k-point     4 :       0.5000    0.5000    0.0000
  band No.  band energies     occupation
    251       4.0767      2.00000
    252       4.1055      2.00000
    253       7.8772      0.00000
    254       7.9186      0.00000
 k-point     5 :       0.0000    0.0000    0.5000
  band No.  band energies     occupation
    251       4.3343      2.00000
    252       4.7095      2.00000
    253       7.2112      0.00000
    254       7.2305      0.00000
 k-point     6 :       0.5000    0.0000    0.5000
  band No.  band energies     occupation
    251       4.3238      2.00000
    252       4.6763      2.00000
    253       7.3824      0.00000
    254       7.3959      0.00000
 k-point     7 :       0.0000    0.5000    0.5000
  band No.  band energies     occupation
    251       4.1768      2.00000
    252       4.2371      2.00000
    253       7.3954      0.00000
    254       7.4073      0.00000
 k-point     8 :       0.5000    0.5000    0.5000
  band No.  band energies     occupation
    251       4.0600      2.00000
    252       4.0784      2.00000
    253       8.0660      0.00000
    254       8.0912      0.00000
```

The valence top lies at Γ and the conduction bottom at Γ, so the gap is 6.8469 − 4.7171 = 2.130 eV. Among these points the least direct gap is 2.130 eV, at Γ. At the same settings the hybrid thus changes the gap by +0.549 eV. Those settings, with no rVV10, a lower cutoff and fewer points, take the gap from r²SCAN+rVV10's 1.573 to 1.581 eV, which no error bar here covers. Against the gap of the spectrum's own bands, HSE06's lies 2.1298 − 1.5726 = 0.5572 eV higher. Moving all their empty levels up by that puts their least direct gap at 1.573 + 0.557 = 2.13 eV.

For an error bar both were run again on a 2×2×1 mesh. First r²SCAN, then HSE06:

```
 k-point     1 :       0.0000    0.0000    0.0000
  band No.  band energies     occupation
    251       4.7542      2.00000
    252       5.0439      2.00000
    253       6.6260      0.00000
    254       6.8852      0.00000
```

```
 k-point     1 :       0.0000    0.0000    0.0000
  band No.  band energies     occupation
    251       4.3966      2.00000
    252       4.7158      2.00000
    253       6.8517      0.00000
    254       7.1244      0.00000
```

Here the gaps are 6.6260 − 5.0439 = 1.582 eV and 6.8517 − 4.7158 = 2.136 eV, so the hybrid's change is +0.554 eV. HSE06's gaps on the two meshes differ by |2.1298 − 2.1359| = 0.0061 eV.

Heavy atoms' orbitals make up part of the band edges, so r²SCAN was also run with spinors and spin–orbit coupling, self-consistently on a 2×2×1 mesh with the band edges' own points added. These are the edges without the coupling, and then with it, where each level holds one electron.

```
 k-point     1 :       0.0000    0.0000    0.0000
  band No.  band energies     occupation
    251       4.5049      2.00000
    252       4.7945      2.00000
    253       6.3766      0.00000
    254       6.6364      0.00000
```

```
 k-point     1 :       0.0000    0.0000    0.0000
  band No.  band energies     occupation
    501       4.5083      1.00000
    502       4.5083      1.00000
    503       4.7984      1.00000
    504       4.7984      1.00000
    505       6.3680      0.00000
    506       6.3680      0.00000
    507       6.6308      0.00000
    508       6.6308      0.00000
```

The gap goes from 6.3766 − 4.7945 = 1.582 eV to 6.3680 − 4.7984 = 1.570 eV, a change of -0.012 eV. Added to HSE06's gap, that gives 2.12 eV. The spectrum below leaves the coupling out.

#### Which transitions are allowed

A transition's oscillator strength along an axis is f = ΔE |r|² / (ħ²/2m), with r the dipole between its two states, read from VASP's file WAVEDER. It is added up over degenerate levels, for one spin. ħ²/2m is 3.810 eV Å². Here and below, physical constants are CODATA's. V1 is the highest filled band and C1 the lowest empty one. Here a transition counts as allowed if f reaches 0.05 along some axis, as forbidden if it stays under 0.001, and as weak in between. These are the lowest at the points of the further run, among those from at most the 11 highest filled bands to at most the 7 lowest empty ones, with r²SCAN+rVV10's own energies.

At (0.167, -0.167, 0.25):

| ΔE (eV) | From | To | r² along x, y, z (Å²) | f along x | f along y | f along z | Kind |
| --- | --- | --- | --- | --- | --- | --- | --- |
| 1.935 | V1 (Tl s 49% and O p 45%) | C1 (Nb d 81% and O p 14%) | 0.0006, 0.0003, 0.0019 | 0.0003 | 0.0002 | 0.0009 | forbidden |
| 2.102 | V1 (Tl s 49% and O p 45%) | C2 (Nb d 81% and O p 14%) | 0.0026, 0.0086, 0.0093 | 0.0014 | 0.0048 | 0.0051 | weak |
| 2.128 | V1 (Tl s 49% and O p 45%) | C3 (Nb d 81% and O p 15%) | 0.0012, 0.0010, 0.0002 | 0.0006 | 0.0005 | 0.0001 | forbidden |
| 2.171 | V1 (Tl s 49% and O p 45%) | C4 (Nb d 80% and O p 14%) | 0.0033, 0.0043, 0.0004 | 0.0019 | 0.0024 | 0.0003 | weak |
| 2.195 | V1 (Tl s 49% and O p 45%) | C5 (Nb d 80% and O p 16%) | 0.0008, 0.0003, 0.0021 | 0.0004 | 0.0001 | 0.0012 | weak |
| 2.212 | V2 (Tl s 47% and O p 46%) | C1 (Nb d 81% and O p 14%) | 0.0006, 0.0001, 0.0021 | 0.0004 | 0.0001 | 0.0012 | weak |
| 2.260 | V1 (Tl s 49% and O p 45%) | C6 (Nb d 80% and O p 15%) | 0.0061, 0.0053, 0.0028 | 0.0036 | 0.0031 | 0.0016 | weak |
| 2.330 | V1 (Tl s 49% and O p 45%) | C7 (Nb d 77% and O p 17%) | 0.0001, 0.0003, 0.0006 | 0.0001 | 0.0002 | 0.0004 | forbidden |
| 2.379 | V2 (Tl s 47% and O p 46%) | C2 (Nb d 81% and O p 14%) | 0.0017, 0.0038, 0.0005 | 0.0011 | 0.0024 | 0.0003 | weak |
| 2.405 | V2 (Tl s 47% and O p 46%) | C3 (Nb d 81% and O p 15%) | 0.0000, 0.0002, 0.0002 | 0.0000 | 0.0001 | 0.0001 | forbidden |
| 2.448 | V2 (Tl s 47% and O p 46%) | C4 (Nb d 80% and O p 14%) | 0.0396, 0.0325, 0.0092 | 0.0255 | 0.0209 | 0.0059 | weak |
| 2.472 | V2 (Tl s 47% and O p 46%) | C5 (Nb d 80% and O p 16%) | 0.0006, 0.0000, 0.0001 | 0.0004 | 0.0000 | 0.0001 | forbidden |

At Γ:

| ΔE (eV) | From | To | r² along x, y, z (Å²) | f along x | f along y | f along z | Kind |
| --- | --- | --- | --- | --- | --- | --- | --- |
| 1.573 | V1 (Tl s 48% and O p 46%) | C1 (Nb d 85% and O p 10%) | 0.0000, 0.0000, 0.0007 | 0.0000 | 0.0000 | 0.0003 | forbidden |
| 1.835 | V1 (Tl s 48% and O p 46%) | C2 (Nb d 81% and O p 15%) | 0.0000, 0.0000, 0.0267 | 0.0000 | 0.0000 | 0.0129 | weak |
| 1.865 | V2 (O p 47% and Tl s 47%) | C1 (Nb d 85% and O p 10%) | 0.0001, 0.0000, 0.0000 | 0.0001 | 0.0000 | 0.0000 | forbidden |
| 1.888 | V1 (Tl s 48% and O p 46%) | C3 (Nb d 80% and O p 16%) | 0.0000, 0.0000, 0.0000 | 0.0000 | 0.0000 | 0.0000 | forbidden |
| 2.058 | V1 (Tl s 48% and O p 46%) | C4 (Nb d 75% and O p 19%) | 0.0000, 0.0002, 0.0002 | 0.0000 | 0.0001 | 0.0001 | forbidden |
| 2.083 | V1 (Tl s 48% and O p 46%) | C5 (Nb d 75% and O p 19%) | 0.0006, 0.0002, 0.0000 | 0.0003 | 0.0001 | 0.0000 | forbidden |
| 2.091 | V1 (Tl s 48% and O p 46%) | C6 (Nb d 76% and O p 19%) | 0.0170, 0.0202, 0.0000 | 0.0094 | 0.0111 | 0.0000 | weak |
| 2.107 | V1 (Tl s 48% and O p 46%) | C7 (Nb d 76% and O p 19%) | 0.0034, 0.0051, 0.0002 | 0.0019 | 0.0028 | 0.0001 | weak |
| 2.128 | V2 (O p 47% and Tl s 47%) | C2 (Nb d 81% and O p 15%) | 0.0000, 0.0003, 0.0000 | 0.0000 | 0.0001 | 0.0000 | forbidden |
| 2.181 | V2 (O p 47% and Tl s 47%) | C3 (Nb d 80% and O p 16%) | 0.0001, 0.0000, 0.0031 | 0.0000 | 0.0000 | 0.0018 | weak |
| 2.351 | V2 (O p 47% and Tl s 47%) | C4 (Nb d 75% and O p 19%) | 0.0011, 0.0005, 0.0057 | 0.0007 | 0.0003 | 0.0035 | weak |
| 2.376 | V2 (O p 47% and Tl s 47%) | C5 (Nb d 75% and O p 19%) | 0.0008, 0.0019, 0.0000 | 0.0005 | 0.0012 | 0.0000 | weak |

The lowest transition, at Γ, goes from Tl s 48% and O p 46% to Nb d 85% and O p 10%. It is forbidden. None of the transitions listed is allowed.

#### The spectrum

These are rows of VASP's imaginary part, every 0.1 eV and then every 0.5, on the 3×3×2 mesh, from just under the gap, before any shift.

```
  frequency dependent IMAGINARY DIELECTRIC FUNCTION (independent particle, no local field effects) density-density
     E(ev)      X         Y         Z
    1.300000    0.000000    0.000000    0.000000
    1.400000    0.000000    0.000000    0.000000
    1.500000    0.000000    0.000000    0.000000
    1.600000    0.000000    0.000000    0.000000
    1.700000    0.000005    0.000002    0.000018
    1.800000    0.000256    0.000116    0.000778
    1.900000    0.002156    0.001486    0.005117
    2.000000    0.007632    0.013202    0.017943
    2.100000    0.021447    0.041611    0.048926
    2.200000    0.026312    0.032914    0.034789
    2.300000    0.038580    0.030052    0.050917
    2.400000    0.136947    0.083082    0.185978
    2.500000    0.208407    0.119392    0.275344
    2.600000    0.130115    0.093150    0.194754
    2.700000    0.098371    0.115360    0.239016
    2.800000    0.135369    0.185290    0.281832
    2.900000    0.203800    0.297184    0.321276
    3.000000    0.430197    0.438558    0.407039
    3.100000    0.473651    0.327624    0.379548
    3.200000    0.502828    0.369235    0.647440
    3.300000    0.543882    0.466166    0.909985
    3.400000    0.489876    0.429779    0.933408
    3.500000    0.480681    0.605550    0.652031
    3.600000    0.538105    0.728845    0.883798
    3.700000    0.710291    0.735195    1.247820
    3.800000    1.077789    0.907110    3.442665
    3.900000    2.138307    1.319113   12.171896
    4.000000    2.490189    2.360051   17.134459
    4.100000    2.270993    2.607771   10.177431
    4.200000    3.386962    3.186225    5.246344
    4.300000    4.584104    4.334743    3.917922
    4.400000    4.096700    3.797841    2.750371
    4.500000    5.351810    4.527488    2.223245
    4.600000    7.042335    6.993105    4.044319
    4.700000    7.531662    8.020206    7.030331
    4.800000    7.431682    7.105020    8.850070
    4.900000    8.171828    7.228127   12.010038
    5.000000   10.388196   10.230137   15.709632
    5.100000    9.836268   10.911465   12.139694
    5.200000    8.053681    8.377835    6.732287
    5.300000    7.373149    7.079322    6.761090
    5.400000    6.812785    6.740181    7.992296
    5.500000    7.567519    8.187256    9.111584
    5.600000    9.134085   10.724633    8.329573
    5.700000    8.779424   11.437147    6.436962
    5.800000    6.219743    8.304049    6.161412
    5.900000    4.847255    5.658266    5.562588
    6.000000    4.602641    5.666193    3.770181
    6.100000    4.367451    5.179523    3.622402
    6.200000    3.609877    3.922580    4.047463
    6.300000    3.296418    3.384152    3.553407
    6.400000    3.111374    2.857423    2.120729
    6.500000    4.064744    3.204943    2.004813
    6.600000    4.772715    4.162004    2.886972
    6.700000    4.181695    3.474529    2.561284
    6.800000    4.350124    2.785884    2.537385
    6.900000    5.320957    2.129619    2.384752
    7.000000    3.606815    1.619199    1.643805
    7.100000    1.978733    1.904771    1.648148
    7.200000    2.395332    2.295241    2.167054
    7.300000    4.548392    2.467107    2.580704
    7.400000    6.567983    5.037859    3.064484
    7.500000    6.408947    6.562521    4.495689
    7.600000    4.675749    5.439058    4.363126
    7.700000    4.070759    4.269819    3.006619
    7.800000    4.105929    4.204540    3.591420
    7.900000    4.734477    4.563200    3.048180
    8.000000    4.555801    5.767428    3.569599
    8.100000    5.323225    6.517998    4.563734
    8.200000    5.253338    5.686054    4.379006
    8.300000    4.654976    5.195094    3.825115
    8.400000    4.325690    4.876074    3.498349
    8.500000    4.610096    5.013569    3.993093
    8.600000    5.364833    6.289238    4.640188
    8.700000    6.847414    8.346909    4.335676
    8.800000    9.883363   10.417192    4.145684
    8.900000    8.300492    8.340364    4.530937
    9.000000    5.207197    4.333356    5.263355
    9.100000    4.203984    3.405570    6.163886
    9.200000    3.150002    3.005179    5.778654
    9.300000    2.777857    2.887226    4.701568
    9.400000    2.757427    2.503690    3.731620
    9.500000    2.518948    2.238443    2.880767
    9.600000    2.288783    2.164936    2.314822
    9.700000    2.169560    1.935178    2.303066
    9.800000    2.362914    2.010592    2.306587
    9.900000    2.503383    2.436060    2.340759
   10.000000    2.607299    2.505884    2.710452
   10.100000    2.339036    2.310995    2.662535
   10.200000    2.026986    2.087977    2.439439
   10.300000    2.078836    2.207389    2.549103
   10.400000    2.200726    2.361193    2.889968
   10.500000    2.184715    2.376951    2.901833
   10.600000    2.243687    2.361291    2.632407
   10.700000    2.253397    2.314741    2.438103
   10.800000    2.282860    2.179806    2.364489
   10.900000    2.209160    2.166498    2.567720
   11.000000    2.322238    2.333412    2.729628
   11.100000    2.487551    2.372030    2.439541
   11.200000    2.334968    2.488870    2.082400
   11.300000    2.103679    2.380611    1.923721
   11.400000    2.122855    2.212326    1.900983
   11.500000    2.199303    2.020182    1.858938
   12.000000    2.192814    2.415209    1.971830
   12.500000    1.846024    1.871326    1.804099
   13.000000    1.695514    1.486191    1.597770
   13.500000    1.378548    1.371228    1.520295
   14.000000    1.378252    1.458401    1.325353
   14.500000    1.460851    1.581386    1.423263
   15.000000    1.523450    1.458894    1.536386
   15.500000    1.357015    1.304776    1.162885
   16.000000    1.382236    1.288418    1.216687
   16.500000    1.510846    1.557629    1.402312
   17.000000    1.318098    1.287885    1.618808
   17.500000    1.312126    1.308004    1.544408
   18.000000    1.291750    1.229798    1.121413
   18.500000    1.132926    1.181732    1.568671
   19.000000    1.483866    1.426258    1.403189
   19.500000    1.721747    1.630657    1.637243
   20.000000    1.993974    1.773817    1.870657
   20.500000    2.749532    2.455150    2.583487
```

Every transition under 30 eV was moved up by the 0.557 eV that brings the gap to HSE06's, with its dipole kept, and ε₁ was found again. That takes the mean static permittivity from 5.44 to 5.10, with principal values from 4.77 to 5.31.

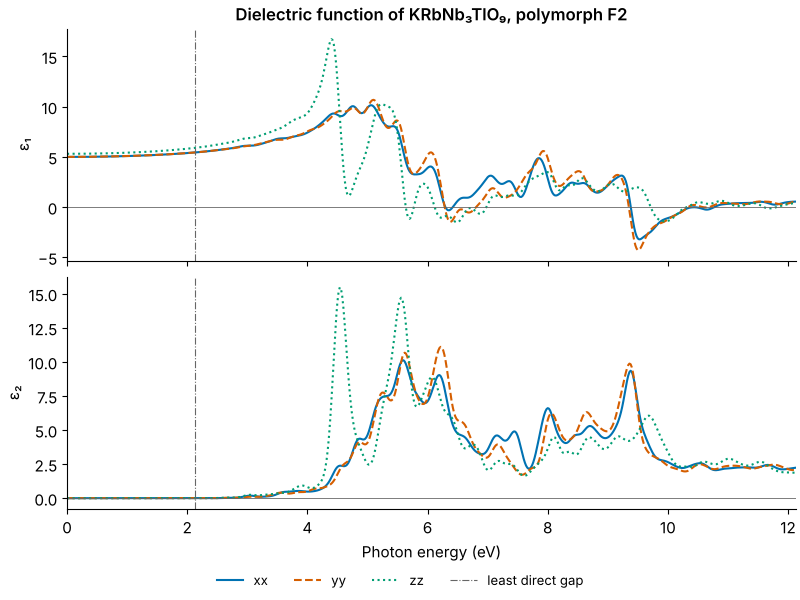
Ordering F2-230 (P1). The real (top) and imaginary (bottom) diagonal parts of the dielectric tensor from independent transitions in r²SCAN+rVV10, moved up by 0.56 eV to HSE06's gap, smoothed by 0.05 eV.

The table gives the tensor that results, in the axes above, each value as a mean over 0.02 eV. The complex index is n + ik = √ε, the absorption coefficient is α = 4πk/λ, and the reflectance face on is |(√ε − 1)/(√ε + 1)|². In the table n, k and α are those of the mean of the tensor's diagonal, and R is the mean over its three principal polarisations.

| Energy (eV) | ε₁ xx | ε₁ yy | ε₁ zz | ε₁ xy | ε₁ xz | ε₁ yz | ε₂ xx | ε₂ yy | ε₂ zz | ε₂ xy | ε₂ xz | ε₂ yz | n | k | α (1/µm) | R (%) |
| --- | --- | --- | --- | --- | --- | --- | --- | --- | --- | --- | --- | --- | --- | --- | --- | --- |
| 0.0 | 4.99 | 5.00 | 5.31 | -0.23 | 0.00 | 0.00 | 0.00 | 0.00 | 0.00 | 0.00 | 0.00 | 0.00 | 2.258 | 0.000 | 0.00 | 14.9 |
| 0.5 | 5.02 | 5.02 | 5.33 | -0.23 | 0.00 | 0.00 | 0.00 | 0.00 | 0.00 | 0.00 | 0.00 | 0.00 | 2.263 | 0.000 | 0.00 | 15.0 |
| 1.0 | 5.08 | 5.08 | 5.42 | -0.23 | 0.00 | 0.00 | 0.00 | 0.00 | 0.00 | 0.00 | 0.00 | 0.00 | 2.279 | 0.000 | 0.00 | 15.2 |
| 1.2 | 5.12 | 5.12 | 5.47 | -0.24 | 0.00 | 0.00 | 0.00 | 0.00 | 0.00 | 0.00 | 0.00 | 0.00 | 2.288 | 0.000 | 0.00 | 15.3 |
| 1.3 | 5.14 | 5.15 | 5.50 | -0.24 | 0.00 | 0.00 | 0.00 | 0.00 | 0.00 | 0.00 | 0.00 | 0.00 | 2.294 | 0.000 | 0.00 | 15.4 |
| 1.4 | 5.17 | 5.17 | 5.53 | -0.24 | 0.00 | 0.00 | 0.00 | 0.00 | 0.00 | 0.00 | 0.00 | 0.00 | 2.300 | 0.000 | 0.00 | 15.5 |
| 1.5 | 5.20 | 5.20 | 5.57 | -0.25 | 0.00 | 0.00 | 0.00 | 0.00 | 0.00 | 0.00 | 0.00 | 0.00 | 2.307 | 0.000 | 0.00 | 15.6 |
| 1.6 | 5.23 | 5.23 | 5.61 | -0.25 | 0.00 | 0.00 | 0.00 | 0.00 | 0.00 | 0.00 | 0.00 | 0.00 | 2.314 | 0.000 | 0.00 | 15.7 |
| 1.7 | 5.26 | 5.26 | 5.65 | -0.25 | 0.00 | 0.00 | 0.00 | 0.00 | 0.00 | 0.00 | 0.00 | 0.00 | 2.322 | 0.000 | 0.00 | 15.8 |
| 1.8 | 5.30 | 5.30 | 5.70 | -0.26 | 0.00 | 0.00 | 0.00 | 0.00 | 0.00 | 0.00 | 0.00 | 0.00 | 2.330 | 0.000 | 0.00 | 15.9 |
| 1.9 | 5.33 | 5.34 | 5.75 | -0.26 | 0.01 | 0.00 | 0.00 | 0.00 | 0.00 | 0.00 | 0.00 | 0.00 | 2.340 | 0.000 | 0.00 | 16.1 |
| 2.0 | 5.38 | 5.38 | 5.81 | -0.27 | 0.01 | 0.00 | 0.00 | 0.00 | 0.00 | 0.00 | 0.00 | 0.00 | 2.350 | 0.000 | 0.00 | 16.2 |
| 2.1 | 5.42 | 5.42 | 5.88 | -0.27 | 0.01 | 0.00 | 0.00 | 0.00 | 0.00 | 0.00 | 0.00 | 0.00 | 2.361 | 0.000 | 0.00 | 16.4 |
| 2.2 | 5.48 | 5.48 | 5.95 | -0.28 | 0.01 | 0.00 | 0.00 | 0.00 | 0.00 | 0.00 | 0.00 | 0.00 | 2.373 | 0.000 | 0.00 | 16.6 |
| 2.3 | 5.53 | 5.53 | 6.03 | -0.29 | 0.01 | 0.00 | 0.00 | 0.00 | 0.00 | 0.00 | 0.00 | 0.00 | 2.387 | 0.000 | 0.00 | 16.7 |
| 2.4 | 5.60 | 5.60 | 6.12 | -0.29 | 0.01 | 0.01 | 0.00 | 0.00 | 0.00 | 0.00 | 0.00 | 0.00 | 2.402 | 0.000 | 0.01 | 17.0 |
| 2.5 | 5.67 | 5.67 | 6.22 | -0.30 | 0.01 | 0.01 | 0.00 | 0.00 | 0.01 | 0.00 | 0.00 | 0.00 | 2.419 | 0.001 | 0.03 | 17.2 |
| 2.6 | 5.75 | 5.75 | 6.33 | -0.31 | 0.01 | 0.01 | 0.01 | 0.03 | 0.03 | -0.01 | 0.00 | 0.00 | 2.438 | 0.005 | 0.13 | 17.5 |
| 2.7 | 5.83 | 5.80 | 6.42 | -0.31 | 0.01 | 0.00 | 0.02 | 0.04 | 0.05 | -0.01 | 0.00 | 0.00 | 2.453 | 0.008 | 0.21 | 17.7 |
| 2.8 | 5.92 | 5.89 | 6.57 | -0.32 | 0.01 | 0.01 | 0.03 | 0.03 | 0.03 | 0.00 | 0.00 | 0.00 | 2.475 | 0.006 | 0.16 | 18.0 |
| 2.9 | 6.06 | 6.01 | 6.77 | -0.34 | 0.01 | 0.01 | 0.07 | 0.05 | 0.10 | 0.00 | 0.00 | 0.00 | 2.506 | 0.015 | 0.43 | 18.4 |
| 3.0 | 6.12 | 6.09 | 6.87 | -0.37 | 0.01 | 0.01 | 0.19 | 0.11 | 0.25 | 0.00 | 0.00 | 0.01 | 2.522 | 0.036 | 1.10 | 18.6 |
| 3.1 | 6.11 | 6.15 | 6.88 | -0.37 | 0.01 | 0.00 | 0.18 | 0.11 | 0.24 | -0.03 | 0.00 | 0.00 | 2.527 | 0.035 | 1.10 | 18.7 |
| 3.2 | 6.23 | 6.29 | 7.09 | -0.36 | 0.01 | 0.00 | 0.10 | 0.09 | 0.19 | -0.01 | 0.00 | 0.00 | 2.557 | 0.025 | 0.82 | 19.1 |
| 3.3 | 6.41 | 6.45 | 7.29 | -0.41 | 0.01 | 0.00 | 0.12 | 0.15 | 0.27 | 0.00 | 0.00 | 0.00 | 2.592 | 0.034 | 1.14 | 19.6 |
| 3.4 | 6.60 | 6.61 | 7.49 | -0.41 | 0.01 | 0.01 | 0.15 | 0.21 | 0.28 | -0.02 | 0.01 | 0.00 | 2.627 | 0.041 | 1.40 | 20.1 |
| 3.5 | 6.83 | 6.73 | 7.75 | -0.45 | 0.00 | 0.01 | 0.30 | 0.39 | 0.38 | 0.03 | 0.00 | 0.01 | 2.666 | 0.067 | 2.37 | 20.6 |
| 3.6 | 6.83 | 6.68 | 7.95 | -0.56 | 0.01 | 0.00 | 0.49 | 0.41 | 0.39 | -0.01 | 0.00 | 0.01 | 2.676 | 0.080 | 2.92 | 20.8 |
| 3.7 | 6.91 | 6.88 | 8.42 | -0.59 | 0.01 | 0.00 | 0.46 | 0.30 | 0.46 | -0.13 | 0.00 | 0.01 | 2.723 | 0.075 | 2.80 | 21.3 |
| 3.8 | 7.06 | 7.10 | 8.75 | -0.51 | 0.02 | -0.01 | 0.53 | 0.43 | 0.76 | -0.18 | 0.00 | 0.00 | 2.766 | 0.104 | 4.00 | 21.9 |
| 3.9 | 7.16 | 7.23 | 8.96 | -0.51 | 0.02 | 0.00 | 0.53 | 0.45 | 0.97 | -0.13 | 0.01 | -0.01 | 2.792 | 0.117 | 4.61 | 22.3 |
| 4.0 | 7.40 | 7.55 | 9.25 | -0.55 | 0.01 | 0.01 | 0.47 | 0.47 | 0.80 | -0.14 | 0.01 | -0.01 | 2.842 | 0.102 | 4.14 | 22.9 |
| 4.1 | 7.75 | 7.78 | 10.29 | -0.57 | 0.01 | 0.01 | 0.50 | 0.70 | 0.69 | -0.15 | 0.01 | -0.01 | 2.935 | 0.108 | 4.48 | 24.1 |
| 4.2 | 8.18 | 7.97 | 11.61 | -0.63 | 0.01 | 0.01 | 0.60 | 0.70 | 1.03 | -0.16 | 0.01 | -0.01 | 3.045 | 0.127 | 5.42 | 25.3 |
| 4.3 | 8.72 | 8.41 | 14.08 | -0.66 | 0.02 | 0.03 | 0.83 | 0.83 | 1.74 | -0.24 | -0.01 | 0.00 | 3.230 | 0.176 | 7.65 | 27.4 |
| 4.4 | 9.37 | 8.94 | 17.71 | -0.62 | 0.05 | 0.02 | 1.46 | 0.99 | 6.50 | -0.20 | 0.00 | 0.01 | 3.491 | 0.428 | 19.07 | 30.3 |
| 4.5 | 9.19 | 9.61 | 13.55 | -0.85 | 0.06 | 0.02 | 2.46 | 1.74 | 15.82 | -0.08 | 0.07 | 0.02 | 3.425 | 0.974 | 44.44 | 32.7 |
| 4.6 | 8.98 | 9.46 | 2.73 | -1.22 | -0.03 | 0.01 | 2.28 | 2.57 | 14.73 | -0.37 | 0.08 | 0.05 | 2.887 | 1.130 | 52.69 | 32.8 |
| 4.7 | 9.92 | 9.67 | 0.62 | -1.21 | -0.05 | -0.04 | 2.57 | 2.67 | 7.38 | -0.87 | 0.04 | 0.02 | 2.709 | 0.777 | 37.00 | 30.2 |
| 4.8 | 10.10 | 10.01 | 2.86 | -0.77 | -0.07 | -0.01 | 4.21 | 3.91 | 4.54 | -1.38 | 0.00 | -0.01 | 2.863 | 0.737 | 35.85 | 26.9 |
| 4.9 | 9.07 | 9.06 | 4.11 | -0.10 | -0.02 | -0.02 | 4.34 | 4.16 | 3.48 | -0.86 | -0.03 | -0.01 | 2.814 | 0.710 | 35.26 | 25.1 |
| 5.0 | 9.99 | 9.88 | 5.87 | -0.85 | -0.02 | 0.01 | 4.39 | 3.78 | 2.33 | -0.50 | -0.03 | -0.02 | 2.987 | 0.585 | 29.67 | 25.9 |
| 5.1 | 10.22 | 10.99 | 8.71 | -1.11 | 0.01 | 0.01 | 6.22 | 5.56 | 2.71 | -1.44 | -0.03 | -0.01 | 3.245 | 0.744 | 38.46 | 29.9 |
| 5.2 | 9.01 | 9.75 | 10.45 | -0.32 | 0.03 | 0.02 | 7.35 | 7.75 | 5.43 | -2.14 | -0.04 | -0.01 | 3.289 | 1.040 | 54.81 | 32.5 |
| 5.3 | 8.06 | 7.84 | 10.05 | 0.96 | 0.08 | 0.02 | 7.50 | 7.70 | 7.79 | -1.78 | 0.00 | 0.00 | 3.179 | 1.205 | 64.75 | 33.1 |
| 5.4 | 8.01 | 7.94 | 9.99 | 1.10 | 0.05 | 0.02 | 7.53 | 6.90 | 9.93 | -0.44 | 0.07 | -0.02 | 3.202 | 1.268 | 69.38 | 33.5 |
| 5.5 | 8.01 | 9.05 | 8.11 | 0.17 | 0.01 | 0.07 | 9.23 | 8.31 | 14.01 | 0.16 | 0.10 | 0.00 | 3.305 | 1.591 | 88.68 | 37.1 |
| 5.6 | 5.36 | 6.82 | 1.42 | -0.72 | -0.08 | 0.06 | 10.49 | 11.16 | 15.18 | -0.26 | 0.04 | 0.08 | 2.968 | 2.068 | 117.36 | 41.0 |
| 5.7 | 3.29 | 3.39 | -2.02 | -0.88 | -0.01 | -0.03 | 8.93 | 9.79 | 9.27 | -1.30 | -0.02 | 0.08 | 2.347 | 1.989 | 114.88 | 39.3 |
| 5.8 | 3.27 | 3.29 | 0.95 | 0.20 | 0.00 | -0.03 | 7.70 | 7.63 | 6.25 | -1.93 | 0.03 | 0.02 | 2.249 | 1.599 | 94.01 | 31.4 |
| 5.9 | 3.26 | 3.99 | 2.45 | 0.84 | -0.03 | -0.02 | 7.10 | 6.83 | 7.30 | -1.12 | 0.02 | 0.01 | 2.347 | 1.508 | 90.15 | 30.6 |
| 6.0 | 3.98 | 5.29 | 2.21 | 0.47 | -0.02 | -0.02 | 6.89 | 7.09 | 8.48 | -0.77 | -0.01 | -0.02 | 2.474 | 1.513 | 92.04 | 31.5 |
| 6.1 | 4.09 | 5.57 | 0.31 | 0.36 | 0.00 | 0.07 | 8.23 | 9.33 | 9.13 | -1.00 | 0.00 | 0.00 | 2.532 | 1.757 | 108.63 | 35.8 |
| 6.2 | 2.06 | 3.09 | -1.28 | 0.67 | -0.01 | 0.01 | 9.41 | 11.41 | 7.44 | -1.14 | 0.03 | 0.08 | 2.324 | 2.027 | 127.38 | 39.6 |
| 6.3 | -0.40 | -0.80 | -0.79 | 0.92 | -0.04 | -0.03 | 7.74 | 10.44 | 6.16 | -0.90 | 0.01 | 0.05 | 1.933 | 2.098 | 133.99 | 40.2 |
| 6.4 | -0.23 | -1.74 | -1.05 | 1.04 | -0.02 | -0.04 | 5.46 | 6.81 | 6.09 | -0.78 | -0.01 | 0.03 | 1.612 | 1.898 | 123.15 | 37.7 |
| 6.5 | 0.69 | -0.24 | -1.77 | 1.18 | -0.01 | -0.04 | 4.65 | 5.55 | 4.79 | -0.46 | 0.00 | 0.00 | 1.513 | 1.652 | 108.82 | 34.0 |
| 6.6 | 0.99 | -0.26 | -0.68 | 1.03 | -0.01 | -0.02 | 4.62 | 5.65 | 3.45 | -0.20 | -0.01 | 0.01 | 1.515 | 1.510 | 101.00 | 30.6 |
| 6.7 | 0.88 | -0.68 | 0.05 | 1.02 | 0.00 | -0.03 | 4.03 | 4.61 | 3.88 | -0.20 | 0.00 | -0.01 | 1.459 | 1.430 | 97.11 | 28.5 |
| 6.8 | 1.48 | -0.03 | -0.39 | 1.09 | -0.01 | -0.01 | 3.37 | 3.57 | 3.99 | 0.10 | 0.00 | 0.01 | 1.417 | 1.286 | 88.63 | 26.2 |
| 6.9 | 2.13 | 0.54 | -0.86 | 0.89 | -0.01 | -0.03 | 3.19 | 3.16 | 2.96 | 0.37 | 0.00 | 0.00 | 1.372 | 1.131 | 79.11 | 24.0 |
| 7.0 | 3.11 | 1.48 | 0.25 | 0.62 | -0.02 | -0.03 | 3.42 | 2.84 | 1.83 | 0.52 | -0.02 | -0.01 | 1.541 | 0.874 | 62.01 | 16.6 |
| 7.1 | 3.09 | 2.09 | 1.32 | 0.28 | 0.02 | -0.03 | 4.60 | 3.72 | 2.47 | 0.54 | -0.02 | -0.04 | 1.784 | 1.008 | 72.54 | 18.4 |
| 7.2 | 2.22 | 1.12 | 0.94 | -0.09 | 0.00 | 0.03 | 4.57 | 4.05 | 2.83 | 0.32 | 0.04 | -0.04 | 1.658 | 1.150 | 83.90 | 21.0 |
| 7.3 | 2.44 | 0.89 | 1.11 | -0.03 | -0.04 | 0.07 | 4.05 | 3.11 | 2.45 | -0.18 | -0.02 | 0.03 | 1.582 | 1.012 | 74.89 | 18.0 |
| 7.4 | 2.72 | 1.18 | 1.18 | 0.34 | 0.02 | -0.06 | 4.81 | 2.51 | 2.57 | -0.16 | -0.03 | 0.09 | 1.643 | 1.004 | 75.29 | 17.7 |
| 7.5 | 1.06 | 1.76 | 1.07 | 0.34 | 0.02 | -0.07 | 4.88 | 1.84 | 2.05 | -0.04 | 0.02 | -0.04 | 1.499 | 0.975 | 74.11 | 16.0 |
| 7.6 | 1.03 | 2.84 | 1.86 | 0.41 | -0.03 | -0.01 | 2.70 | 1.65 | 1.52 | 0.03 | 0.02 | -0.04 | 1.523 | 0.642 | 49.43 | 11.4 |
| 7.7 | 2.99 | 3.62 | 2.68 | 0.34 | -0.02 | 0.00 | 1.93 | 2.17 | 1.88 | 0.21 | -0.04 | -0.03 | 1.841 | 0.542 | 42.26 | 11.9 |
| 7.8 | 4.84 | 4.14 | 3.01 | 0.06 | 0.04 | 0.00 | 3.13 | 2.19 | 2.36 | 0.31 | -0.01 | -0.02 | 2.091 | 0.612 | 48.40 | 15.7 |
| 7.9 | 4.89 | 5.81 | 3.24 | -0.33 | 0.01 | 0.01 | 5.46 | 3.28 | 2.74 | -0.06 | 0.03 | -0.03 | 2.309 | 0.829 | 66.34 | 20.6 |
| 8.0 | 2.88 | 5.12 | 3.68 | 0.12 | -0.01 | 0.03 | 7.03 | 6.11 | 3.54 | -0.78 | 0.00 | -0.02 | 2.311 | 1.203 | 97.51 | 25.4 |
| 8.1 | 0.92 | 2.66 | 2.57 | 1.02 | 0.00 | 0.03 | 5.53 | 6.23 | 4.84 | -0.33 | 0.01 | 0.00 | 1.994 | 1.388 | 113.95 | 27.3 |
| 8.2 | 1.33 | 1.92 | 1.35 | 0.81 | -0.01 | 0.03 | 4.39 | 4.89 | 3.59 | 0.50 | 0.00 | 0.01 | 1.746 | 1.230 | 102.19 | 23.1 |
| 8.3 | 1.97 | 2.58 | 2.32 | 0.22 | -0.02 | 0.01 | 3.89 | 4.13 | 3.25 | 0.75 | 0.00 | 0.04 | 1.829 | 1.027 | 86.42 | 19.1 |
| 8.4 | 2.58 | 3.16 | 1.99 | -0.30 | -0.02 | -0.02 | 4.45 | 4.35 | 3.44 | 0.42 | -0.03 | 0.02 | 1.924 | 1.061 | 90.35 | 20.5 |
| 8.5 | 2.20 | 3.69 | 2.64 | -0.34 | 0.03 | -0.01 | 4.67 | 4.93 | 3.04 | -0.06 | -0.02 | 0.00 | 1.991 | 1.058 | 91.17 | 20.9 |
| 8.6 | 2.53 | 3.23 | 3.00 | 0.04 | 0.00 | 0.01 | 4.86 | 6.35 | 4.12 | -0.41 | 0.02 | 0.00 | 2.099 | 1.217 | 106.11 | 24.1 |
| 8.7 | 1.93 | 1.70 | 2.08 | 0.50 | 0.00 | 0.00 | 5.44 | 6.20 | 4.56 | -0.07 | 0.00 | 0.02 | 1.953 | 1.382 | 121.90 | 26.5 |
| 8.8 | 1.36 | 1.52 | 1.55 | 0.18 | 0.01 | -0.02 | 4.98 | 5.41 | 4.16 | 0.40 | 0.00 | 0.03 | 1.809 | 1.340 | 119.56 | 25.2 |
| 8.9 | 1.55 | 1.64 | 1.65 | -0.25 | -0.01 | -0.04 | 4.43 | 5.05 | 3.57 | 0.06 | 0.02 | 0.00 | 1.768 | 1.230 | 110.93 | 22.8 |
| 9.0 | 2.16 | 2.15 | 2.25 | 0.11 | -0.03 | -0.04 | 4.39 | 4.82 | 3.64 | -0.24 | -0.01 | -0.03 | 1.870 | 1.145 | 104.43 | 21.6 |
| 9.1 | 2.74 | 3.08 | 2.36 | 0.14 | 0.01 | 0.00 | 4.90 | 5.38 | 4.34 | 0.12 | -0.03 | -0.05 | 2.039 | 1.195 | 110.24 | 23.5 |
| 9.2 | 3.11 | 3.29 | 1.65 | -0.13 | 0.01 | 0.04 | 5.81 | 7.19 | 4.62 | -0.02 | 0.00 | -0.01 | 2.138 | 1.374 | 128.10 | 27.1 |
| 9.3 | 3.13 | 2.00 | 1.52 | -0.09 | 0.02 | 0.00 | 8.15 | 9.30 | 4.18 | -0.29 | -0.01 | 0.02 | 2.209 | 1.632 | 153.87 | 31.0 |
| 9.4 | -0.87 | -2.12 | 1.84 | 0.25 | 0.01 | 0.00 | 9.98 | 10.32 | 4.21 | -0.43 | 0.02 | -0.01 | 1.975 | 2.069 | 197.13 | 37.8 |
| 9.5 | -3.57 | -4.86 | 2.02 | 0.45 | -0.01 | 0.00 | 6.66 | 6.22 | 4.79 | -0.16 | 0.00 | 0.01 | 1.436 | 2.049 | 197.34 | 43.6 |
| 9.6 | -2.88 | -3.29 | 1.68 | 0.35 | 0.01 | 0.00 | 4.73 | 3.76 | 5.72 | -0.03 | 0.00 | -0.02 | 1.317 | 1.797 | 174.90 | 42.9 |
| 9.7 | -2.60 | -2.34 | 0.15 | 0.42 | 0.00 | 0.03 | 3.73 | 3.21 | 6.21 | -0.03 | 0.02 | 0.00 | 1.239 | 1.769 | 173.92 | 42.6 |
| 9.8 | -1.89 | -1.77 | -1.07 | 0.44 | -0.01 | 0.00 | 2.91 | 2.99 | 5.32 | 0.18 | 0.01 | 0.03 | 1.113 | 1.678 | 166.64 | 40.7 |
| 9.9 | -1.29 | -1.59 | -1.42 | 0.29 | -0.02 | -0.02 | 2.78 | 2.74 | 4.25 | 0.26 | 0.01 | 0.00 | 1.032 | 1.579 | 158.44 | 38.5 |
| 10.0 | -1.11 | -1.25 | -1.42 | 0.22 | -0.02 | -0.01 | 2.67 | 2.34 | 3.39 | 0.31 | -0.01 | 0.00 | 0.952 | 1.472 | 149.15 | 36.8 |
| 10.1 | -0.88 | -0.85 | -1.03 | 0.03 | -0.01 | -0.01 | 2.40 | 2.21 | 2.56 | 0.30 | -0.02 | -0.01 | 0.906 | 1.320 | 135.10 | 32.7 |
| 10.2 | -0.56 | -0.62 | -0.37 | -0.02 | 0.01 | 0.01 | 2.21 | 2.07 | 2.28 | 0.11 | -0.02 | -0.01 | 0.930 | 1.176 | 121.55 | 27.3 |
| 10.3 | -0.15 | -0.17 | -0.03 | 0.15 | 0.02 | 0.02 | 2.23 | 1.91 | 2.35 | 0.02 | 0.00 | 0.00 | 1.012 | 1.069 | 111.58 | 22.1 |
| 10.4 | -0.01 | 0.25 | 0.23 | 0.32 | 0.00 | 0.00 | 2.43 | 2.19 | 2.25 | 0.25 | 0.01 | 0.01 | 1.108 | 1.034 | 108.98 | 20.0 |
| 10.5 | -0.02 | 0.15 | 0.56 | 0.03 | 0.00 | 0.00 | 2.57 | 2.53 | 2.51 | 0.48 | 0.00 | 0.01 | 1.179 | 1.077 | 114.64 | 20.3 |
| 10.6 | -0.25 | -0.05 | 0.39 | -0.23 | -0.01 | -0.01 | 2.54 | 2.44 | 2.73 | 0.32 | 0.00 | 0.01 | 1.140 | 1.127 | 121.05 | 22.2 |
| 10.7 | -0.24 | -0.01 | 0.28 | -0.27 | 0.00 | -0.02 | 2.16 | 2.19 | 2.57 | 0.08 | -0.01 | 0.01 | 1.076 | 1.071 | 116.19 | 21.5 |
| 10.8 | 0.10 | 0.29 | 0.50 | -0.10 | 0.00 | -0.03 | 2.02 | 2.10 | 2.44 | -0.05 | -0.01 | -0.01 | 1.119 | 0.976 | 106.88 | 18.0 |
| 10.9 | 0.29 | 0.43 | 0.67 | 0.02 | 0.01 | 0.00 | 2.15 | 2.30 | 2.69 | 0.09 | -0.01 | -0.03 | 1.201 | 0.990 | 109.37 | 17.6 |
| 11.0 | 0.31 | 0.38 | 0.45 | -0.13 | 0.02 | 0.03 | 2.18 | 2.38 | 2.95 | 0.17 | 0.00 | -0.01 | 1.206 | 1.036 | 115.56 | 18.8 |
| 11.1 | 0.39 | 0.34 | 0.12 | -0.21 | 0.01 | 0.01 | 2.23 | 2.39 | 2.80 | 0.08 | 0.02 | 0.02 | 1.177 | 1.050 | 118.10 | 19.4 |
| 11.2 | 0.39 | 0.29 | 0.10 | -0.24 | 0.00 | -0.01 | 2.25 | 2.36 | 2.54 | -0.03 | 0.01 | 0.01 | 1.153 | 1.034 | 117.32 | 19.3 |
| 11.3 | 0.42 | 0.28 | 0.22 | -0.19 | 0.00 | 0.00 | 2.27 | 2.25 | 2.37 | -0.09 | 0.01 | 0.00 | 1.145 | 1.001 | 114.69 | 18.4 |
| 11.4 | 0.41 | 0.42 | 0.42 | -0.21 | -0.02 | 0.01 | 2.25 | 2.14 | 2.44 | -0.15 | 0.01 | -0.01 | 1.168 | 0.974 | 112.56 | 17.4 |
| 11.5 | 0.51 | 0.58 | 0.34 | -0.14 | -0.02 | 0.01 | 2.23 | 2.25 | 2.68 | -0.30 | -0.01 | 0.02 | 1.206 | 0.989 | 115.32 | 17.5 |
| 11.6 | 0.53 | 0.54 | -0.05 | 0.06 | 0.01 | -0.01 | 2.41 | 2.34 | 2.65 | -0.30 | -0.02 | 0.01 | 1.190 | 1.036 | 121.79 | 18.9 |
| 11.7 | 0.31 | 0.55 | -0.16 | 0.12 | 0.02 | -0.01 | 2.46 | 2.43 | 2.26 | -0.16 | 0.01 | 0.00 | 1.146 | 1.040 | 123.29 | 19.7 |
| 11.8 | 0.21 | 0.34 | -0.03 | 0.08 | 0.00 | 0.00 | 2.22 | 2.48 | 2.01 | -0.11 | 0.02 | -0.01 | 1.099 | 1.016 | 121.52 | 19.3 |
| 11.9 | 0.39 | 0.27 | 0.17 | 0.05 | -0.01 | 0.02 | 2.09 | 2.30 | 1.89 | -0.07 | 0.02 | 0.00 | 1.092 | 0.958 | 115.56 | 17.5 |
| 12.0 | 0.51 | 0.31 | 0.29 | -0.02 | -0.02 | 0.00 | 2.16 | 2.12 | 1.90 | -0.13 | 0.01 | 0.03 | 1.109 | 0.927 | 112.80 | 16.5 |
| 12.1 | 0.55 | 0.60 | 0.42 | 0.05 | -0.02 | -0.02 | 2.23 | 2.05 | 1.85 | -0.25 | -0.01 | 0.02 | 1.147 | 0.891 | 109.24 | 15.1 |
| 12.5 | 0.25 | 0.03 | 0.40 | 0.22 | 0.01 | 0.00 | 2.26 | 2.56 | 1.95 | 0.03 | 0.01 | 0.00 | 1.118 | 1.011 | 128.06 | 18.8 |
| 13.0 | -0.17 | 0.01 | 0.28 | 0.06 | 0.00 | 0.00 | 2.06 | 1.98 | 1.87 | -0.03 | -0.02 | -0.01 | 1.003 | 0.983 | 129.56 | 19.5 |
| 13.5 | 0.13 | -0.06 | 0.40 | 0.09 | 0.00 | 0.01 | 1.74 | 1.57 | 1.58 | 0.08 | 0.01 | 0.00 | 0.948 | 0.861 | 117.80 | 16.7 |
| 14.0 | 0.28 | 0.30 | 0.50 | 0.06 | -0.01 | 0.00 | 1.40 | 1.39 | 1.52 | 0.03 | -0.01 | 0.01 | 0.958 | 0.748 | 106.19 | 12.9 |
| 14.5 | 0.48 | 0.56 | 0.33 | 0.02 | 0.00 | 0.01 | 1.38 | 1.41 | 1.39 | 0.02 | 0.01 | -0.01 | 0.981 | 0.711 | 104.50 | 11.5 |
| 15.0 | 0.73 | 0.59 | 0.55 | 0.00 | -0.01 | -0.01 | 1.43 | 1.60 | 1.48 | -0.08 | -0.01 | 0.02 | 1.060 | 0.709 | 107.82 | 10.7 |
| 15.5 | 0.51 | 0.45 | 0.62 | 0.08 | 0.01 | 0.00 | 1.56 | 1.48 | 1.52 | 0.01 | 0.00 | 0.00 | 1.033 | 0.735 | 115.51 | 11.7 |
| 16.0 | 0.64 | 0.60 | 0.63 | 0.06 | 0.00 | 0.00 | 1.32 | 1.29 | 1.18 | 0.01 | -0.01 | 0.00 | 1.007 | 0.626 | 101.57 | 8.9 |
| 16.5 | 0.78 | 0.82 | 0.80 | 0.03 | 0.01 | 0.00 | 1.32 | 1.24 | 1.20 | -0.01 | 0.01 | -0.01 | 1.069 | 0.587 | 98.10 | 7.5 |
| 17.0 | 0.78 | 0.81 | 1.12 | 0.05 | 0.01 | 0.01 | 1.48 | 1.55 | 1.36 | -0.02 | 0.01 | -0.01 | 1.145 | 0.639 | 110.05 | 8.7 |
| 17.5 | 0.66 | 0.52 | 1.08 | 0.07 | -0.01 | 0.01 | 1.36 | 1.34 | 1.54 | 0.08 | -0.02 | 0.01 | 1.086 | 0.651 | 115.53 | 9.4 |
| 18.0 | 0.81 | 0.82 | 0.71 | 0.02 | -0.01 | 0.01 | 1.32 | 1.26 | 1.60 | 0.05 | 0.02 | 0.01 | 1.090 | 0.639 | 116.64 | 8.7 |
| 18.5 | 0.70 | 0.97 | 0.65 | 0.01 | -0.01 | 0.00 | 1.36 | 1.16 | 1.16 | 0.03 | 0.00 | 0.00 | 1.055 | 0.582 | 109.10 | 7.6 |
| 19.0 | 1.07 | 0.91 | 0.86 | 0.05 | 0.00 | -0.01 | 1.09 | 1.20 | 1.70 | 0.04 | 0.02 | 0.00 | 1.135 | 0.586 | 112.84 | 7.4 |
| 19.5 | 1.08 | 0.94 | 1.02 | 0.05 | 0.01 | 0.02 | 1.50 | 1.42 | 1.40 | 0.07 | 0.02 | 0.00 | 1.177 | 0.611 | 120.83 | 7.9 |
| 20.0 | 1.04 | 1.06 | 1.13 | 0.03 | -0.01 | 0.00 | 1.72 | 1.62 | 1.61 | 0.05 | 0.02 | 0.00 | 1.234 | 0.670 | 135.74 | 9.3 |
| 20.5 | 1.11 | 0.97 | 1.10 | -0.08 | 0.03 | -0.01 | 1.95 | 1.76 | 1.84 | 0.04 | -0.03 | -0.01 | 1.264 | 0.732 | 152.07 | 10.7 |
| 21.0 | 0.61 | 0.48 | 0.89 | -0.05 | 0.01 | 0.02 | 2.79 | 2.59 | 2.34 | 0.02 | 0.01 | 0.00 | 1.287 | 0.998 | 212.52 | 17.4 |
| 21.5 | 0.01 | 0.34 | 0.11 | 0.03 | -0.01 | -0.01 | 1.82 | 2.06 | 1.87 | 0.02 | -0.02 | 0.02 | 1.019 | 0.941 | 205.07 | 18.0 |

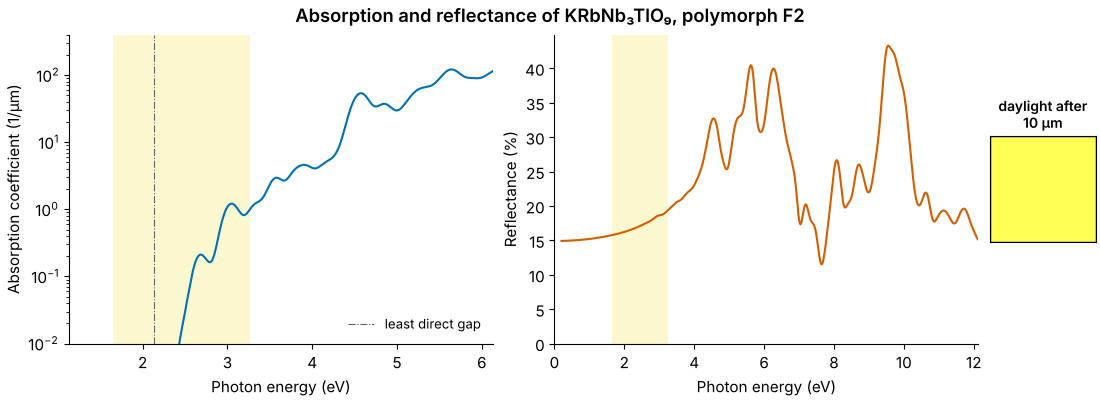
Ordering F2-230 (P1). The absorption coefficient of the mean permittivity (left), and the reflectance face on as a mean over polarisations, smoothed by 0.05 eV (middle), moved up by 0.56 eV to HSE06's gap. Yellow marks the visible range. The square is the colour of daylight after 10 µm of the crystal, with no loss to reflection.

Daylight that has passed 10 µm of the crystal has the CIELAB coordinates L* 98, a* -19, b* 78, which is yellow. With no shift it has L* 53, a* 39, b* 89, which is orange. Daylight and the eye are the CIE's standards, D65 and the observer of 1931.

These are the most prominent peaks of the mean ε₂ between bands below 12 eV, after smoothing by 0.1 eV. The shares are those of the transitions within 0.25 eV of each, by the shells on which they start and end.

| Energy (eV) | ε₂ | Largest shares |
| --- | --- | --- |
| 4.58 | 5.71 | O p → Nb d 66% and O p → O p 14% |
| 5.58 | 10.63 | O p → Nb d 67% and O p → O p 17% |
| 6.16 | 8.72 | O p → Nb d 66% and O p → O p 20% |
| 8.06 | 5.08 | O p → Nb d 35%, O p → Tl p 12% and O p → O p 12% |
| 9.36 | 7.13 | O p → Nb d 44%, O p → O p 13% and O p → Tl p 11% |

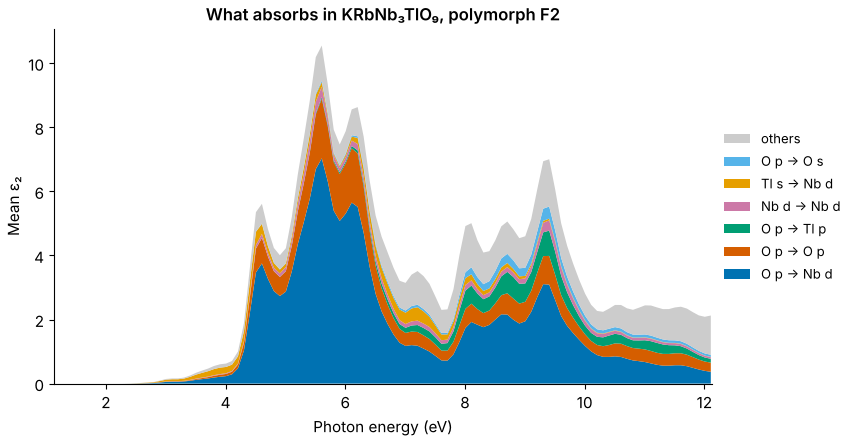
Ordering F2-230 (P1). The mean ε₂, moved up by 0.56 eV to HSE06's gap, smoothed by 0.1 eV and split by the shells on which its transitions start and end. The shares are those at the coarser mesh's points, by the states' weights in the atoms' spheres.

#### Energy loss and films

A fast electron loses energy in proportion to −Im(1/ε), which peaks at a plasmon, where ε₁ passes through zero. A peak at which ε₁ stays far from zero comes from transitions between bands, and the main plasmon can lie above the range shown. Local fields, which are left out, move such peaks, and transitions above 30 eV count here only by their static part.

A free-standing film of thickness d passes the share |(1 − r²) e^(iδ) / (1 − r² e^(2iδ))|² of the light, with r = (√ε − 1)/(√ε + 1) and δ = 2π √ε d/λ. The table gives it in %, for the mean permittivity.

| Wavelength (nm) | 50 nm | 200 nm | 1000 nm |
| --- | --- | --- | --- |
| 193 | 0.2 | 0.0 | 0.0 |
| 248 | 12.7 | 0.1 | 0.0 |
| 355 | 55.3 | 53.0 | 6.8 |
| 405 | 48.8 | 39.5 | 17.8 |
| 486 | 49.5 | 98.1 | 90.9 |
| 589 | 54.0 | 54.3 | 99.6 |
| 656 | 57.5 | 53.6 | 87.3 |
| 1064 | 75.0 | 86.5 | 64.3 |
| 1550 | 85.8 | 56.2 | 96.2 |
| 2500 | 93.9 | 59.4 | 79.3 |

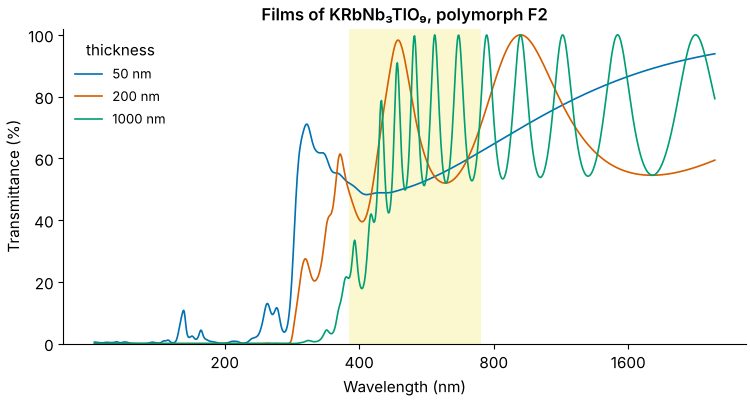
Ordering F2-230 (P1). The transmittance of free-standing films of fine grains, with their interference fringes, moved up by 0.56 eV to HSE06's gap. Yellow marks the visible range.

#### Refractive index

Under the gap the principal indices are the roots of the tensor's eigenvalues, and the birefringence is the greatest less the least. The lattice's part, which lowers the index in the infrared, is left out.

| Wavelength (nm) | Least | Middle | Greatest | Mean | Birefringence |
| --- | --- | --- | --- | --- | --- |
| 656 | 2.251 | 2.365 | 2.398 | 2.338 | 0.146 |
| 1064 | 2.208 | 2.313 | 2.336 | 2.286 | 0.128 |
| 1550 | 2.195 | 2.298 | 2.319 | 2.271 | 0.123 |
| 2500 | 2.189 | 2.290 | 2.309 | 2.263 | 0.121 |
| 5000 | 2.185 | 2.286 | 2.305 | 2.259 | 0.119 |

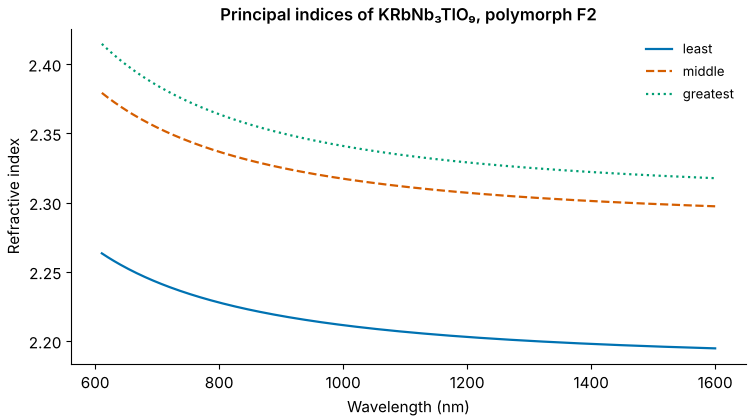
Ordering F2-230 (P1). The three principal refractive indices where the crystal doesn't absorb by direct transitions, moved up by 0.56 eV to HSE06's gap. The lattice's part is left out.

Up to 1.60 eV the mean permittivity fits Sellmeier's form n² = 2.5859 + 2.5137 λ²/(λ² − 0.05517), with λ in µm, and misses by 1.8e-05 as a root mean square. From it come the group index, n − λ dn/dλ, and the dispersion of the group velocity, λ³/(2πc²) d²n/dλ². The lattice's part, which turns the dispersion negative in the infrared, is left out.

| Wavelength (nm) | Index | Group index | Dispersion (fs²/mm) |
| --- | --- | --- | --- |
| 1064 | 2.287 | 2.346 | 355 |
| 1550 | 2.271 | 2.298 | 225 |
| 2500 | 2.263 | 2.273 | 134 |

#### Excitons

The band structure's run gave the edges' curvatures along x, y and z, as inverse masses in units of the free electron's: 0.336, 1.071, 0.220 for holes and 1.323, 1.102, 2.646 for electrons. Their means are 0.542 and 1.690, so the reduced mass is μ = 1/(0.542 + 1.690) = 0.448. With the electronic permittivity ε = 5.10, the hydrogen model binds an exciton by 13.606 eV × μ/ε² = 234 meV, at a radius of 0.529 Å × ε/μ = 6.0 Å. That radius is under 8 Å, the least at which the model is trusted here, so the number only says that the exciton is tightly bound.

#### As a solar absorber

A film of thickness d with a mirror behind it absorbs the share 1 − exp(−2αd) of each energy in the standard spectrum AM1.5G (ASTM G173, 1000 W/m²), which gives its short-circuit current J. Its dark current is taken as the emission of a perfect absorber with its gap of 2.1298 eV, without spin–orbit coupling, at 300 K: J₀ = 2πq (kT)³ (x² + 2x + 2) exp(−x)/(h³c²) = 3.16e-30 mA/cm², with q the electron's charge and x the gap over kT. So a weak edge lowers the current, and isn't allowed to raise the open-circuit voltage, V = kT ln(J/J₀ + 1)/q. The efficiency is the greatest power on the diode's curve, J × V × the fill factor, over the sunlight's. All the sunlight above the gap would give 11.9 mA/cm² and 20.1%, which is Shockley and Queisser's limit. Defects, reflection and transport are left out.

| Thickness (nm) | J (mA/cm²) | Share of the light above the gap (%) | V (V) | Fill factor | Efficiency (%) |
| --- | --- | --- | --- | --- | --- |
| 50 | 0.38 | 3 | 1.731 | 0.923 | 0.6 |
| 100 | 0.71 | 6 | 1.747 | 0.924 | 1.1 |
| 200 | 1.23 | 10 | 1.761 | 0.924 | 2.0 |
| 500 | 2.26 | 19 | 1.777 | 0.925 | 3.7 |
| 1000 | 3.19 | 27 | 1.786 | 0.925 | 5.3 |
| 2000 | 4.16 | 35 | 1.793 | 0.925 | 6.9 |
| 5000 | 5.42 | 46 | 1.800 | 0.926 | 9.0 |

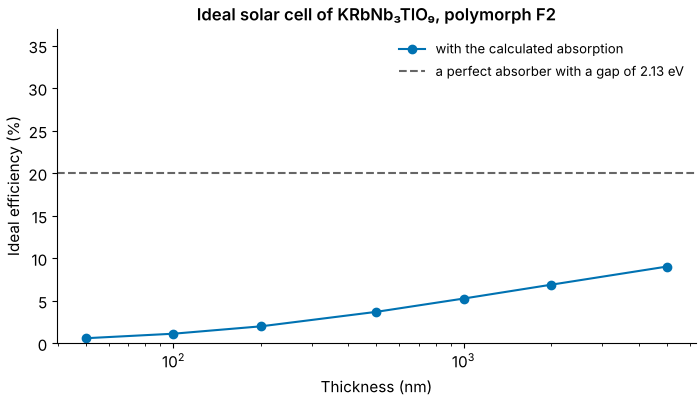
Ordering F2-230 (P1). An ideal solar cell's efficiency against the film's thickness, with two passes of the light and a perfect absorber's dark current.

#### Error bars

Each value was found again from the coarser mesh's spectrum, and with the gap raised by its own error bar. Its error bar is the root of the sum of the two changes' squares. That covers the sampling of the Brillouin zone alone. The last column has each value with r²SCAN+rVV10's own gap, and so shows how much it hangs on the functional. Neither covers excitons, local fields or the lattice's motion.

|  | Finer mesh | Coarser mesh | Gap raised by its error bar | ± | With no shift |
| --- | --- | --- | --- | --- | --- |
| Mean electronic permittivity after the shift | 5.100 | 4.974 | 5.096 | 0.125 | 5.442 |
| Least principal permittivity | 4.771 | 4.719 | 4.768 | 0.052 | 5.068 |
| Greatest principal permittivity | 5.306 | 5.170 | 5.302 | 0.136 | 5.689 |
| Mean index at 1064 nm | 2.2859 | 2.2568 | 2.2851 | 0.0291 | 2.3706 |
| Birefringence at 1064 nm without local fields | 0.1281 | 0.1058 | 0.1280 | 0.0223 | 0.1478 |
| Energy at which absorption first reaches 1 per µm (eV) | 2.983 | 2.795 | 2.989 | 0.189 | 2.768 |
| Absorption 0.5 eV above the least direct gap (1/µm) | 0.17 | 0.04 | 0.18 | 0.13 | 0.14 |
| Absorption 1 eV above the least direct gap (1/µm) | 0.98 | 2.53 | 0.98 | 1.55 | 0.79 |
| Ideal solar efficiency of a 500 nm film (%) | 3.71 | 4.39 | 3.67 | 0.68 | 7.36 |
| Ideal solar efficiency of a 2 µm film (%) | 6.90 | 6.82 | 6.84 | 0.10 | 12.73 |
| Solar limit of a perfect absorber with the same gap (%) | 20.06 | 20.06 | 19.93 | 0.14 | 31.04 |
| Reflectance at 589 nm (%) | 16.39 | 15.93 | 16.37 | 0.46 | 18.11 |

The error bar of HSE06's gaps is the 0.0061 eV between its two meshes, and covers the mesh alone.

### Ordering F2-133 (P1)

#### Set-up

The cell has 60 atoms, and these vectors in Å, which fix the axes x, y and z and all fractional coordinates: a₁ = (8.1933, -0.0058, -0.0003); a₂ = (0.0544, 8.1996, -0.0003); a₃ = (0.0009, 0.0000, 11.9336). The ground state is that of r²SCAN+rVV10 in VASP, at 600 eV on a 3×3×2 mesh, with 504 valence electrons.

```
       N       E                     dE             d eps       ncg     rms          rms(c)
DAV:   1    -0.995748751269E+03   -0.99575E+03   -0.61318E+01 10335   0.270E+01    0.483E+01
DAV:   2    -0.983626685187E+03    0.12122E+02   -0.43439E+01 10650   0.300E+01    0.147E+01
DAV:   3    -0.983662916117E+03   -0.36231E-01   -0.50359E+00 11055   0.884E+00    0.165E+01
DAV:   4    -0.983635702433E+03    0.27214E-01   -0.68007E-01 12105   0.315E+00    0.800E+00
DAV:   5    -0.983616448845E+03    0.19254E-01   -0.13996E-01 11925   0.152E+00    0.192E+00
DAV:   6    -0.983615769189E+03    0.67966E-03   -0.18602E-02 11925   0.582E-01    0.148E+00
DAV:   7    -0.983615283185E+03    0.48600E-03   -0.59829E-03 11790   0.365E-01    0.112E+00
DAV:   8    -0.983615108179E+03    0.17501E-03   -0.24838E-03 12255   0.256E-01    0.135E+00
DAV:   9    -0.983615231688E+03   -0.12351E-03   -0.10519E-03 12090   0.118E-01    0.726E-01
DAV:  10    -0.983615151408E+03    0.80280E-04   -0.29256E-04 11025   0.895E-02    0.432E-01
DAV:  11    -0.983615131750E+03    0.19658E-04   -0.71893E-05  7245   0.415E-02    0.270E-01
DAV:  12    -0.983615128877E+03    0.28731E-05   -0.17985E-05  4950   0.240E-02
   1 F= -.98361513E+03 E0= -.98361513E+03  d E =-.291478-109
```

Its density was then held while many empty bands were found on other meshes. ε₂ is the sum of the squared dipoles of all the vertical transitions at each energy, broadened by Gaussians of 0.1 eV, since tetrahedra need too much memory in so large a cell. This treats electrons and holes as independent, so it has no excitons, no local fields and no transitions that need a phonon. These are the optical run's main settings.

```
ENCUT = 600
NBANDS = 480
ISMEAR = 0
SIGMA = 0.1
METAGGA = R2SCAN
LUSE_VDW = True
BPARAM = 11.95
CPARAM = 0.0093
ICHARG = 11
LOPTICS = True
OMEGAMAX = 120
NEDOS = 12001
CSHIFT = 1e-06
```

#### Convergence

Both meshes are moved off Γ by half a step, along each axis that has more than one point. A point that lies right on a light band's edge gives that edge too much weight, and here the edge is at Γ.

On the 2×2×1 mesh VASP's real part begins with the static tensor:

```
  frequency dependent      REAL DIELECTRIC FUNCTION (independent particle, no local field effects) density-density
     E(ev)        X           Y           Z
    0.000000    5.258068    5.253375    5.390958
```

On the 3×3×2 mesh VASP's real part begins with the static tensor:

```
  frequency dependent      REAL DIELECTRIC FUNCTION (independent particle, no local field effects) density-density
     E(ev)        X           Y           Z
    0.000000    5.315768    5.312904    5.676148
```

| Mesh | Distinct points | Bands | Complete to (eV) | Least direct gap (eV) | ε₁(0) along x | Along y | Along z | Mean |
| --- | --- | --- | --- | --- | --- | --- | --- | --- |
| 2×2×1 | 2 | 480 | 21.51 | 2.129 | 5.257 | 5.253 | 5.390 | 5.300 |
| 3×3×2 | 9 | 480 | 21.13 | 2.007 | 5.315 | 5.312 | 5.675 | 5.434 |

A run is complete up to its top band's lowest level, measured from the valence top. VASP rounds the number of bands up to suit its processors, so two meshes can have unlike numbers. The finer mesh is the one used from here on. As a check, the static limit was also summed directly from the dipoles at the mesh's points, as ε = 1 + (8π e²/V) Σ w r²/ΔE, where r² is the squared dipole as a mean over x, y and z, with e² = 14.400 eV Å, V = 801.72 Å³ and w each point's weight with its spins. That gives 5.434, against 5.435 from VASP. Up to 19 eV, where both runs are complete, this sum is 4.933 on the coarser mesh and 5.067 on the finer. The table shows how this sum and the oscillator strengths build up with the transitions' energy.

| Up to (eV) | ε₁(0) so far | Electrons' worth of strength |
| --- | --- | --- |
| 3 | 1.033 | 0.13 |
| 4 | 1.288 | 2.25 |
| 5 | 2.120 | 12.33 |
| 6 | 3.064 | 28.53 |
| 7 | 3.382 | 36.08 |
| 8 | 3.743 | 47.93 |
| 9 | 4.166 | 65.88 |
| 10 | 4.367 | 76.29 |
| 12 | 4.636 | 95.12 |
| 14 | 4.801 | 111.14 |
| 16 | 4.920 | 126.62 |
| 18 | 5.020 | 143.40 |
| 20 | 5.120 | 164.46 |
| 22 | 5.246 | 196.73 |
| 24 | 5.327 | 221.13 |
| 26 | 5.351 | 229.95 |
| 28 | 5.361 | 234.33 |
| 30 | 5.370 | 238.40 |
| all | 5.434 | 291.45 |

A complete set of bands would give about the cell's 504 electrons, so 213 are missing, all in transitions above 21.13 eV. One electron's strength at the energy ΔE adds (4π e² ħ²/mV)/ΔE² = 1.72 eV²/ΔE² to the static permittivity. So the permittivity here is too low, by at most 213 × 1.72/21.13² = 0.82, and by less as far as those transitions lie higher.

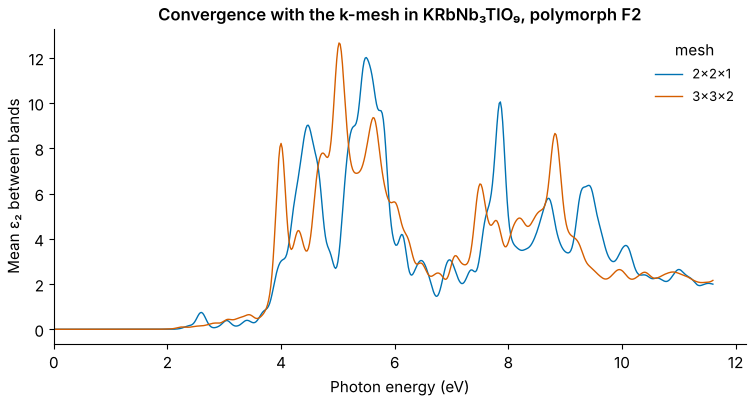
Ordering F2-133 (P1). The mean ε₂ of transitions between bands on each k-mesh, as calculated, with no shift and no further smoothing.

#### The gap

The band edges were sought on the finer mesh and in a further run at the held density, at Γ and at the band edges' own points. These are VASP's levels in eV round the gap, where the edges and the least direct gap lie.

```
 k-point     2 :       0.0000    0.0000    0.0000
  band No.  band energies     occupation
    251       4.6658      2.00000
    252       4.9959      2.00000
    253       6.6072      0.00000
    254       6.8910      0.00000
```

So r²SCAN+rVV10 has the valence top at Γ and the conduction bottom at Γ, and its gap is 6.6072 − 4.9959 = 1.611 eV. The least direct gap is 1.611 eV, at Γ.

A semilocal functional tends to make gaps too narrow, so the levels were calculated again in the hybrid HSE06. A gap needs fewer k-points than a spectrum does. It was run at 500 eV on a 2×2×2 mesh, with the band edges' own points added at no weight where the mesh lacks them. r²SCAN was run first with the same settings and no rVV10, to give the starting orbitals and a gap to compare with.

```
 k-point     1 :       0.0000    0.0000    0.0000
  band No.  band energies     occupation
    251       4.6800      2.00000
    252       5.0100      2.00000
    253       6.6283      0.00000
    254       6.9107      0.00000
```

Its gap is 6.6283 − 5.0100 = 1.618 eV, and its least direct gap among these few points 1.618 eV. The hybrid then took these settings and cycles.

```
ENCUT = 500
NBANDS = 300
GGA = PE
LHFCALC = True
HFSCREEN = 0.20787
PRECFOCK = Fast
```

```
       N       E                     dE             d eps       ncg     rms          rms(c)
DAV:   1    -0.590134756610E+03   -0.59013E+03   -0.14429E+01  6540   0.119E+01    0.450E+01
DAV:   2    -0.590235215591E+03   -0.10046E+00   -0.71852E-01  8535   0.337E+00    0.336E+01
DAV:   3    -0.590198297424E+03    0.36918E-01   -0.99630E-02  8805   0.117E+00    0.238E+01
DAV:   4    -0.590193504140E+03    0.47933E-02   -0.36218E-02  8610   0.640E-01    0.163E+01
DAV:   5    -0.590194112372E+03   -0.60823E-03   -0.11393E-02  6450   0.414E-01    0.115E+01
DAV:   6    -0.590195560776E+03   -0.14484E-02   -0.73556E-03  5490   0.294E-01    0.813E+00
DAV:   7    -0.590197157251E+03   -0.15965E-02   -0.39265E-03  4575   0.225E-01    0.578E+00
DAV:   8    -0.590198314570E+03   -0.11573E-02   -0.17897E-03  3450   0.194E-01    0.421E+00
DAV:   9    -0.590199080343E+03   -0.76577E-03   -0.14284E-03  3180   0.193E-01    0.308E+00
DAV:  10    -0.590199654861E+03   -0.57452E-03   -0.18021E-03  3060   0.178E-01
   1 F= -.59019965E+03 E0= -.59019965E+03  d E =-.664632E-34
```

These are its levels at every point that was run.

```
 k-point     1 :       0.0000    0.0000    0.0000
  band No.  band energies     occupation
    251       4.3459      2.00000
    252       4.6633      2.00000
    253       6.8505      0.00000
    254       7.1466      0.00000
 k-point     2 :       0.5000    0.0000    0.0000
  band No.  band energies     occupation
    251       4.1555      2.00000
    252       4.4325      2.00000
    253       7.0771      0.00000
    254       7.1224      0.00000
 k-point     3 :       0.0000    0.5000    0.0000
  band No.  band energies     occupation
    251       4.1877      2.00000
    252       4.4162      2.00000
    253       7.0570      0.00000
    254       7.1223      0.00000
 k-point     4 :       0.5000    0.5000    0.0000
  band No.  band energies     occupation
    251       4.0818      2.00000
    252       4.0898      2.00000
    253       7.8955      0.00000
    254       7.9038      0.00000
 k-point     5 :       0.0000    0.0000    0.5000
  band No.  band energies     occupation
    251       4.3740      2.00000
    252       4.5834      2.00000
    253       7.2038      0.00000
    254       7.2396      0.00000
 k-point     6 :       0.5000    0.0000    0.5000
  band No.  band energies     occupation
    251       4.1550      2.00000
    252       4.4625      2.00000
    253       7.3919      0.00000
    254       7.4252      0.00000
 k-point     7 :       0.0000    0.5000    0.5000
  band No.  band energies     occupation
    251       4.1872      2.00000
    252       4.4415      2.00000
    253       7.3810      0.00000
    254       7.4017      0.00000
 k-point     8 :       0.5000    0.5000    0.5000
  band No.  band energies     occupation
    251       4.0639      2.00000
    252       4.0801      2.00000
    253       8.0849      0.00000
    254       8.0961      0.00000
```

The valence top lies at Γ and the conduction bottom at Γ, so the gap is 6.8505 − 4.6633 = 2.187 eV. Among these points the least direct gap is 2.187 eV, at Γ. At the same settings the hybrid thus changes the gap by +0.569 eV. Those settings, with no rVV10, a lower cutoff and fewer points, take the gap from r²SCAN+rVV10's 1.611 to 1.618 eV, which no error bar here covers. Against the gap of the spectrum's own bands, HSE06's lies 2.1872 − 1.6113 = 0.5759 eV higher. Moving all their empty levels up by that puts their least direct gap at 1.611 + 0.576 = 2.19 eV.

For an error bar both were run again on a 2×2×1 mesh. First r²SCAN, then HSE06:

```
 k-point     1 :       0.0000    0.0000    0.0000
  band No.  band energies     occupation
    251       4.6803      2.00000
    252       5.0109      2.00000
    253       6.6293      0.00000
    254       6.9100      0.00000
```

```
 k-point     1 :       0.0000    0.0000    0.0000
  band No.  band energies     occupation
    251       4.3454      2.00000
    252       4.6622      2.00000
    253       6.8553      0.00000
    254       7.1498      0.00000
```

Here the gaps are 6.6293 − 5.0109 = 1.618 eV and 6.8553 − 4.6622 = 2.193 eV, so the hybrid's change is +0.575 eV. HSE06's gaps on the two meshes differ by |2.1872 − 2.1931| = 0.0059 eV.

Heavy atoms' orbitals make up part of the band edges, so r²SCAN was also run with spinors and spin–orbit coupling, self-consistently on a 2×2×1 mesh with the band edges' own points added. These are the edges without the coupling, and then with it, where each level holds one electron.

```
 k-point     1 :       0.0000    0.0000    0.0000
  band No.  band energies     occupation
    251       4.4312      2.00000
    252       4.7616      2.00000
    253       6.3799      0.00000
    254       6.6612      0.00000
```

```
 k-point     1 :       0.0000    0.0000    0.0000
  band No.  band energies     occupation
    501       4.4358      1.00000
    502       4.4358      1.00000
    503       4.7644      1.00000
    504       4.7644      1.00000
    505       6.3713      0.00000
    506       6.3713      0.00000
    507       6.6552      0.00000
    508       6.6552      0.00000
```

The gap goes from 6.3799 − 4.7616 = 1.618 eV to 6.3713 − 4.7644 = 1.607 eV, a change of -0.011 eV. Added to HSE06's gap, that gives 2.18 eV. The spectrum below leaves the coupling out.

#### Which transitions are allowed

A transition's oscillator strength along an axis is f = ΔE |r|² / (ħ²/2m), with r the dipole between its two states, read from VASP's file WAVEDER. It is added up over degenerate levels, for one spin. ħ²/2m is 3.810 eV Å². Here and below, physical constants are CODATA's. V1 is the highest filled band and C1 the lowest empty one. Here a transition counts as allowed if f reaches 0.05 along some axis, as forbidden if it stays under 0.001, and as weak in between. These are the lowest at the points of the further run, among those from at most the 11 highest filled bands to at most the 7 lowest empty ones, with r²SCAN+rVV10's own energies.

At (-0.167, 0.167, 0.25):

| ΔE (eV) | From | To | r² along x, y, z (Å²) | f along x | f along y | f along z | Kind |
| --- | --- | --- | --- | --- | --- | --- | --- |
| 2.007 | V1 (O p 49% and Tl s 45%) | C1 (Nb d 81% and O p 14%) | 0.0015, 0.0015, 0.0121 | 0.0008 | 0.0008 | 0.0064 | weak |
| 2.183 | V1 (O p 49% and Tl s 45%) | C2 (Nb d 81% and O p 15%) | 0.0001, 0.0053, 0.0025 | 0.0001 | 0.0031 | 0.0014 | weak |
| 2.203 | V1 (O p 49% and Tl s 45%) | C3 (Nb d 81% and O p 15%) | 0.0080, 0.0049, 0.0015 | 0.0046 | 0.0028 | 0.0008 | weak |
| 2.216 | V2 (Tl s 51% and O p 42%) | C1 (Nb d 81% and O p 14%) | 0.0004, 0.0008, 0.0029 | 0.0002 | 0.0005 | 0.0017 | weak |
| 2.237 | V1 (O p 49% and Tl s 45%) | C4 (Nb d 80% and O p 14%) | 0.0275, 0.0288, 0.0068 | 0.0161 | 0.0169 | 0.0040 | weak |
| 2.254 | V1 (O p 49% and Tl s 45%) | C5 (Nb d 79% and O p 16%) | 0.0022, 0.0004, 0.0027 | 0.0013 | 0.0002 | 0.0016 | weak |
| 2.331 | V1 (O p 49% and Tl s 45%) | C6 (Nb d 80% and O p 15%) | 0.0073, 0.0068, 0.0033 | 0.0045 | 0.0042 | 0.0020 | weak |
| 2.393 | V2 (Tl s 51% and O p 42%) | C2 (Nb d 81% and O p 15%) | 0.0029, 0.0032, 0.0031 | 0.0018 | 0.0020 | 0.0019 | weak |
| 2.400 | V1 (O p 49% and Tl s 45%) | C7 (Nb d 77% and O p 17%) | 0.0004, 0.0027, 0.0023 | 0.0002 | 0.0017 | 0.0014 | weak |
| 2.412 | V2 (Tl s 51% and O p 42%) | C3 (Nb d 81% and O p 15%) | 0.0017, 0.0001, 0.0034 | 0.0011 | 0.0001 | 0.0021 | weak |
| 2.447 | V2 (Tl s 51% and O p 42%) | C4 (Nb d 80% and O p 14%) | 0.0013, 0.0019, 0.0005 | 0.0008 | 0.0013 | 0.0003 | weak |
| 2.463 | V2 (Tl s 51% and O p 42%) | C5 (Nb d 79% and O p 16%) | 0.0014, 0.0019, 0.0005 | 0.0009 | 0.0012 | 0.0003 | weak |

At Γ:

| ΔE (eV) | From | To | r² along x, y, z (Å²) | f along x | f along y | f along z | Kind |
| --- | --- | --- | --- | --- | --- | --- | --- |
| 1.611 | V1 (O p 51% and Tl s 44%) | C1 (Nb d 85% and O p 10%) | 0.0000, 0.0001, 0.0000 | 0.0000 | 0.0001 | 0.0000 | forbidden |
| 1.895 | V1 (O p 51% and Tl s 44%) | C2 (Nb d 81% and O p 15%) | 0.0002, 0.0000, 0.0035 | 0.0001 | 0.0000 | 0.0017 | weak |
| 1.911 | V1 (O p 51% and Tl s 44%) | C3 (Nb d 81% and O p 15%) | 0.0001, 0.0001, 0.0153 | 0.0001 | 0.0001 | 0.0077 | weak |
| 1.941 | V2 (Tl s 53% and O p 40%) | C1 (Nb d 85% and O p 10%) | 0.0002, 0.0002, 0.0000 | 0.0001 | 0.0001 | 0.0000 | forbidden |
| 2.087 | V1 (O p 51% and Tl s 44%) | C4 (Nb d 75% and O p 19%) | 0.0028, 0.0017, 0.0000 | 0.0015 | 0.0009 | 0.0000 | weak |
| 2.112 | V1 (O p 51% and Tl s 44%) | C5 (Nb d 75% and O p 19%) | 0.0056, 0.0022, 0.0001 | 0.0031 | 0.0012 | 0.0001 | weak |
| 2.141 | V1 (O p 51% and Tl s 44%) | C6 (Nb d 76% and O p 19%) | 0.0004, 0.0011, 0.0004 | 0.0002 | 0.0006 | 0.0002 | forbidden |
| 2.146 | V1 (O p 51% and Tl s 44%) | C7 (Nb d 76% and O p 19%) | 0.0342, 0.0424, 0.0000 | 0.0192 | 0.0239 | 0.0000 | weak |
| 2.225 | V2 (Tl s 53% and O p 40%) | C2 (Nb d 81% and O p 15%) | 0.0001, 0.0000, 0.0145 | 0.0000 | 0.0000 | 0.0085 | weak |
| 2.241 | V2 (Tl s 53% and O p 40%) | C3 (Nb d 81% and O p 15%) | 0.0000, 0.0000, 0.0021 | 0.0000 | 0.0000 | 0.0013 | weak |
| 2.392 | V3 (Tl s 52% and O p 41%) | C1 (Nb d 85% and O p 10%) | 0.0001, 0.0001, 0.0000 | 0.0000 | 0.0000 | 0.0000 | forbidden |
| 2.417 | V2 (Tl s 53% and O p 40%) | C4 (Nb d 75% and O p 19%) | 0.0003, 0.0001, 0.0008 | 0.0002 | 0.0000 | 0.0005 | forbidden |

The lowest transition, at Γ, goes from O p 51% and Tl s 44% to Nb d 85% and O p 10%. It is forbidden. The lowest allowed one at the points listed lies 1.061 eV higher, at (-0.167, 0.167, 0.25).

#### The spectrum

These are rows of VASP's imaginary part, every 0.1 eV and then every 0.5, on the 3×3×2 mesh, from just under the gap, before any shift.

```
  frequency dependent IMAGINARY DIELECTRIC FUNCTION (independent particle, no local field effects) density-density
     E(ev)      X         Y         Z
    1.400000    0.000000    0.000000    0.000000
    1.500000    0.000000    0.000000    0.000000
    1.600000    0.000000    0.000000    0.000000
    1.700000    0.000000    0.000000    0.000002
    1.800000    0.000060    0.000040    0.000322
    1.900000    0.001676    0.001147    0.007513
    2.000000    0.007986    0.006032    0.025328
    2.100000    0.022684    0.023876    0.036248
    2.200000    0.083379    0.087973    0.089669
    2.300000    0.092422    0.091510    0.100435
    2.400000    0.073003    0.065072    0.135546
    2.500000    0.080764    0.081465    0.237984
    2.600000    0.095639    0.111928    0.267274
    2.700000    0.163638    0.175738    0.244548
    2.800000    0.239548    0.256455    0.284151
    2.900000    0.268732    0.258622    0.288636
    3.000000    0.416271    0.404529    0.291199
    3.100000    0.416924    0.455296    0.421117
    3.200000    0.322826    0.320290    0.699617
    3.300000    0.347105    0.376224    0.885802
    3.400000    0.500840    0.538786    0.853665
    3.500000    0.500825    0.536677    0.679060
    3.600000    0.448346    0.446134    0.572282
    3.700000    0.634517    0.626357    0.925562
    3.800000    0.882909    0.845080    3.014733
    3.900000    1.754921    1.643922   11.203438
    4.000000    2.776825    2.746650   19.034935
    4.100000    2.441027    2.537437   10.091166
    4.200000    3.008795    3.015280    4.710242
    4.300000    4.437210    4.443431    4.286459
    4.400000    4.169884    4.079286    2.685083
    4.500000    4.741360    4.384764    2.212717
    4.600000    7.126773    6.865944    4.323344
    4.700000    8.033610    8.081461    6.926855
    4.800000    7.362601    7.292500    8.171077
    4.900000    7.733866    7.687780   11.249906
    5.000000   10.245348   10.328473   16.822318
    5.100000   10.376537   10.350910   12.361663
    5.200000    8.513520    8.497329    6.605035
    5.300000    7.165067    7.173554    6.476747
    5.400000    6.615517    6.572490    7.892382
    5.500000    7.585647    7.561522    8.846404
    5.600000    9.784347    9.882448    7.948881
    5.700000    9.374681    9.510900    6.687531
    5.800000    7.161160    7.260474    5.559436
    5.900000    5.846585    5.941389    5.167650
    6.000000    6.342805    6.515396    3.974146
    6.100000    5.628041    5.182851    3.858370
    6.200000    4.254710    4.101752    4.357800
    6.300000    3.851333    3.575822    2.803793
    6.400000    3.231738    3.381177    1.989932
    6.500000    3.169675    3.419537    1.927660
    6.600000    2.631280    2.665731    1.881473
    6.700000    2.435331    2.505285    2.319158
    6.800000    2.732251    2.676905    1.983827
    6.900000    2.193760    2.453783    1.991925
    7.000000    2.682335    2.853628    3.117122
    7.100000    3.161181    3.298433    3.074356
    7.200000    3.033950    2.956859    2.704464
    7.300000    3.292028    3.439367    2.396455
    7.400000    5.250569    5.560740    3.241005
    7.500000    6.957548    6.741938    5.500205
    7.600000    5.063942    5.025763    5.984388
    7.700000    4.801367    4.765793    4.229346
    7.800000    5.830151    5.121287    3.405787
    7.900000    4.463959    4.251622    2.955544
    8.000000    3.995631    4.374228    3.186003
    8.100000    5.032318    5.173242    3.632544
    8.200000    5.449543    5.347889    3.933807
    8.300000    5.087155    5.102690    3.661383
    8.400000    5.129867    5.387085    3.461654
    8.500000    5.513311    5.737410    4.059662
    8.600000    5.817285    5.733834    4.301451
    8.700000    7.348872    7.146638    4.174367
    8.800000   10.456402   10.735675    4.322128
    8.900000    8.943312    8.768119    4.652502
    9.000000    4.854827    4.742449    5.164114
    9.100000    3.457639    3.386420    5.663548
    9.200000    2.932169    3.012732    5.883546
    9.300000    2.580962    2.638633    5.000405
    9.400000    2.649326    2.548522    3.440348
    9.500000    2.673948    2.470364    2.744164
    9.600000    2.282734    2.409887    2.415759
    9.700000    2.079594    2.203140    2.375649
    9.800000    2.351623    2.311202    2.327616
    9.900000    2.668405    2.610330    2.464459
   10.000000    2.541707    2.492972    2.797550
   10.100000    2.197072    2.185701    2.573019
   10.200000    2.124409    2.072865    2.458752
   10.300000    2.238221    2.176236    2.718189
   10.400000    2.352112    2.327695    2.872430
   10.500000    2.245263    2.260775    2.556999
   10.600000    2.274099    2.216200    2.293191
   10.700000    2.428420    2.367252    2.298291
   10.800000    2.356231    2.496671    2.541157
   10.900000    2.435692    2.509739    2.659808
   11.000000    2.375352    2.405082    2.651948
   11.100000    2.276689    2.353943    2.490711
   11.200000    2.195534    2.375107    2.200796
   11.300000    2.142704    2.271591    1.938145
   11.400000    2.135889    2.184325    1.858751
   11.500000    2.164441    2.143163    1.940689
   11.600000    2.253251    2.225236    2.024053
   12.000000    2.235025    2.219793    2.098607
   12.500000    1.816118    1.842071    1.652626
   13.000000    1.619988    1.629547    1.717985
   13.500000    1.435867    1.462994    1.730919
   14.000000    1.358104    1.390207    1.326948
   14.500000    1.395816    1.375977    1.440394
   15.000000    1.559222    1.387396    1.484486
   15.500000    1.283061    1.170996    1.242047
   16.000000    1.408104    1.313046    1.289389
   16.500000    1.447406    1.531003    1.395202
   17.000000    1.191307    1.202963    1.396951
   17.500000    1.383902    1.435162    1.494754
   18.000000    1.218838    1.644055    1.174679
   18.500000    1.306613    1.231240    1.476658
   19.000000    1.526538    1.521521    1.392053
   19.500000    1.621112    1.472073    1.612715
   20.000000    1.924482    1.748778    1.898596
   20.500000    2.705042    2.398191    3.062400
   21.000000    2.143845    2.093933    2.146159
```

Every transition under 30 eV was moved up by the 0.576 eV that brings the gap to HSE06's, with its dipole kept, and ε₁ was found again. That takes the mean static permittivity from 5.43 to 5.08, with principal values from 4.76 to 5.28.

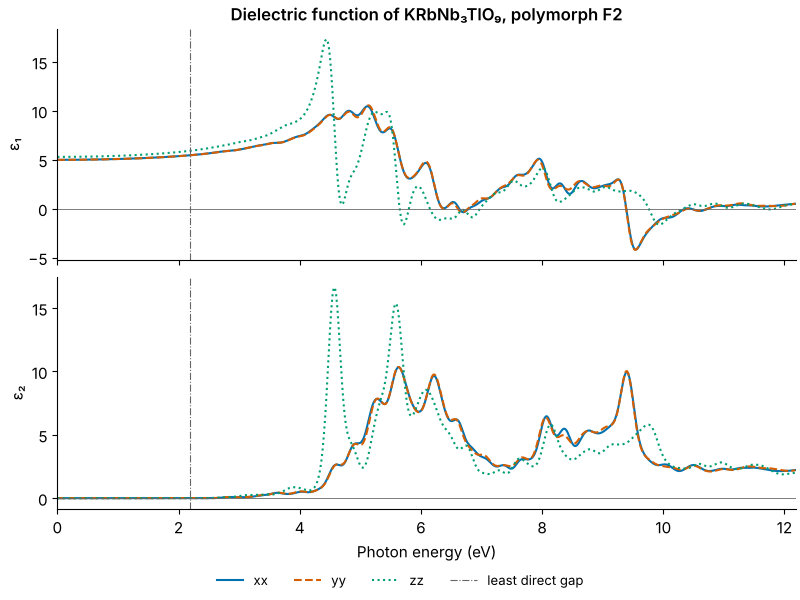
Ordering F2-133 (P1). The real (top) and imaginary (bottom) diagonal parts of the dielectric tensor from independent transitions in r²SCAN+rVV10, moved up by 0.58 eV to HSE06's gap, smoothed by 0.05 eV.

The table gives the tensor that results, in the axes above, each value as a mean over 0.02 eV. The complex index is n + ik = √ε, the absorption coefficient is α = 4πk/λ, and the reflectance face on is |(√ε − 1)/(√ε + 1)|². In the table n, k and α are those of the mean of the tensor's diagonal, and R is the mean over its three principal polarisations.

| Energy (eV) | ε₁ xx | ε₁ yy | ε₁ zz | ε₁ xy | ε₁ xz | ε₁ yz | ε₂ xx | ε₂ yy | ε₂ zz | ε₂ xy | ε₂ xz | ε₂ yz | n | k | α (1/µm) | R (%) |
| --- | --- | --- | --- | --- | --- | --- | --- | --- | --- | --- | --- | --- | --- | --- | --- | --- |
| 0.0 | 4.98 | 4.98 | 5.28 | -0.23 | 0.00 | 0.00 | 0.00 | 0.00 | 0.00 | 0.00 | 0.00 | 0.00 | 2.254 | 0.000 | 0.00 | 14.8 |
| 0.5 | 5.00 | 5.00 | 5.31 | -0.23 | 0.00 | 0.00 | 0.00 | 0.00 | 0.00 | 0.00 | 0.00 | 0.00 | 2.259 | 0.000 | 0.00 | 14.9 |
| 1.0 | 5.07 | 5.06 | 5.39 | -0.23 | 0.00 | 0.00 | 0.00 | 0.00 | 0.00 | 0.00 | 0.00 | 0.00 | 2.275 | 0.000 | 0.00 | 15.1 |
| 1.2 | 5.11 | 5.10 | 5.44 | -0.24 | 0.00 | 0.00 | 0.00 | 0.00 | 0.00 | 0.00 | 0.00 | 0.00 | 2.284 | 0.000 | 0.00 | 15.3 |
| 1.3 | 5.13 | 5.13 | 5.47 | -0.24 | 0.00 | 0.00 | 0.00 | 0.00 | 0.00 | 0.00 | 0.00 | 0.00 | 2.290 | 0.000 | 0.00 | 15.4 |
| 1.4 | 5.15 | 5.15 | 5.50 | -0.24 | 0.00 | 0.00 | 0.00 | 0.00 | 0.00 | 0.00 | 0.00 | 0.00 | 2.296 | 0.000 | 0.00 | 15.4 |
| 1.5 | 5.18 | 5.18 | 5.54 | -0.25 | 0.00 | 0.00 | 0.00 | 0.00 | 0.00 | 0.00 | 0.00 | 0.00 | 2.302 | 0.000 | 0.00 | 15.5 |
| 1.6 | 5.21 | 5.21 | 5.58 | -0.25 | 0.00 | 0.00 | 0.00 | 0.00 | 0.00 | 0.00 | 0.00 | 0.00 | 2.309 | 0.000 | 0.00 | 15.6 |
| 1.7 | 5.24 | 5.24 | 5.62 | -0.25 | 0.00 | 0.00 | 0.00 | 0.00 | 0.00 | 0.00 | 0.00 | 0.00 | 2.317 | 0.000 | 0.00 | 15.8 |
| 1.8 | 5.28 | 5.28 | 5.67 | -0.26 | 0.00 | 0.00 | 0.00 | 0.00 | 0.00 | 0.00 | 0.00 | 0.00 | 2.326 | 0.000 | 0.00 | 15.9 |
| 1.9 | 5.32 | 5.31 | 5.72 | -0.26 | 0.00 | 0.00 | 0.00 | 0.00 | 0.00 | 0.00 | 0.00 | 0.00 | 2.335 | 0.000 | 0.00 | 16.0 |
| 2.0 | 5.36 | 5.36 | 5.78 | -0.27 | 0.00 | 0.00 | 0.00 | 0.00 | 0.00 | 0.00 | 0.00 | 0.00 | 2.345 | 0.000 | 0.00 | 16.2 |
| 2.1 | 5.41 | 5.40 | 5.84 | -0.27 | 0.00 | 0.00 | 0.00 | 0.00 | 0.00 | 0.00 | 0.00 | 0.00 | 2.356 | 0.000 | 0.00 | 16.3 |
| 2.2 | 5.46 | 5.45 | 5.91 | -0.28 | 0.00 | 0.00 | 0.00 | 0.00 | 0.00 | 0.00 | 0.00 | 0.00 | 2.368 | 0.000 | 0.00 | 16.5 |
| 2.3 | 5.51 | 5.51 | 5.99 | -0.28 | 0.00 | 0.00 | 0.00 | 0.00 | 0.00 | 0.00 | 0.00 | 0.00 | 2.381 | 0.000 | 0.00 | 16.7 |
| 2.4 | 5.57 | 5.57 | 6.08 | -0.29 | 0.00 | 0.00 | 0.00 | 0.00 | 0.00 | 0.00 | 0.00 | 0.00 | 2.396 | 0.000 | 0.00 | 16.9 |
| 2.5 | 5.65 | 5.64 | 6.18 | -0.30 | 0.00 | 0.00 | 0.00 | 0.00 | 0.01 | 0.00 | 0.00 | 0.00 | 2.413 | 0.001 | 0.03 | 17.1 |
| 2.6 | 5.73 | 5.73 | 6.28 | -0.30 | 0.00 | 0.00 | 0.01 | 0.01 | 0.03 | 0.00 | 0.00 | 0.00 | 2.431 | 0.003 | 0.08 | 17.4 |
| 2.7 | 5.83 | 5.83 | 6.41 | -0.30 | 0.00 | 0.00 | 0.03 | 0.04 | 0.04 | 0.00 | 0.00 | 0.00 | 2.454 | 0.008 | 0.21 | 17.7 |
| 2.8 | 5.89 | 5.88 | 6.52 | -0.32 | -0.01 | 0.00 | 0.09 | 0.10 | 0.10 | 0.02 | 0.01 | 0.00 | 2.469 | 0.019 | 0.55 | 17.9 |
| 2.9 | 5.93 | 5.92 | 6.64 | -0.35 | -0.01 | 0.00 | 0.09 | 0.08 | 0.10 | 0.03 | 0.00 | 0.00 | 2.482 | 0.018 | 0.54 | 18.1 |
| 3.0 | 6.03 | 6.03 | 6.80 | -0.38 | -0.01 | 0.00 | 0.08 | 0.07 | 0.16 | 0.01 | 0.00 | 0.00 | 2.507 | 0.020 | 0.62 | 18.4 |
| 3.1 | 6.14 | 6.15 | 6.90 | -0.41 | -0.01 | 0.00 | 0.08 | 0.09 | 0.25 | 0.00 | 0.00 | -0.01 | 2.529 | 0.028 | 0.86 | 18.7 |
| 3.2 | 6.29 | 6.29 | 7.00 | -0.42 | -0.01 | 0.00 | 0.10 | 0.12 | 0.25 | -0.05 | 0.00 | 0.00 | 2.555 | 0.031 | 0.99 | 19.1 |
| 3.3 | 6.43 | 6.42 | 7.18 | -0.37 | 0.00 | 0.00 | 0.19 | 0.20 | 0.25 | -0.05 | 0.00 | 0.00 | 2.584 | 0.041 | 1.38 | 19.5 |
| 3.4 | 6.51 | 6.49 | 7.37 | -0.43 | -0.01 | 0.00 | 0.25 | 0.27 | 0.30 | 0.02 | 0.00 | -0.01 | 2.606 | 0.052 | 1.80 | 19.8 |
| 3.5 | 6.66 | 6.64 | 7.57 | -0.51 | -0.01 | 0.01 | 0.29 | 0.27 | 0.27 | -0.04 | 0.00 | 0.00 | 2.638 | 0.053 | 1.87 | 20.2 |
| 3.6 | 6.73 | 6.76 | 7.94 | -0.48 | -0.01 | 0.01 | 0.45 | 0.45 | 0.32 | -0.12 | -0.01 | 0.00 | 2.674 | 0.076 | 2.78 | 20.7 |
| 3.7 | 6.73 | 6.71 | 8.31 | -0.45 | -0.01 | 0.01 | 0.39 | 0.42 | 0.47 | -0.08 | 0.00 | 0.00 | 2.694 | 0.079 | 2.95 | 21.0 |
| 3.8 | 6.96 | 6.96 | 8.61 | -0.51 | -0.01 | 0.01 | 0.32 | 0.32 | 0.77 | -0.07 | -0.01 | 0.01 | 2.741 | 0.086 | 3.29 | 21.6 |
| 3.9 | 7.24 | 7.23 | 8.75 | -0.54 | 0.00 | -0.01 | 0.37 | 0.41 | 0.88 | -0.11 | 0.00 | 0.02 | 2.784 | 0.099 | 3.93 | 22.2 |
| 4.0 | 7.43 | 7.39 | 9.09 | -0.53 | -0.01 | 0.00 | 0.53 | 0.57 | 0.83 | -0.13 | 0.00 | 0.01 | 2.825 | 0.114 | 4.61 | 22.7 |
| 4.1 | 7.59 | 7.52 | 9.77 | -0.56 | -0.01 | -0.01 | 0.47 | 0.49 | 0.63 | -0.07 | -0.01 | 0.01 | 2.881 | 0.092 | 3.81 | 23.4 |
| 4.2 | 8.06 | 8.00 | 11.12 | -0.73 | 0.00 | -0.01 | 0.49 | 0.48 | 0.60 | -0.11 | 0.00 | 0.00 | 3.012 | 0.086 | 3.68 | 24.9 |
| 4.3 | 8.53 | 8.48 | 13.39 | -0.72 | 0.00 | -0.01 | 0.68 | 0.67 | 1.16 | -0.30 | 0.01 | 0.01 | 3.186 | 0.131 | 5.72 | 26.9 |
| 4.4 | 9.21 | 9.13 | 17.15 | -0.60 | -0.02 | -0.02 | 0.99 | 0.95 | 4.15 | -0.26 | 0.03 | -0.01 | 3.452 | 0.294 | 13.10 | 29.7 |
| 4.5 | 9.76 | 9.74 | 17.27 | -0.81 | -0.08 | 0.01 | 2.06 | 1.96 | 13.97 | -0.11 | 0.00 | 0.00 | 3.599 | 0.833 | 38.00 | 32.9 |
| 4.6 | 9.10 | 9.18 | 4.19 | -1.11 | -0.03 | -0.04 | 2.82 | 2.82 | 18.05 | -0.37 | -0.09 | 0.00 | 3.031 | 1.303 | 60.74 | 33.9 |
| 4.7 | 9.30 | 9.24 | -0.66 | -1.09 | 0.03 | 0.00 | 2.41 | 2.50 | 7.99 | -0.69 | -0.04 | -0.04 | 2.580 | 0.833 | 39.70 | 31.1 |
| 4.8 | 10.21 | 10.11 | 2.89 | -1.05 | 0.04 | 0.03 | 3.36 | 3.35 | 4.61 | -1.02 | -0.02 | -0.02 | 2.859 | 0.660 | 32.11 | 26.6 |
| 4.9 | 9.56 | 9.43 | 3.77 | -0.56 | 0.01 | 0.04 | 4.47 | 4.49 | 4.00 | -1.29 | 0.03 | 0.00 | 2.856 | 0.757 | 37.57 | 26.1 |
| 5.0 | 9.56 | 9.30 | 5.28 | -0.40 | -0.02 | 0.02 | 4.20 | 4.02 | 2.34 | -0.87 | 0.00 | 0.03 | 2.901 | 0.607 | 30.74 | 25.0 |
| 5.1 | 10.68 | 10.66 | 8.27 | -0.80 | -0.01 | -0.01 | 5.24 | 4.82 | 2.52 | -1.03 | -0.02 | 0.04 | 3.209 | 0.653 | 33.76 | 29.0 |
| 5.2 | 9.95 | 10.30 | 10.05 | -0.64 | 0.02 | -0.03 | 7.60 | 7.38 | 5.04 | -1.78 | -0.01 | -0.01 | 3.332 | 1.001 | 52.78 | 32.5 |
| 5.3 | 8.03 | 8.18 | 9.70 | 0.51 | -0.04 | 0.06 | 7.93 | 8.06 | 7.35 | -1.99 | 0.01 | 0.00 | 3.183 | 1.222 | 65.66 | 33.1 |
| 5.4 | 7.66 | 7.71 | 9.71 | 1.16 | -0.02 | -0.01 | 7.19 | 7.12 | 8.52 | -0.91 | -0.07 | 0.11 | 3.136 | 1.214 | 66.44 | 32.6 |
| 5.5 | 8.55 | 8.70 | 10.02 | 0.59 | 0.05 | -0.13 | 8.30 | 8.34 | 12.76 | 0.06 | -0.07 | 0.05 | 3.351 | 1.462 | 81.52 | 36.2 |
| 5.6 | 6.74 | 6.71 | 2.96 | -0.50 | 0.08 | -0.08 | 10.58 | 10.66 | 16.69 | 0.08 | 0.00 | -0.08 | 3.102 | 2.038 | 115.69 | 40.8 |
| 5.7 | 3.79 | 3.80 | -2.64 | -1.16 | 0.06 | -0.04 | 9.99 | 9.91 | 10.52 | -0.97 | 0.05 | -0.07 | 2.442 | 2.077 | 119.97 | 41.0 |
| 5.8 | 2.91 | 2.99 | 0.03 | -0.16 | -0.02 | 0.03 | 8.07 | 8.05 | 6.20 | -2.17 | 0.06 | -0.10 | 2.199 | 1.691 | 99.42 | 33.1 |
| 5.9 | 3.31 | 3.36 | 2.32 | 1.01 | -0.03 | 0.06 | 6.97 | 6.94 | 6.77 | -1.45 | 0.00 | -0.02 | 2.293 | 1.504 | 89.93 | 30.2 |
| 6.0 | 4.22 | 4.31 | 2.26 | 0.78 | -0.01 | 0.04 | 6.69 | 6.64 | 8.17 | -0.66 | -0.03 | 0.03 | 2.410 | 1.487 | 90.44 | 30.7 |
| 6.1 | 4.98 | 5.14 | 0.66 | 0.32 | 0.04 | -0.04 | 8.05 | 8.11 | 8.73 | -0.69 | -0.01 | 0.02 | 2.513 | 1.650 | 102.03 | 34.3 |
| 6.2 | 3.09 | 3.15 | -0.71 | 0.39 | 0.01 | 0.00 | 10.07 | 10.17 | 7.81 | -1.04 | 0.04 | -0.04 | 2.385 | 1.960 | 123.19 | 38.5 |
| 6.3 | 0.25 | 0.28 | -1.27 | 0.73 | -0.03 | 0.02 | 8.83 | 8.98 | 6.38 | -1.08 | 0.02 | 0.00 | 1.977 | 2.038 | 130.16 | 39.5 |
| 6.4 | -0.07 | -0.16 | -0.93 | 0.97 | -0.01 | -0.02 | 6.75 | 6.79 | 5.44 | -0.97 | -0.02 | 0.03 | 1.725 | 1.834 | 118.94 | 36.0 |
| 6.5 | 0.73 | 0.74 | -1.12 | 1.31 | -0.01 | -0.04 | 5.85 | 5.98 | 4.99 | -0.72 | 0.01 | -0.06 | 1.692 | 1.657 | 109.19 | 33.2 |
| 6.6 | 0.44 | 0.07 | -0.73 | 1.31 | -0.03 | 0.03 | 6.50 | 6.45 | 3.71 | -0.20 | -0.03 | -0.06 | 1.656 | 1.678 | 112.24 | 33.8 |
| 6.7 | -0.65 | -0.57 | 0.15 | 1.10 | 0.00 | 0.08 | 5.05 | 4.75 | 4.14 | 0.01 | -0.03 | -0.02 | 1.466 | 1.584 | 107.55 | 32.1 |
| 6.8 | 0.17 | 0.18 | -0.91 | 0.92 | 0.01 | 0.06 | 4.14 | 4.02 | 4.06 | 0.16 | -0.04 | 0.08 | 1.395 | 1.461 | 100.69 | 30.1 |
| 6.9 | 0.25 | 0.56 | -0.80 | 0.87 | 0.05 | -0.05 | 3.67 | 3.44 | 2.45 | 0.21 | -0.02 | 0.06 | 1.263 | 1.262 | 88.25 | 27.0 |
| 7.0 | 0.85 | 1.17 | 0.30 | 0.73 | 0.03 | -0.06 | 3.25 | 3.47 | 1.99 | 0.49 | 0.02 | -0.01 | 1.374 | 1.056 | 74.96 | 19.5 |
| 7.1 | 0.98 | 0.93 | 0.85 | 0.32 | 0.00 | -0.02 | 3.08 | 3.24 | 1.89 | 0.53 | 0.02 | -0.06 | 1.380 | 0.993 | 71.44 | 16.9 |
| 7.2 | 1.37 | 1.42 | 1.57 | 0.11 | 0.00 | 0.03 | 2.51 | 2.56 | 1.98 | 0.28 | 0.01 | -0.03 | 1.452 | 0.809 | 59.04 | 12.9 |
| 7.3 | 2.14 | 2.11 | 1.61 | 0.18 | -0.01 | 0.00 | 2.52 | 2.55 | 2.31 | 0.11 | 0.01 | -0.01 | 1.596 | 0.770 | 57.00 | 13.0 |
| 7.4 | 2.17 | 2.37 | 1.93 | 0.13 | -0.03 | 0.03 | 2.65 | 2.65 | 1.85 | 0.22 | -0.01 | -0.04 | 1.638 | 0.727 | 54.53 | 12.4 |
| 7.5 | 2.85 | 2.88 | 2.94 | -0.08 | -0.01 | 0.06 | 2.15 | 2.40 | 2.25 | 0.01 | -0.06 | 0.02 | 1.812 | 0.625 | 47.53 | 12.7 |
| 7.6 | 3.59 | 3.57 | 2.65 | 0.08 | 0.08 | -0.02 | 2.92 | 3.06 | 3.26 | -0.26 | 0.00 | 0.02 | 1.971 | 0.782 | 60.25 | 16.6 |
| 7.7 | 3.37 | 3.23 | 2.18 | 0.39 | 0.01 | -0.01 | 3.13 | 3.26 | 2.95 | -0.19 | 0.05 | -0.05 | 1.897 | 0.820 | 64.03 | 16.5 |
| 7.8 | 3.88 | 3.86 | 2.43 | 0.33 | -0.04 | 0.13 | 3.01 | 2.96 | 2.58 | 0.16 | 0.06 | -0.05 | 1.978 | 0.721 | 57.04 | 15.8 |
| 7.9 | 4.94 | 5.05 | 3.35 | -0.07 | -0.11 | 0.09 | 3.51 | 3.78 | 2.43 | 0.01 | -0.05 | 0.15 | 2.230 | 0.727 | 58.20 | 18.4 |
| 8.0 | 5.22 | 4.77 | 4.43 | 0.16 | 0.03 | -0.08 | 5.89 | 6.17 | 3.75 | -0.47 | -0.13 | 0.14 | 2.443 | 1.078 | 87.45 | 24.8 |
| 8.1 | 2.45 | 2.16 | 3.38 | 0.77 | 0.07 | -0.12 | 6.74 | 6.43 | 5.94 | -0.28 | -0.02 | 0.00 | 2.187 | 1.456 | 119.51 | 29.0 |
| 8.2 | 1.94 | 1.89 | 0.92 | 0.70 | 0.04 | -0.05 | 4.80 | 4.76 | 5.58 | 0.44 | -0.05 | -0.05 | 1.853 | 1.362 | 113.16 | 26.1 |
| 8.3 | 2.89 | 2.50 | 0.61 | 0.06 | 0.15 | -0.02 | 5.16 | 4.91 | 3.89 | 0.56 | 0.01 | -0.03 | 1.880 | 1.238 | 104.15 | 24.1 |
| 8.4 | 1.61 | 1.87 | 1.07 | -0.18 | 0.04 | -0.01 | 5.67 | 4.98 | 3.29 | 0.13 | 0.14 | -0.05 | 1.789 | 1.298 | 110.52 | 24.2 |
| 8.5 | 1.51 | 2.12 | 1.66 | -0.02 | -0.05 | -0.01 | 4.06 | 4.13 | 2.96 | -0.07 | 0.06 | -0.05 | 1.714 | 1.084 | 93.35 | 19.6 |
| 8.6 | 2.85 | 2.94 | 2.18 | 0.03 | -0.02 | 0.05 | 4.23 | 4.59 | 3.30 | -0.12 | 0.01 | -0.05 | 1.935 | 1.043 | 90.95 | 20.1 |
| 8.7 | 2.78 | 2.65 | 2.17 | 0.23 | -0.01 | 0.06 | 5.24 | 5.28 | 3.71 | -0.23 | 0.03 | -0.01 | 1.988 | 1.192 | 105.15 | 23.0 |
| 8.8 | 2.10 | 2.17 | 1.86 | 0.40 | -0.06 | 0.08 | 5.38 | 5.33 | 3.95 | 0.09 | 0.01 | 0.03 | 1.916 | 1.275 | 113.75 | 24.3 |
| 8.9 | 2.08 | 2.24 | 1.67 | 0.07 | -0.01 | 0.01 | 5.07 | 5.10 | 3.54 | 0.16 | -0.09 | 0.09 | 1.868 | 1.222 | 110.24 | 22.9 |
| 9.0 | 2.34 | 2.41 | 2.23 | 0.17 | 0.09 | -0.06 | 5.18 | 5.51 | 3.59 | -0.04 | -0.01 | 0.02 | 1.952 | 1.220 | 111.29 | 23.3 |
| 9.1 | 2.47 | 2.19 | 2.17 | 0.23 | 0.03 | -0.02 | 5.61 | 5.69 | 4.18 | 0.25 | 0.07 | 0.00 | 1.990 | 1.297 | 119.59 | 24.9 |
| 9.2 | 2.75 | 2.67 | 1.79 | -0.25 | -0.01 | -0.05 | 5.97 | 5.90 | 4.29 | 0.27 | 0.03 | -0.01 | 2.037 | 1.321 | 123.20 | 25.6 |
| 9.3 | 3.24 | 3.32 | 1.74 | -0.33 | 0.01 | 0.00 | 8.15 | 8.12 | 4.19 | -0.32 | 0.06 | -0.07 | 2.251 | 1.516 | 142.89 | 29.4 |
| 9.4 | -0.37 | -0.59 | 1.83 | 0.19 | -0.07 | 0.04 | 10.69 | 10.88 | 4.36 | -0.50 | 0.07 | -0.02 | 2.114 | 2.045 | 194.81 | 37.1 |
| 9.5 | -4.47 | -4.59 | 1.82 | 0.38 | -0.08 | 0.04 | 7.80 | 7.53 | 4.80 | -0.22 | -0.03 | 0.00 | 1.536 | 2.184 | 210.33 | 44.1 |
| 9.6 | -3.89 | -3.84 | 1.43 | 0.35 | 0.00 | 0.02 | 4.32 | 4.22 | 5.25 | -0.14 | -0.01 | 0.00 | 1.215 | 1.891 | 184.00 | 45.8 |
| 9.7 | -2.68 | -2.55 | 0.78 | 0.49 | -0.06 | 0.05 | 3.31 | 3.26 | 5.77 | -0.08 | 0.01 | 0.02 | 1.202 | 1.711 | 168.18 | 42.7 |
| 9.8 | -1.97 | -1.94 | -0.55 | 0.49 | -0.05 | 0.00 | 2.83 | 2.94 | 5.85 | 0.16 | -0.05 | 0.05 | 1.154 | 1.678 | 166.69 | 41.2 |
| 9.9 | -1.31 | -1.42 | -1.79 | 0.35 | 0.01 | 0.00 | 2.55 | 2.60 | 4.60 | 0.27 | -0.06 | 0.01 | 1.018 | 1.595 | 160.05 | 39.2 |
| 10.0 | -0.91 | -1.02 | -1.47 | 0.23 | 0.02 | 0.00 | 2.69 | 2.53 | 3.18 | 0.30 | -0.01 | 0.04 | 0.972 | 1.441 | 146.03 | 35.0 |
| 10.1 | -0.95 | -0.75 | -0.90 | 0.15 | 0.00 | -0.04 | 2.60 | 2.44 | 2.64 | 0.29 | -0.01 | 0.01 | 0.958 | 1.337 | 136.87 | 32.0 |
| 10.2 | -0.74 | -0.60 | -0.40 | 0.08 | 0.01 | -0.02 | 2.19 | 2.38 | 2.42 | 0.25 | 0.00 | -0.03 | 0.954 | 1.220 | 126.14 | 28.4 |
| 10.3 | -0.17 | -0.30 | -0.09 | 0.08 | -0.01 | 0.01 | 2.12 | 2.19 | 2.36 | 0.20 | 0.00 | -0.01 | 1.011 | 1.100 | 114.81 | 23.2 |
| 10.4 | 0.09 | 0.04 | 0.22 | 0.14 | -0.01 | -0.01 | 2.45 | 2.40 | 2.31 | 0.24 | -0.01 | 0.00 | 1.120 | 1.066 | 112.41 | 20.6 |
| 10.5 | -0.10 | -0.11 | 0.50 | -0.02 | 0.00 | 0.01 | 2.68 | 2.62 | 2.56 | 0.40 | -0.02 | -0.03 | 1.166 | 1.123 | 119.52 | 21.8 |
| 10.6 | -0.29 | -0.26 | 0.29 | -0.21 | 0.01 | 0.04 | 2.44 | 2.40 | 2.78 | 0.25 | 0.00 | 0.00 | 1.107 | 1.147 | 123.18 | 23.3 |
| 10.7 | -0.12 | -0.11 | 0.23 | -0.20 | 0.00 | 0.01 | 2.15 | 2.14 | 2.50 | 0.08 | -0.02 | 0.04 | 1.065 | 1.063 | 115.28 | 21.2 |
| 10.8 | 0.17 | 0.18 | 0.51 | -0.06 | 0.02 | -0.01 | 2.14 | 2.09 | 2.51 | 0.01 | -0.01 | 0.02 | 1.129 | 0.995 | 108.87 | 18.4 |
| 10.9 | 0.30 | 0.35 | 0.51 | 0.00 | 0.02 | -0.02 | 2.27 | 2.22 | 2.80 | 0.17 | 0.00 | 0.01 | 1.193 | 1.018 | 112.45 | 18.4 |
| 11.0 | 0.24 | 0.31 | 0.15 | -0.23 | 0.01 | -0.01 | 2.35 | 2.33 | 2.84 | 0.21 | 0.03 | -0.01 | 1.173 | 1.068 | 119.05 | 19.9 |
| 11.1 | 0.28 | 0.31 | 0.04 | -0.29 | -0.04 | 0.02 | 2.23 | 2.23 | 2.46 | 0.02 | 0.02 | 0.01 | 1.125 | 1.026 | 115.41 | 19.4 |
| 11.2 | 0.44 | 0.49 | 0.27 | -0.27 | -0.03 | -0.01 | 2.32 | 2.22 | 2.27 | -0.09 | -0.02 | 0.04 | 1.163 | 0.976 | 110.82 | 17.6 |
| 11.3 | 0.34 | 0.56 | 0.52 | -0.17 | -0.01 | -0.05 | 2.42 | 2.42 | 2.35 | -0.20 | -0.05 | 0.02 | 1.208 | 0.992 | 113.61 | 17.6 |
| 11.4 | 0.35 | 0.43 | 0.50 | -0.11 | 0.05 | -0.05 | 2.37 | 2.52 | 2.60 | -0.17 | -0.03 | -0.03 | 1.216 | 1.027 | 118.67 | 18.5 |
| 11.5 | 0.29 | 0.31 | 0.30 | -0.06 | 0.01 | -0.01 | 2.43 | 2.49 | 2.65 | -0.24 | 0.03 | -0.04 | 1.193 | 1.059 | 123.45 | 19.6 |
| 11.6 | 0.21 | 0.27 | 0.11 | 0.04 | -0.02 | 0.01 | 2.34 | 2.38 | 2.62 | -0.19 | -0.02 | -0.02 | 1.152 | 1.062 | 124.90 | 20.0 |
| 11.7 | 0.21 | 0.32 | -0.08 | 0.04 | 0.04 | 0.00 | 2.26 | 2.37 | 2.43 | -0.15 | -0.02 | -0.01 | 1.120 | 1.050 | 124.51 | 20.0 |
| 11.8 | 0.25 | 0.25 | -0.09 | 0.04 | 0.02 | 0.00 | 2.17 | 2.34 | 2.13 | -0.11 | 0.02 | -0.03 | 1.086 | 1.020 | 122.02 | 19.6 |
| 11.9 | 0.33 | 0.25 | 0.08 | 0.00 | 0.01 | 0.01 | 2.13 | 2.25 | 1.90 | -0.13 | 0.00 | -0.02 | 1.079 | 0.971 | 117.15 | 18.1 |
| 12.0 | 0.40 | 0.30 | 0.32 | 0.02 | 0.01 | 0.03 | 2.15 | 2.17 | 1.87 | -0.17 | 0.03 | -0.03 | 1.103 | 0.936 | 113.88 | 16.7 |
| 12.1 | 0.44 | 0.42 | 0.43 | 0.06 | -0.04 | 0.05 | 2.16 | 2.14 | 1.95 | -0.22 | 0.00 | 0.02 | 1.131 | 0.921 | 113.00 | 16.0 |
| 12.5 | 0.20 | 0.06 | 0.28 | 0.21 | 0.02 | -0.02 | 2.31 | 2.34 | 2.18 | 0.06 | 0.01 | 0.01 | 1.110 | 1.025 | 129.90 | 19.4 |
| 13.0 | 0.04 | 0.08 | 0.28 | -0.01 | 0.00 | 0.01 | 1.94 | 1.90 | 1.72 | 0.02 | 0.03 | 0.00 | 0.999 | 0.930 | 122.50 | 17.8 |
| 13.5 | 0.06 | 0.04 | 0.47 | 0.12 | -0.02 | 0.02 | 1.78 | 1.77 | 1.68 | 0.05 | 0.01 | 0.02 | 0.986 | 0.885 | 121.09 | 16.8 |
| 14.0 | 0.40 | 0.34 | 0.62 | 0.06 | -0.01 | 0.00 | 1.40 | 1.44 | 1.63 | 0.07 | -0.02 | 0.01 | 1.003 | 0.745 | 105.64 | 12.3 |
| 14.5 | 0.53 | 0.49 | 0.40 | 0.04 | -0.02 | 0.01 | 1.32 | 1.40 | 1.36 | 0.04 | -0.02 | 0.00 | 0.979 | 0.694 | 102.02 | 11.0 |
| 15.0 | 0.55 | 0.60 | 0.70 | -0.02 | 0.01 | -0.03 | 1.45 | 1.38 | 1.41 | -0.01 | -0.02 | 0.00 | 1.039 | 0.681 | 103.53 | 10.1 |
| 15.5 | 0.68 | 0.55 | 0.60 | 0.05 | 0.00 | 0.01 | 1.59 | 1.43 | 1.49 | 0.00 | 0.00 | 0.02 | 1.056 | 0.711 | 111.69 | 10.8 |
| 16.0 | 0.43 | 0.49 | 0.57 | 0.09 | 0.01 | -0.02 | 1.29 | 1.20 | 1.29 | 0.00 | -0.02 | -0.03 | 0.962 | 0.656 | 106.35 | 10.1 |
| 16.5 | 0.75 | 0.83 | 0.85 | 0.05 | 0.01 | 0.01 | 1.37 | 1.24 | 1.23 | 0.00 | -0.02 | 0.00 | 1.078 | 0.594 | 99.28 | 7.7 |
| 17.0 | 0.79 | 0.94 | 0.90 | 0.07 | -0.01 | 0.01 | 1.31 | 1.40 | 1.37 | 0.03 | 0.01 | -0.01 | 1.117 | 0.609 | 105.02 | 8.0 |
| 17.5 | 0.59 | 0.55 | 0.64 | 0.09 | -0.02 | 0.00 | 1.28 | 1.28 | 1.54 | 0.08 | 0.02 | 0.01 | 1.021 | 0.670 | 118.80 | 10.0 |
| 18.0 | 0.83 | 0.91 | 0.94 | 0.04 | 0.02 | 0.01 | 1.30 | 1.33 | 1.43 | 0.06 | 0.00 | 0.03 | 1.121 | 0.604 | 110.16 | 7.8 |
| 18.5 | 0.79 | 1.10 | 0.84 | 0.03 | 0.01 | -0.01 | 1.19 | 1.41 | 1.22 | 0.02 | 0.00 | -0.01 | 1.112 | 0.572 | 107.17 | 7.2 |
| 19.0 | 1.06 | 0.79 | 0.96 | 0.05 | 0.02 | 0.01 | 1.22 | 1.23 | 1.47 | 0.04 | 0.02 | -0.01 | 1.128 | 0.579 | 111.56 | 7.3 |
| 19.5 | 1.19 | 0.84 | 0.92 | 0.06 | 0.00 | 0.00 | 1.39 | 1.60 | 1.42 | 0.05 | 0.00 | -0.01 | 1.174 | 0.627 | 123.98 | 8.4 |
| 20.0 | 1.12 | 0.88 | 1.18 | 0.01 | 0.02 | 0.01 | 1.63 | 1.46 | 1.56 | 0.06 | 0.03 | 0.00 | 1.213 | 0.639 | 129.60 | 8.6 |
| 20.5 | 1.04 | 1.04 | 1.21 | -0.04 | 0.00 | 0.01 | 1.93 | 1.64 | 1.88 | 0.08 | 0.03 | -0.01 | 1.269 | 0.716 | 148.77 | 10.3 |
| 21.0 | 0.65 | 0.61 | 0.71 | -0.08 | -0.05 | -0.05 | 2.71 | 2.58 | 3.14 | -0.06 | 0.03 | 0.00 | 1.331 | 1.055 | 224.55 | 18.7 |
| 21.5 | 0.24 | 0.50 | 0.25 | 0.05 | 0.02 | 0.00 | 2.05 | 1.99 | 1.93 | 0.06 | 0.02 | -0.02 | 1.083 | 0.918 | 200.10 | 16.5 |

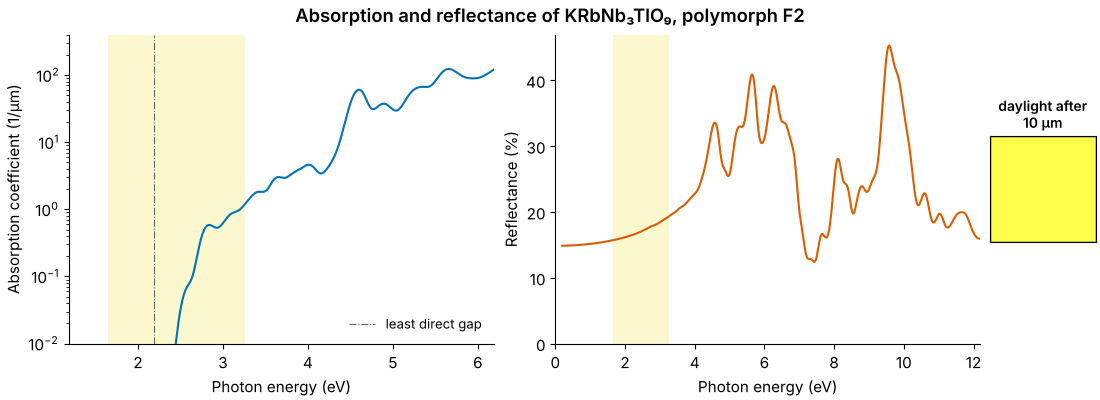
Ordering F2-133 (P1). The absorption coefficient of the mean permittivity (left), and the reflectance face on as a mean over polarisations, smoothed by 0.05 eV (middle), moved up by 0.58 eV to HSE06's gap. Yellow marks the visible range. The square is the colour of daylight after 10 µm of the crystal, with no loss to reflection.

Daylight that has passed 10 µm of the crystal has the CIELAB coordinates L* 98, a* -22, b* 81, which is yellow. With no shift it has L* 45, a* 67, b* 77, which is red. Daylight and the eye are the CIE's standards, D65 and the observer of 1931.

These are the most prominent peaks of the mean ε₂ between bands below 12 eV, after smoothing by 0.1 eV. The shares are those of the transitions within 0.25 eV of each, by the shells on which they start and end.

| Energy (eV) | ε₂ | Largest shares |
| --- | --- | --- |
| 4.60 | 5.98 | O p → Nb d 65% and O p → O p 14% |
| 5.60 | 10.75 | O p → Nb d 67% and O p → O p 18% |
| 6.18 | 8.48 | O p → Nb d 64% and O p → O p 20% |
| 8.12 | 5.50 | O p → Nb d 28%, O p → Tl p 14% and O p → O p 11% |
| 9.40 | 7.30 | O p → Nb d 47%, O p → O p 12% and O p → Tl p 9% |

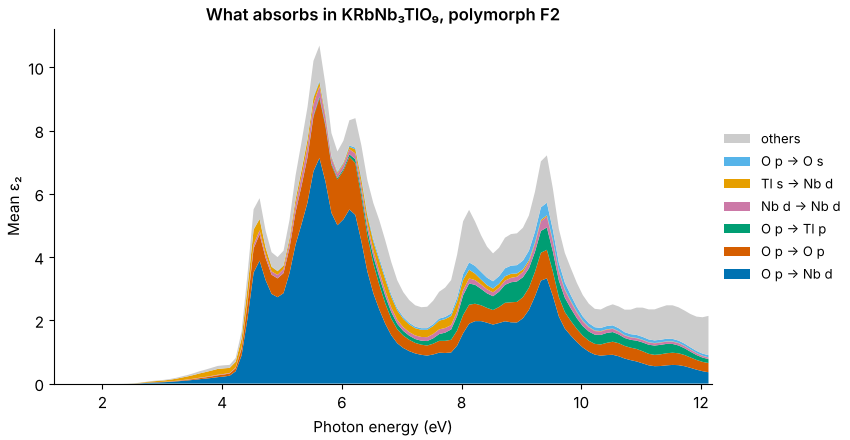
Ordering F2-133 (P1). The mean ε₂, moved up by 0.58 eV to HSE06's gap, smoothed by 0.1 eV and split by the shells on which its transitions start and end. The shares are those at the coarser mesh's points, by the states' weights in the atoms' spheres.

#### Energy loss and films

A fast electron loses energy in proportion to −Im(1/ε), which peaks at a plasmon, where ε₁ passes through zero. A peak at which ε₁ stays far from zero comes from transitions between bands, and the main plasmon can lie above the range shown. Local fields, which are left out, move such peaks, and transitions above 30 eV count here only by their static part.

A free-standing film of thickness d passes the share |(1 − r²) e^(iδ) / (1 − r² e^(2iδ))|² of the light, with r = (√ε − 1)/(√ε + 1) and δ = 2π √ε d/λ. The table gives it in %, for the mean permittivity.

| Wavelength (nm) | 50 nm | 200 nm | 1000 nm |
| --- | --- | --- | --- |
| 193 | 0.3 | 0.0 | 0.0 |
| 248 | 12.6 | 0.1 | 0.0 |
| 355 | 55.8 | 59.1 | 10.4 |
| 405 | 49.5 | 42.1 | 25.8 |
| 486 | 49.7 | 98.3 | 91.2 |
| 589 | 54.2 | 54.2 | 100.0 |
| 656 | 57.7 | 53.9 | 89.7 |
| 1064 | 75.1 | 86.3 | 65.3 |
| 1550 | 85.9 | 56.3 | 95.7 |
| 2500 | 93.9 | 59.6 | 78.9 |

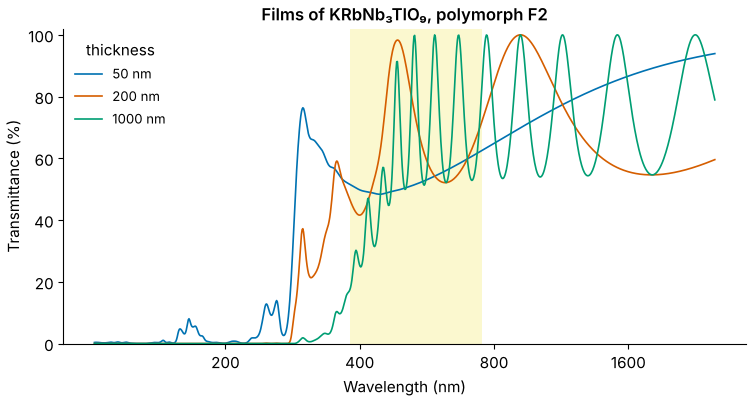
Ordering F2-133 (P1). The transmittance of free-standing films of fine grains, with their interference fringes, moved up by 0.58 eV to HSE06's gap. Yellow marks the visible range.

#### Refractive index

Under the gap the principal indices are the roots of the tensor's eigenvalues, and the birefringence is the greatest less the least. The lattice's part, which lowers the index in the infrared, is left out.

| Wavelength (nm) | Least | Middle | Greatest | Mean | Birefringence |
| --- | --- | --- | --- | --- | --- |
| 656 | 2.247 | 2.361 | 2.391 | 2.333 | 0.144 |
| 1064 | 2.204 | 2.310 | 2.331 | 2.282 | 0.126 |
| 1550 | 2.192 | 2.295 | 2.313 | 2.267 | 0.121 |
| 2500 | 2.185 | 2.287 | 2.304 | 2.259 | 0.119 |
| 5000 | 2.182 | 2.283 | 2.300 | 2.255 | 0.118 |

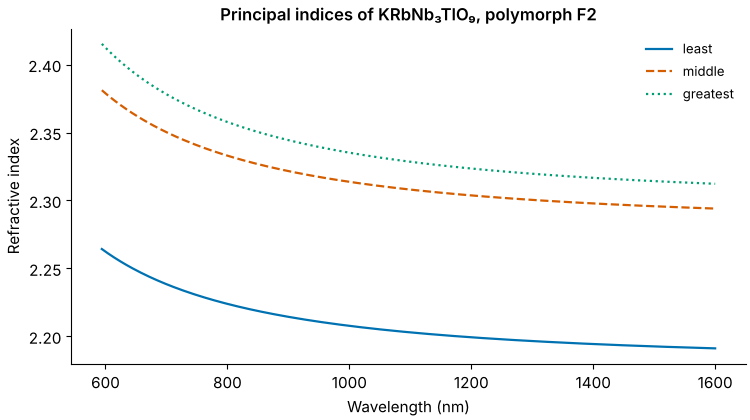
Ordering F2-133 (P1). The three principal refractive indices where the crystal doesn't absorb by direct transitions, moved up by 0.58 eV to HSE06's gap. The lattice's part is left out.

Up to 1.64 eV the mean permittivity fits Sellmeier's form n² = 2.5933 + 2.4889 λ²/(λ² − 0.05492), with λ in µm, and misses by 2.1e-05 as a root mean square. From it come the group index, n − λ dn/dλ, and the dispersion of the group velocity, λ³/(2πc²) d²n/dλ². The lattice's part, which turns the dispersion negative in the infrared, is left out.

| Wavelength (nm) | Index | Group index | Dispersion (fs²/mm) |
| --- | --- | --- | --- |
| 1064 | 2.282 | 2.341 | 350 |
| 1550 | 2.267 | 2.294 | 222 |
| 2500 | 2.259 | 2.269 | 132 |

#### Excitons

The band structure's run gave the edges' curvatures along x, y and z, as inverse masses in units of the free electron's: 0.882, 0.871, 0.630 for holes and 1.239, 1.165, 2.656 for electrons. Their means are 0.794 and 1.687, so the reduced mass is μ = 1/(0.794 + 1.687) = 0.403. With the electronic permittivity ε = 5.08, the hydrogen model binds an exciton by 13.606 eV × μ/ε² = 212 meV, at a radius of 0.529 Å × ε/μ = 6.7 Å. That radius is under 8 Å, the least at which the model is trusted here, so the number only says that the exciton is tightly bound.

#### As a solar absorber

A film of thickness d with a mirror behind it absorbs the share 1 − exp(−2αd) of each energy in the standard spectrum AM1.5G (ASTM G173, 1000 W/m²), which gives its short-circuit current J. Its dark current is taken as the emission of a perfect absorber with its gap of 2.1872 eV, without spin–orbit coupling, at 300 K: J₀ = 2πq (kT)³ (x² + 2x + 2) exp(−x)/(h³c²) = 3.62e-31 mA/cm², with q the electron's charge and x the gap over kT. So a weak edge lowers the current, and isn't allowed to raise the open-circuit voltage, V = kT ln(J/J₀ + 1)/q. The efficiency is the greatest power on the diode's curve, J × V × the fill factor, over the sunlight's. All the sunlight above the gap would give 10.8 mA/cm² and 18.9%, which is Shockley and Queisser's limit. Defects, reflection and transport are left out.

| Thickness (nm) | J (mA/cm²) | Share of the light above the gap (%) | V (V) | Fill factor | Efficiency (%) |
| --- | --- | --- | --- | --- | --- |
| 50 | 0.38 | 4 | 1.787 | 0.925 | 0.6 |
| 100 | 0.71 | 7 | 1.803 | 0.926 | 1.2 |
| 200 | 1.26 | 12 | 1.818 | 0.926 | 2.1 |
| 500 | 2.34 | 22 | 1.834 | 0.927 | 4.0 |
| 1000 | 3.35 | 31 | 1.843 | 0.927 | 5.7 |
| 2000 | 4.31 | 40 | 1.850 | 0.927 | 7.4 |
| 5000 | 5.33 | 49 | 1.855 | 0.927 | 9.2 |

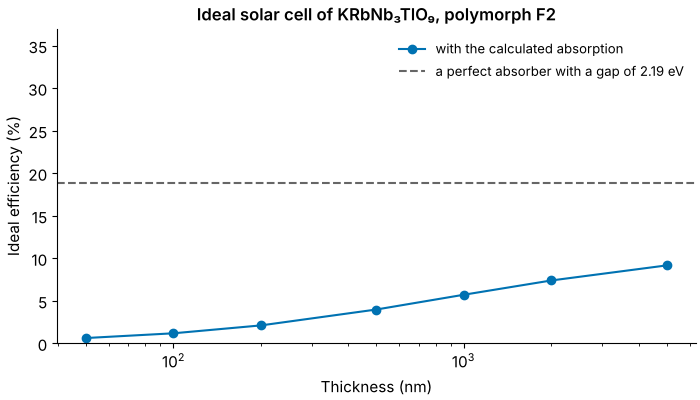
Ordering F2-133 (P1). An ideal solar cell's efficiency against the film's thickness, with two passes of the light and a perfect absorber's dark current.

#### Error bars

Each value was found again from the coarser mesh's spectrum, and with the gap raised by its own error bar. Its error bar is the root of the sum of the two changes' squares. That covers the sampling of the Brillouin zone alone. The last column has each value with r²SCAN+rVV10's own gap, and so shows how much it hangs on the functional. Neither covers excitons, local fields or the lattice's motion.

|  | Finer mesh | Coarser mesh | Gap raised by its error bar | ± | With no shift |
| --- | --- | --- | --- | --- | --- |
| Mean electronic permittivity after the shift | 5.082 | 4.965 | 5.079 | 0.118 | 5.434 |
| Least principal permittivity | 4.757 | 4.706 | 4.754 | 0.051 | 5.061 |
| Greatest principal permittivity | 5.283 | 5.156 | 5.279 | 0.126 | 5.675 |
| Mean index at 1064 nm | 2.2817 | 2.2544 | 2.2809 | 0.0273 | 2.3687 |
| Birefringence at 1064 nm without local fields | 0.1262 | 0.1059 | 0.1260 | 0.0203 | 0.1462 |
| Energy at which absorption first reaches 1 per µm (eV) | 3.202 | 2.967 | 3.207 | 0.235 | 2.691 |
| Absorption 0.5 eV above the least direct gap (1/µm) | 0.18 | 0.02 | 0.18 | 0.15 | 0.14 |
| Absorption 1 eV above the least direct gap (1/µm) | 0.97 | 4.73 | 0.97 | 3.76 | 0.78 |
| Ideal solar efficiency of a 500 nm film (%) | 3.98 | 3.65 | 3.94 | 0.34 | 8.06 |
| Ideal solar efficiency of a 2 µm film (%) | 7.40 | 5.49 | 7.32 | 1.91 | 14.05 |
| Solar limit of a perfect absorber with the same gap (%) | 18.85 | 18.85 | 18.73 | 0.12 | 30.34 |
| Reflectance at 589 nm (%) | 16.32 | 15.88 | 16.30 | 0.44 | 18.15 |

The error bar of HSE06's gaps is the 0.0059 eV between its two meshes, and covers the mesh alone.

### Means over the orderings

The weights are scaled to add to one: 0.825 and 0.175. The spread is the weighted standard deviation, and the error bar is the weighted mean of the orderings' own.

|  | F2-230 (P1) | F2-133 (P1) | Weighted mean | Spread |
| --- | --- | --- | --- | --- |
| Gap in r²SCAN+rVV10 (eV) | 1.57 | 1.61 | 1.58 | 0.01 |
| Least direct gap in r²SCAN+rVV10 (eV) | 1.57 | 1.61 | 1.58 | 0.01 |
| Gap in HSE06 (eV) | 2.13 | 2.19 | 2.14 ± 0.01 | 0.02 |
| Least direct gap after the shift (eV) | 2.13 | 2.19 | 2.14 ± 0.01 | 0.02 |
| Change of the gap by spin–orbit coupling (eV) | -0.01 | -0.01 | -0.01 | 0.00 |
| Gap in HSE06 with r²SCAN's spin–orbit change (eV) | 2.12 | 2.18 | 2.13 ± 0.01 | 0.02 |
| Mean electronic permittivity after the shift | 5.10 | 5.08 | 5.10 ± 0.12 | 0.01 |
| Most that the missing bands could add to it, by the sum rule | 0.83 | 0.82 | 0.83 | 0.00 |
| Least principal permittivity | 4.77 | 4.76 | 4.77 ± 0.05 | 0.01 |
| Greatest principal permittivity | 5.31 | 5.28 | 5.30 ± 0.13 | 0.01 |
| Mean permittivity with no shift | 5.44 | 5.43 | 5.44 | 0.00 |
| Mean index at 1064 nm | 2.286 | 2.282 | 2.285 ± 0.029 | 0.002 |
| Birefringence at 1064 nm without local fields | 0.128 | 0.126 | 0.128 ± 0.022 | 0.001 |
| Energy at which absorption first reaches 1 per µm (eV) | 2.98 | 3.20 | 3.02 ± 0.20 | 0.08 |
| Absorption 0.5 eV above the least direct gap (1/µm) | 0.2 | 0.2 | 0.2 ± 0.1 | 0.0 |
| Absorption 1 eV above the least direct gap (1/µm) | 1.0 | 1.0 | 1.0 ± 1.9 | 0.0 |
| Exciton's radius in the hydrogen model (Å) | 6.0 | 6.7 | 6.1 | 0.2 |
| Ideal solar efficiency of a 500 nm film (%) | 3.7 | 4.0 | 3.8 ± 0.6 | 0.1 |
| Ideal solar efficiency of a 2 µm film (%) | 6.9 | 7.4 | 7.0 ± 0.4 | 0.2 |
| Solar limit of a perfect absorber with the same gap (%) | 20.1 | 18.9 | 19.8 ± 0.1 | 0.5 |
| Reflectance at 589 nm (%) | 16.4 | 16.3 | 16.4 ± 0.5 | 0.0 |

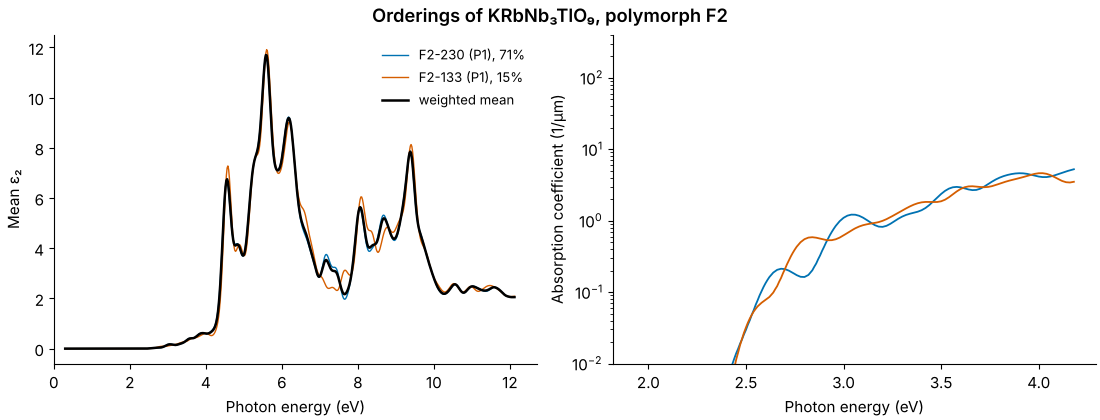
The mean ε₂ of each ordering, with the weight that it stands for at 300 K, and their weighted mean, smoothed by 0.05 eV (left), and each one's absorption near its edge (right). Any shift is each ordering's own.

### Limits

The shift rests on HSE06. Another hybrid can give another gap, which the error bars don't cover.

The exciton's radius is too small for the hydrogen model, so its binding is only a rough size.

Local fields differ between the axes, so they can change the birefringence by far more than its error bar here. A self-consistent response to a field includes them, and this spectrum doesn't.

Gaussians at a few k-points give the absorption just above the edge as separate bumps, and what they spill under the least direct gap is cut from ε₂ but kept in ε₁. So the onset and any thin film's efficiency are rough.



Further known sources of error: the limited number of empty bands.

## The gap against temperature of KRbNb3TlO9 in polymorph F2

Structure: F2-230 (P1), 60 atoms, which stands for 71% of the polymorph's weight at 300 K; these results are for that ordering alone

Atoms move even at 0 K, and that moves the band edges. The shift is found here by freezing the motion. In a supercell every phonon is given its root mean square amplitude at a temperature, with a random sign, and DFT gives the levels of that one arrangement. Each pattern of signs is calculated forward and reversed, which cancels every term that is odd in the displacements, and several patterns show how much is left of the cross terms between modes. The same signs serve at every temperature. Freezing the atoms is sound between levels that lie far more than a phonon's energy apart, and is rough for closer ones.

The levels are from VASP with r²SCAN+rVV10 at a cutoff of 500 eV. The density is summed at the one wave vector (¼, ¼, ¼) of the supercell, which can split degenerate levels a little, and the wave vectors of the band edges are added with no weight. The weighted point alone sets the Fermi level, so the occupations that VASP prints at the others mean nothing, and the edges are found by counting bands. Only differences from the same supercell at rest are used. A single edge's shift is measured from the cell's mean electrostatic potential, and only the gap's is free of that reference.

### The supercells and their phonons

A displaced supercell samples only the phonons whose waves fit it, so it should be wide in every direction. Among the multiples of the cell of its size, the roundest was taken, and a smaller one to show how much the size matters.

| Supercell | Atoms | Rows, in the cell's vectors | Lengths (Å) | Volume (Å³) |
| --- | --- | --- | --- | --- |
| Main | 120 | 1 −1 0; 1 1 0; 0 0 1 | 11.56, 11.63, 11.93 | 1603 |
| Small | 60 | 1 0 0; 0 1 0; 0 0 1 | 8.19, 8.21, 11.93 | 802 |

The phonons come from PET-MAD, a potential learned from r²SCAN, which is the one meant here unless another is named, by displacements of 0.02 Å at DFT's lattice. Its atoms were first relaxed, and moved by at most 0.050 Å. The modes are then laid on DFT's own positions. All of that took 155 s of wall time on 16 virtual x86-64 CPUs (AMD EPYC), loading included. The main supercell has 357 modes besides the translations, all real. Their frequencies in THz are:

```
1.68 1.70 1.74 1.78 1.88 1.90 1.94 1.95 1.96 1.97 2.00 2.02 2.02 2.05 2.05 2.08
2.09 2.10 2.10 2.12 2.15 2.16 2.18 2.23 2.27 2.38 2.46 2.59 2.60 2.64 2.68 2.82
2.90 3.02 3.07 3.16 3.19 3.24 3.25 3.39 3.44 3.47 3.51 3.55 3.58 3.61 3.64 3.67
3.68 3.69 3.72 3.79 3.84 3.85 3.90 3.98 3.98 4.01 4.04 4.05 4.11 4.12 4.14 4.17
4.22 4.24 4.26 4.30 4.33 4.33 4.33 4.36 4.39 4.41 4.42 4.45 4.48 4.54 4.54 4.65
4.67 4.76 4.78 4.86 4.88 4.92 4.92 4.94 4.95 4.97 5.00 5.02 5.07 5.07 5.16 5.20
5.26 5.26 5.29 5.30 5.32 5.36 5.37 5.38 5.41 5.42 5.43 5.46 5.47 5.50 5.50 5.54
5.60 5.64 5.65 5.71 5.73 5.86 5.86 5.87 5.88 6.00 6.04 6.07 6.09 6.12 6.22 6.24
6.28 6.32 6.32 6.33 6.36 6.37 6.39 6.43 6.43 6.47 6.47 6.50 6.51 6.51 6.55 6.59
6.62 6.67 6.69 6.72 6.75 6.76 6.80 6.82 6.82 6.85 6.92 7.03 7.13 7.14 7.21 7.21
7.23 7.24 7.28 7.31 7.37 7.37 7.42 7.58 7.60 7.67 7.70 7.76 7.81 7.92 8.04 8.06
8.07 8.11 8.18 8.19 8.34 8.38 8.38 8.49 8.58 8.63 8.66 8.70 8.70 8.76 8.77 8.78
8.80 8.81 8.81 8.84 8.89 8.89 8.92 8.93 8.95 8.98 8.99 9.05 9.08 9.08 9.10 9.12
9.15 9.15 9.22 9.23 9.26 9.28 9.33 9.33 9.33 9.35 9.40 9.43 9.45 9.47 9.48 9.48
9.58 9.64 9.66 9.68 9.70 9.72 9.75 9.88 9.97 9.98 10.00 10.06 10.10 10.10 10.12 10.26
10.41 10.46 10.51 10.54 10.55 10.56 10.62 10.74 10.75 10.79 10.86 10.88 10.90 10.92 10.96 11.02
11.08 11.09 11.48 11.57 11.64 11.72 11.74 11.76 11.77 11.81 11.94 11.94 12.07 12.12 12.12 12.14
12.16 12.23 12.23 12.28 12.30 12.34 12.37 12.42 12.46 12.49 12.50 12.57 12.81 12.84 12.99 13.01
13.07 13.07 13.23 13.30 13.67 15.01 15.04 15.33 15.64 15.65 15.68 15.70 15.78 15.79 15.81 15.83
15.95 15.96 15.98 16.00 16.33 16.43 16.53 16.55 16.79 16.81 16.92 17.11 17.29 17.37 17.37 17.42
17.47 17.52 17.56 17.60 17.79 18.41 18.44 18.51 18.54 18.79 18.85 19.23 19.26 19.30 21.89 22.27
23.20 23.21 23.36 23.57 23.68 23.82 23.88 23.93 23.97 24.04 24.06 24.07 24.17 24.18 24.27 24.37
24.40 24.55 24.75 25.20 25.35
```

A mode of angular frequency ω has the mean square amplitude σ² = (ħ/2ω) coth(ħω/2kT), in coordinates weighted by the square root of the mass. Summed over the modes, that gives each element's root mean square displacement along one axis, in pm:

| T (K) | O | Tl | K | Rb | Nb |
| --- | --- | --- | --- | --- | --- |
| 0 | 5.8 | 3.4 | 5.0 | 3.8 | 3.3 |
| 75 | 5.9 | 4.5 | 5.3 | 4.2 | 3.6 |
| 150 | 6.5 | 6.0 | 6.3 | 5.2 | 4.5 |
| 300 | 8.0 | 8.4 | 8.3 | 7.1 | 6.1 |
| 600 | 10.7 | 11.8 | 11.5 | 10.0 | 8.4 |

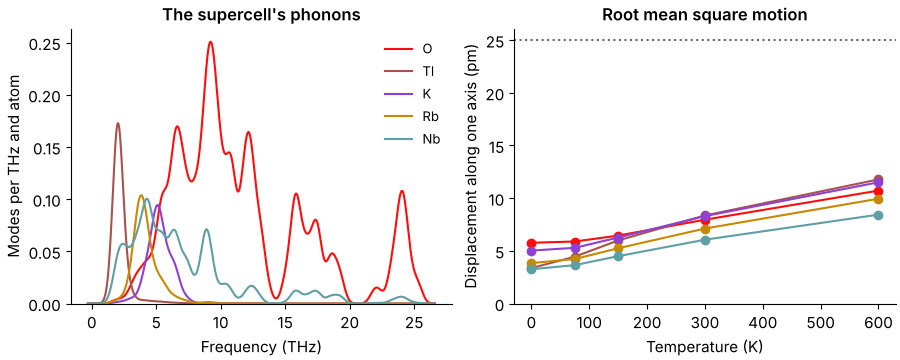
The phonons from which the supercell of 120 atoms is displaced, divided among the elements by their shares of each mode's kinetic energy (left), and each element's harmonic motion (right). Temperatures at which any element passes the dotted line aren't used.

Harmonic motion is taken as a guide only up to 25 pm, and the supercells are displaced as at 0, 300 and 600 K.

### The main supercell, of 120 atoms

At rest its 1008 electrons fill 504 bands. VASP's settings, its cycles and its levels round the gap were:

```
ENCUT = 500
EDIFF = 3.6e-05
NBANDS = 612
ISMEAR = 0
SIGMA = 0.02
METAGGA = R2SCAN
LUSE_VDW = True
BPARAM = 11.95
CPARAM = 0.0093
ISYM = -1
```

```
       N       E                     dE             d eps       ncg     rms          rms(c)
DAV:   1    -0.198052637214E+04   -0.19805E+04   -0.88132E+01  3825   0.194E+01    0.658E+01
DAV:   2    -0.196707278711E+04    0.13454E+02   -0.60182E+01  4125   0.223E+01    0.211E+01
DAV:   3    -0.196698379016E+04    0.88997E-01   -0.58714E+00  3990   0.764E+00    0.197E+01
DAV:   4    -0.196709776733E+04   -0.11398E+00   -0.12682E+00  4560   0.272E+00    0.806E+00
DAV:   5    -0.196698552812E+04    0.11224E+00   -0.45513E-01  4605   0.177E+00    0.310E+00
DAV:   6    -0.196698989642E+04   -0.43683E-02   -0.43390E-02  4650   0.609E-01    0.252E+00
DAV:   7    -0.196698998493E+04   -0.88515E-04   -0.82922E-03  4830   0.260E-01    0.184E+00
DAV:   8    -0.196699034656E+04   -0.36163E-03   -0.23794E-03  4815   0.136E-01    0.122E+00
DAV:   9    -0.196699008048E+04    0.26608E-03   -0.18242E-03  4755   0.126E-01    0.225E-01
DAV:  10    -0.196699015611E+04   -0.75625E-04   -0.27896E-04  3255   0.509E-02    0.185E-01
DAV:  11    -0.196699016216E+04   -0.60513E-05   -0.51480E-05  2010   0.263E-02    0.742E-02
DAV:  12    -0.196699015602E+04    0.61426E-05   -0.29484E-05  1860   0.230E-02
   1 F= -.19669902E+04 E0= -.19669902E+04  d E =-.432614E-49
```

```
 k-point     2 :       0.0000    0.0000    0.0000
  band No.  band energies     occupation
    499       4.3224      2.00000
    500       4.3459      2.00000
    501       4.4357      2.00000
    502       4.4657      2.00000
    503       4.7406      2.00000
    504       5.0331      2.00000
    505       6.6061      0.00000
    506       6.8689      0.00000
    507       6.9212      0.00000
    508       7.0915      0.00000
    509       7.1172      0.00000
    510       7.1247      0.00000
```

In the supercell's zone the valence edge lies at Γ, and the conduction edge at Γ. The gap at rest is 6.6061 − 5.0331 = 1.5730 eV, the energy is −1966.9902 eV, and the root mean square force 0.018 eV/Å.

Vibrations mix levels that are closer than a phonon's energy, which here reaches 105 meV. So each edge is followed as the mean of a group of levels, cut off at the widest spacing that starts within 100 meV of the edge and ends beyond 35 meV. That is one level for the valence edge, at 5.0331 eV, and one level for the conduction edge, at 6.6061 eV. Their separation at rest is 1.5730 eV, and its change is taken as the gap's shift.

#### Main supercell at 0 K

Pattern 1, forward: 12 cycles, energy −1963.3465 eV, root mean square force 0.672 eV/Å.

```
 k-point     2 :       0.0000    0.0000    0.0000
  band No.  band energies     occupation
    499       4.3453      2.00000
    500       4.3994      2.00000
    501       4.4377      2.00000
    502       4.4865      2.00000
    503       4.7754      2.00000
    504       5.0341      2.00000
    505       6.5607      0.00000
    506       6.8079      0.00000
    507       6.8317      0.00000
    508       6.9115      0.00000
    509       7.0594      0.00000
    510       7.0702      0.00000
```

Pattern 1, reversed: 12 cycles, energy −1963.2426 eV, root mean square force 0.728 eV/Å.

```
 k-point     2 :       0.0000    0.0000    0.0000
  band No.  band energies     occupation
    499       4.3681      2.00000
    500       4.4522      2.00000
    501       4.5080      2.00000
    502       4.5597      2.00000
    503       4.7965      2.00000
    504       5.0924      2.00000
    505       6.6505      0.00000
    506       6.8858      0.00000
    507       6.9120      0.00000
    508       6.9449      0.00000
    509       7.0889      0.00000
    510       7.1425      0.00000
```

Pattern 3, forward: 12 cycles, energy −1963.3150 eV, root mean square force 0.683 eV/Å.

```
 k-point     2 :       0.0000    0.0000    0.0000
  band No.  band energies     occupation
    499       4.4346      2.00000
    500       4.4967      2.00000
    501       4.5801      2.00000
    502       4.6244      2.00000
    503       4.9705      2.00000
    504       5.1805      2.00000
    505       6.5085      0.00000
    506       6.7271      0.00000
    507       6.8496      0.00000
    508       6.8832      0.00000
    509       6.9593      0.00000
    510       7.0786      0.00000
```

Pattern 3, reversed: 14 cycles, energy −1963.2709 eV, root mean square force 0.729 eV/Å.

```
 k-point     2 :       0.0000    0.0000    0.0000
  band No.  band energies     occupation
    499       4.2684      2.00000
    500       4.3453      2.00000
    501       4.4098      2.00000
    502       4.4885      2.00000
    503       4.7776      2.00000
    504       4.9813      2.00000
    505       6.6631      0.00000
    506       6.8530      0.00000
    507       6.9075      0.00000
    508       6.9800      0.00000
    509       7.0936      0.00000
    510       7.3271      0.00000
```

| Pattern | Separation, forward (eV) | Reversed (eV) | Their mean (eV) | Less that at rest (meV) | Valence edge's shift (meV) | Conduction edge's shift (meV) |
| --- | --- | --- | --- | --- | --- | --- |
| 1 | 1.5266 | 1.5581 | 1.5424 | −30.6 | +30.1 | −0.5 |
| 3 | 1.3280 | 1.6818 | 1.5049 | −68.1 | +47.8 | −20.3 |

The mean shift of the gap is −49.4 meV, with a standard error of 18.7 meV over the 2 patterns.

#### Main supercell at 300 K

Pattern 1, forward: 12 cycles, energy −1960.7294 eV, root mean square force 0.805 eV/Å.

```
 k-point     2 :       0.0000    0.0000    0.0000
  band No.  band energies     occupation
    499       4.3963      2.00000
    500       4.4584      2.00000
    501       4.4840      2.00000
    502       4.5498      2.00000
    503       4.8206      2.00000
    504       5.0656      2.00000
    505       6.5943      0.00000
    506       6.7956      0.00000
    507       6.8231      0.00000
    508       6.9464      0.00000
    509       7.0590      0.00000
    510       7.0988      0.00000
```

Pattern 1, reversed: 12 cycles, energy −1960.6956 eV, root mean square force 0.838 eV/Å.

```
 k-point     2 :       0.0000    0.0000    0.0000
  band No.  band energies     occupation
    499       4.4187      2.00000
    500       4.5288      2.00000
    501       4.5527      2.00000
    502       4.6342      2.00000
    503       4.8497      2.00000
    504       5.1344      2.00000
    505       6.7158      0.00000
    506       6.8959      0.00000
    507       6.9161      0.00000
    508       6.9589      0.00000
    509       7.1255      0.00000
    510       7.1883      0.00000
```

Pattern 2, forward: 12 cycles, energy −1960.9180 eV, root mean square force 0.782 eV/Å.

```
 k-point     2 :       0.0000    0.0000    0.0000
  band No.  band energies     occupation
    499       4.4095      2.00000
    500       4.5640      2.00000
    501       4.6622      2.00000
    502       4.6868      2.00000
    503       5.0142      2.00000
    504       5.1946      2.00000
    505       6.4892      0.00000
    506       6.6585      0.00000
    507       6.8091      0.00000
    508       6.8974      0.00000
    509       6.9040      0.00000
    510       7.0208      0.00000
```

Pattern 2, reversed: 15 cycles, energy −1960.6556 eV, root mean square force 0.878 eV/Å.

```
 k-point     2 :       0.0000    0.0000    0.0000
  band No.  band energies     occupation
    499       4.2506      2.00000
    500       4.4530      2.00000
    501       4.5466      2.00000
    502       4.6265      2.00000
    503       4.8434      2.00000
    504       5.1237      2.00000
    505       6.7108      0.00000
    506       7.0064      0.00000
    507       7.0786      0.00000
    508       7.2136      0.00000
    509       7.3326      0.00000
    510       7.3534      0.00000
```

Pattern 3, forward: 12 cycles, energy −1960.5410 eV, root mean square force 0.859 eV/Å.

```
 k-point     2 :       0.0000    0.0000    0.0000
  band No.  band energies     occupation
    499       4.4914      2.00000
    500       4.5618      2.00000
    501       4.6417      2.00000
    502       4.6954      2.00000
    503       5.0830      2.00000
    504       5.2270      2.00000
    505       6.5676      0.00000
    506       6.7554      0.00000
    507       6.8299      0.00000
    508       6.8476      0.00000
    509       7.0091      0.00000
    510       7.1472      0.00000
```

Pattern 3, reversed: 17 cycles, energy −1960.6505 eV, root mean square force 0.857 eV/Å.

```
 k-point     2 :       0.0000    0.0000    0.0000
  band No.  band energies     occupation
    499       4.2559      2.00000
    500       4.3934      2.00000
    501       4.4335      2.00000
    502       4.5413      2.00000
    503       4.8257      2.00000
    504       5.0036      2.00000
    505       6.6905      0.00000
    506       6.8382      0.00000
    507       6.9341      0.00000
    508       7.0113      0.00000
    509       7.2245      0.00000
    510       7.3599      0.00000
```

| Pattern | Separation, forward (eV) | Reversed (eV) | Their mean (eV) | Less that at rest (meV) | Valence edge's shift (meV) | Conduction edge's shift (meV) |
| --- | --- | --- | --- | --- | --- | --- |
| 1 | 1.5287 | 1.5814 | 1.5550 | −17.9 | +66.9 | +48.9 |
| 2 | 1.2946 | 1.5871 | 1.4408 | −132.1 | +126.1 | −6.1 |
| 3 | 1.3406 | 1.6869 | 1.5137 | −59.2 | +82.2 | +22.9 |

The mean shift of the gap is −69.8 meV, with a standard error of 33.4 meV over the 3 patterns.

#### Main supercell at 600 K

Pattern 1, forward: 12 cycles, energy −1955.7739 eV, root mean square force 1.089 eV/Å.

```
 k-point     2 :       0.0000    0.0000    0.0000
  band No.  band energies     occupation
    499       4.4786      2.00000
    500       4.5261      2.00000
    501       4.5683      2.00000
    502       4.6423      2.00000
    503       4.8882      2.00000
    504       5.1119      2.00000
    505       6.6193      0.00000
    506       6.7413      0.00000
    507       6.8131      0.00000
    508       6.9727      0.00000
    509       7.0434      0.00000
    510       7.1361      0.00000
```

Pattern 1, reversed: 12 cycles, energy −1955.8258 eV, root mean square force 1.100 eV/Å.

```
 k-point     2 :       0.0000    0.0000    0.0000
  band No.  band energies     occupation
    499       4.5121      2.00000
    500       4.6110      2.00000
    501       4.6543      2.00000
    502       4.7442      2.00000
    503       4.9322      2.00000
    504       5.2052      2.00000
    505       6.7812      0.00000
    506       6.8517      0.00000
    507       6.9249      0.00000
    508       6.9922      0.00000
    509       7.1567      0.00000
    510       7.2187      0.00000
```

Pattern 2, forward: 12 cycles, energy −1956.2699 eV, root mean square force 1.020 eV/Å.

```
 k-point     2 :       0.0000    0.0000    0.0000
  band No.  band energies     occupation
    499       4.5054      2.00000
    500       4.6842      2.00000
    501       4.7882      2.00000
    502       4.8011      2.00000
    503       5.2087      2.00000
    504       5.3556      2.00000
    505       6.4962      0.00000
    506       6.6162      0.00000
    507       6.8044      0.00000
    508       6.8546      0.00000
    509       6.8882      0.00000
    510       7.0251      0.00000
```

Pattern 2, reversed: 12 cycles, energy −1955.7156 eV, root mean square force 1.188 eV/Å.

```
 k-point     2 :       0.0000    0.0000    0.0000
  band No.  band energies     occupation
    499       4.4607      2.00000
    500       4.5284      2.00000
    501       4.6213      2.00000
    502       4.7569      2.00000
    503       4.9817      2.00000
    504       5.2123      2.00000
    505       6.7598      0.00000
    506       7.0618      0.00000
    507       7.1380      0.00000
    508       7.2443      0.00000
    509       7.3594      0.00000
    510       7.4437      0.00000
```

Pattern 3, forward: 37 cycles, energy −1955.0319 eV, root mean square force 1.265 eV/Å.

```
 k-point     2 :       0.0000    0.0000    0.0000
  band No.  band energies     occupation
    499       4.5750      2.00000
    500       4.6356      2.00000
    501       4.7410      2.00000
    502       4.8102      2.00000
    503       5.2441      2.00000
    504       5.3231      2.00000
    505       6.5979      0.00000
    506       6.7119      0.00000
    507       6.7793      0.00000
    508       6.8436      0.00000
    509       7.0540      0.00000
    510       7.1875      0.00000
```

Pattern 3, reversed: 12 cycles, energy −1955.4203 eV, root mean square force 1.190 eV/Å.

```
 k-point     2 :       0.0000    0.0000    0.0000
  band No.  band energies     occupation
    499       4.2931      2.00000
    500       4.4201      2.00000
    501       4.5004      2.00000
    502       4.6289      2.00000
    503       4.9096      2.00000
    504       5.0482      2.00000
    505       6.6703      0.00000
    506       6.7728      0.00000
    507       7.0074      0.00000
    508       7.0459      0.00000
    509       7.3356      0.00000
    510       7.3670      0.00000
```

| Pattern | Separation, forward (eV) | Reversed (eV) | Their mean (eV) | Less that at rest (meV) | Valence edge's shift (meV) | Conduction edge's shift (meV) |
| --- | --- | --- | --- | --- | --- | --- |
| 1 | 1.5074 | 1.5760 | 1.5417 | −31.3 | +125.4 | +94.2 |
| 2 | 1.1406 | 1.5475 | 1.3441 | −228.9 | +250.8 | +21.9 |
| 3 | 1.2748 | 1.6221 | 1.4485 | −124.5 | +152.5 | +28.0 |

The mean shift of the gap is −128.3 meV, with a standard error of 57.1 meV over the 3 patterns.

Pattern 2 at 0 K isn't used, since a run didn't finish.

### The small supercell, of 60 atoms

At rest its 504 electrons fill 252 bands. VASP's settings, its cycles and its levels round the gap were:

```
ENCUT = 500
EDIFF = 1.8e-05
NBANDS = 306
ISMEAR = 0
SIGMA = 0.02
METAGGA = R2SCAN
LUSE_VDW = True
BPARAM = 11.95
CPARAM = 0.0093
ISYM = -1
```

```
       N       E                     dE             d eps       ncg     rms          rms(c)
DAV:   1    -0.992754126713E+03   -0.99275E+03   -0.47921E+01  2010   0.232E+01    0.530E+01
DAV:   2    -0.983667636645E+03    0.90865E+01   -0.34323E+01  2220   0.251E+01    0.252E+01
DAV:   3    -0.983649664918E+03    0.17972E-01   -0.36223E+00  2085   0.769E+00    0.186E+01
DAV:   4    -0.983722071762E+03   -0.72407E-01   -0.10293E+00  2370   0.369E+00    0.997E+00
DAV:   5    -0.983624905230E+03    0.97167E-01   -0.36860E-01  2340   0.237E+00    0.200E+00
DAV:   6    -0.983627541934E+03   -0.26367E-02   -0.38815E-02  2385   0.628E-01    0.138E+00
DAV:   7    -0.983627403014E+03    0.13892E-03   -0.40983E-03  2475   0.251E-01    0.132E+00
DAV:   8    -0.983627531905E+03   -0.12889E-03   -0.32103E-03  2280   0.257E-01    0.172E+00
DAV:   9    -0.983627041985E+03    0.48992E-03   -0.17286E-03  2400   0.163E-01    0.632E-01
DAV:  10    -0.983627012812E+03    0.29172E-04   -0.36414E-04  2265   0.625E-02    0.316E-01
DAV:  11    -0.983626997739E+03    0.15073E-04   -0.43419E-05  1215   0.373E-02    0.193E-01
DAV:  12    -0.983626997686E+03    0.53020E-07   -0.20011E-05   990   0.210E-02
   1 F= -.98362700E+03 E0= -.98362700E+03  d E =-.620306E-42
```

```
 k-point     2 :       0.0000    0.0000    0.0000
  band No.  band energies     occupation
    247       3.7747      2.00000
    248       3.7843      2.00000
    249       4.0254      2.00000
    250       4.2077      2.00000
    251       4.7377      2.00000
    252       5.0306      0.38297
    253       6.6096      0.00000
    254       6.8723      0.00000
    255       6.9249      0.00000
    256       7.0949      0.00000
    257       7.1206      0.00000
    258       7.1284      0.00000
```

In the supercell's zone the valence edge lies at Γ, and the conduction edge at Γ. The gap at rest is 6.6096 − 5.0306 = 1.5790 eV, the energy is −983.6270 eV, and the root mean square force 0.025 eV/Å.

Vibrations mix levels that are closer than a phonon's energy, which here reaches 105 meV. So each edge is followed as the mean of a group of levels, cut off at the widest spacing that starts within 100 meV of the edge and ends beyond 35 meV. That is one level for the valence edge, at 5.0306 eV, and one level for the conduction edge, at 6.6096 eV. Their separation at rest is 1.5790 eV, and its change is taken as the gap's shift.

#### Small supercell at 300 K

Pattern 1, forward: 13 cycles, energy −980.6294 eV, root mean square force 0.816 eV/Å.

```
 k-point     2 :       0.0000    0.0000    0.0000
  band No.  band energies     occupation
    247       3.9899      2.00000
    248       4.0417      2.00000
    249       4.1336      2.00000
    250       4.3171      2.00000
    251       4.8427      2.00000
    252       5.2329      1.77798
    253       6.6046      0.00000
    254       6.7241      0.00000
    255       6.7710      0.00000
    256       6.8123      0.00000
    257       6.9641      0.00000
    258       7.0895      0.00000
```

Pattern 1, reversed: 12 cycles, energy −980.4181 eV, root mean square force 0.902 eV/Å.

```
 k-point     2 :       0.0000    0.0000    0.0000
  band No.  band energies     occupation
    247       4.0280      2.00000
    248       4.0960      2.00000
    249       4.2172      2.00000
    250       4.3609      2.00000
    251       4.8775      2.00000
    252       5.0779      2.00000
    253       6.6908      0.00000
    254       6.8188      0.00000
    255       6.9251      0.00000
    256       7.1552      0.00000
    257       7.2246      0.00000
    258       7.4353      0.00000
```

Pattern 2, forward: 12 cycles, energy −980.3693 eV, root mean square force 0.902 eV/Å.

```
 k-point     2 :       0.0000    0.0000    0.0000
  band No.  band energies     occupation
    247       3.8912      2.00000
    248       3.8949      2.00000
    249       4.1598      2.00000
    250       4.4331      2.00000
    251       4.8794      2.00000
    252       5.0958      2.00000
    253       6.8025      0.00000
    254       7.1014      0.00000
    255       7.2210      0.00000
    256       7.2476      0.00000
    257       7.3351      0.00000
    258       7.3589      0.00000
```

Pattern 2, reversed: 12 cycles, energy −980.6506 eV, root mean square force 0.773 eV/Å.

```
 k-point     2 :       0.0000    0.0000    0.0000
  band No.  band energies     occupation
    247       3.9856      2.00000
    248       4.0144      2.00000
    249       4.1833      2.00000
    250       4.3030      2.00000
    251       4.8065      2.00000
    252       5.1136      2.00000
    253       6.4528      0.00000
    254       6.5856      0.00000
    255       6.6617      0.00000
    256       6.8553      0.00000
    257       7.0253      0.00000
    258       7.1006      0.00000
```

| Pattern | Separation, forward (eV) | Reversed (eV) | Their mean (eV) | Less that at rest (meV) | Valence edge's shift (meV) | Conduction edge's shift (meV) |
| --- | --- | --- | --- | --- | --- | --- |
| 1 | 1.3717 | 1.6129 | 1.4923 | −86.7 | +124.8 | +38.1 |
| 2 | 1.7067 | 1.3392 | 1.5230 | −56.1 | +74.1 | +18.0 |

The mean shift of the gap is −71.4 meV, with a standard error of 15.3 meV over the 2 patterns.

### Wider groups of levels

Displacements also make the edge's levels repel those a little further out. That narrows the gap in the real crystal too, but a supercell holds only a few of those levels, and one that happens to lie close can push far too hard. In a flat band the outermost level is also just that of the site which the displacements favour most. The mean of a wider group, cut off at the widest spacing between 0.15 and 0.35 eV from the edge, has none of these effects among its own levels, real or not, though it keeps those with deeper ones, and may take in other bands that move differently. Its difference from the edge's own shift is counted as an error. In the main supercell the wide groups have 1 and 1 of the valence and conduction levels, whose means lie 1.5730 eV apart at rest. In the small supercell the wide groups have 2 and 1 of the valence and conduction levels, whose means lie 1.7255 eV apart at rest.

| Supercell | T (K) | Pattern | Separation, forward (eV) | Reversed (eV) | Their mean less that at rest (meV) |
| --- | --- | --- | --- | --- | --- |
| Main | 0 | 1 | 1.5266 | 1.5581 | −30.6 |
| Main | 0 | 3 | 1.3280 | 1.6818 | −68.1 |
| Main | 300 | 1 | 1.5287 | 1.5814 | −17.9 |
| Main | 300 | 2 | 1.2946 | 1.5871 | −132.1 |
| Main | 300 | 3 | 1.3406 | 1.6869 | −59.2 |
| Main | 600 | 1 | 1.5074 | 1.5760 | −31.3 |
| Main | 600 | 2 | 1.1406 | 1.5475 | −228.9 |
| Main | 600 | 3 | 1.2748 | 1.6221 | −124.5 |
| Small | 300 | 1 | 1.5668 | 1.7131 | −85.5 |
| Small | 300 | 2 | 1.8149 | 1.4928 | −71.6 |

### The amplitudes against DFT's forces

The displaced supercells also test the amplitudes. DFT's forces F do the work W = −F·u against the displacements u, which for harmonic motion is twice the energy E above rest. So 2E − W/2 is the quadratic part of DFT's energy, which should equal the potential's harmonic energy, and W/2 − E is the quartic part.

| T (K) | Pattern | Potential's harmonic energy (eV) | E, mean of the pair (eV) | W, mean of the pair (eV) | Quadratic part (eV) | Quartic part (eV) |
| --- | --- | --- | --- | --- | --- | --- |
| 0 | 1 | 3.420 | 3.696 | 7.484 | 3.649 | 0.046 |
| 0 | 3 | 3.420 | 3.697 | 7.538 | 3.625 | 0.072 |
| 300 | 1 | 5.667 | 6.278 | 12.970 | 6.070 | 0.208 |
| 300 | 2 | 5.667 | 6.203 | 12.787 | 6.013 | 0.190 |
| 300 | 3 | 5.667 | 6.394 | 13.659 | 5.959 | 0.435 |
| 600 | 1 | 9.797 | 11.190 | 23.751 | 10.505 | 0.685 |
| 600 | 2 | 9.797 | 10.997 | 23.164 | 10.413 | 0.585 |
| 600 | 3 | 9.797 | 11.764 | 26.361 | 10.348 | 1.416 |

The mean work over twice the potential's mean harmonic energy is r = 1.098 at 0 K, r = 1.159 at 300 K and r = 1.247 at 600 K. A ratio above 1, from either part, means that DFT's own amplitudes would be smaller. Their squares, and with them the shift, go as 1/√r at 0 K and nearer to 1/r when warm.

### Polar waves longer than the supercell

A periodic supercell holds no wave longer than itself, and so misses the long-range field of those longitudinal optical phonons, which binds a free electron and a free hole. That part is added by Fröhlich's model, to lowest order, over a sphere of wave vectors with the volume of the supercell's zone. Its radius is q = (6π²/1603)^(1/3) = 0.3330 Å⁻¹. A phonon of energy ħω and strength s moves an edge of mass m into the gap by s (e²k/π) [(n + 1) arctan(q/k) + (n/2) ln|(q − k)/(q + k)|], where k = √(2mω/ħ), n is its Bose occupation and e² = 14.400 eV Å. The second term, for absorption, works against the first, so this part need not grow on warming. Its singularity at q = k is rounded off over a tenth of k.

The phonons and strengths are the poles of the inverse of the direction-averaged permittivity, from this structure's Born charges, modes at Γ and electronic permittivity, ε∞ = 5.298. Those three are taken from the calculation of the permittivity and Born charges, by perturbation theory and finite displacements. The strengths add up to 0.1750, which is 1/ε∞ less the inverse of the static permittivity. The bands' curvatures are second differences of VASP's r²SCAN levels in the relaxed structure, at each edge and 0.05 Å⁻¹ to either side of it:

| Inverse mass (1/mₑ) | Along x | Along y | Along z |
| --- | --- | --- | --- |
| Holes | 0.336 | 1.071 | 0.220 |
| Electrons | 1.323 | 1.102 | 2.646 |

The masses are the inverses of these. The formula is averaged over 400 directions d, along each of which the inverse mass is the sum of d²/m over x, y and z.

| Phonon (meV) | Strength s | Hole at 0 K (meV) | Electron at 0 K (meV) | Hole at 300 K (meV) | Electron at 300 K (meV) | Hole at 600 K (meV) | Electron at 600 K (meV) |
| --- | --- | --- | --- | --- | --- | --- | --- |
| 9.69 | 0.0001 | 0.1 | 0.0 | 0.2 | 0.1 | 0.3 | 0.2 |
| 10.56 | 0.0002 | 0.1 | 0.1 | 0.3 | 0.2 | 0.5 | 0.3 |
| 17.59 | 0.0011 | 0.7 | 0.4 | 1.1 | 0.7 | 1.8 | 1.2 |
| 20.62 | 0.0001 | 0.1 | 0.0 | 0.1 | 0.1 | 0.2 | 0.1 |
| 20.86 | 0.0034 | 2.1 | 1.3 | 3.3 | 2.1 | 5.1 | 3.5 |
| 24.90 | 0.0008 | 0.5 | 0.3 | 0.7 | 0.5 | 1.1 | 0.7 |
| 25.05 | 0.0002 | 0.1 | 0.1 | 0.2 | 0.1 | 0.2 | 0.2 |
| 25.19 | 0.0024 | 1.6 | 1.0 | 2.2 | 1.4 | 3.2 | 2.3 |
| 25.32 | 0.0017 | 1.1 | 0.7 | 1.5 | 1.0 | 2.3 | 1.6 |
| 25.96 | 0.0002 | 0.1 | 0.1 | 0.2 | 0.1 | 0.2 | 0.2 |
| 26.50 | 0.0044 | 3.0 | 1.8 | 4.1 | 2.7 | 5.9 | 4.1 |
| 26.66 | 0.0011 | 0.8 | 0.5 | 1.0 | 0.7 | 1.5 | 1.1 |
| 27.25 | 0.0027 | 1.9 | 1.1 | 2.5 | 1.7 | 3.6 | 2.5 |
| 27.40 | 0.0002 | 0.1 | 0.1 | 0.2 | 0.1 | 0.3 | 0.2 |
| 27.44 | 0.0005 | 0.4 | 0.2 | 0.5 | 0.3 | 0.7 | 0.5 |
| 27.95 | 0.0002 | 0.1 | 0.1 | 0.2 | 0.1 | 0.3 | 0.2 |
| 28.21 | 0.0001 | 0.1 | 0.1 | 0.1 | 0.1 | 0.2 | 0.1 |
| 34.45 | 0.0001 | 0.1 | 0.1 | 0.1 | 0.1 | 0.2 | 0.1 |
| 35.00 | 0.0001 | 0.1 | 0.1 | 0.1 | 0.1 | 0.1 | 0.1 |
| 36.13 | 0.0002 | 0.2 | 0.1 | 0.2 | 0.1 | 0.3 | 0.2 |
| 40.68 | 0.0001 | 0.1 | 0.1 | 0.1 | 0.1 | 0.1 | 0.1 |
| 40.87 | 0.0002 | 0.2 | 0.1 | 0.2 | 0.1 | 0.2 | 0.2 |
| 40.95 | 0.0003 | 0.2 | 0.2 | 0.3 | 0.2 | 0.3 | 0.3 |
| 49.03 | 0.0006 | 0.5 | 0.3 | 0.5 | 0.3 | 0.6 | 0.4 |
| 49.29 | 0.0016 | 1.3 | 0.9 | 1.5 | 1.0 | 1.7 | 1.3 |
| 49.96 | 0.0068 | 5.7 | 3.7 | 6.2 | 4.2 | 7.3 | 5.5 |
| 50.21 | 0.0049 | 4.1 | 2.6 | 4.4 | 3.0 | 5.2 | 3.9 |
| 50.32 | 0.0069 | 5.8 | 3.7 | 6.2 | 4.2 | 7.4 | 5.5 |
| 50.65 | 0.0040 | 3.3 | 2.2 | 3.6 | 2.4 | 4.3 | 3.2 |
| 51.89 | 0.0001 | 0.1 | 0.1 | 0.1 | 0.1 | 0.1 | 0.1 |
| 60.57 | 0.0033 | 3.0 | 1.9 | 3.1 | 2.1 | 3.4 | 2.6 |
| 62.27 | 0.0001 | 0.1 | 0.1 | 0.1 | 0.1 | 0.1 | 0.1 |
| 68.91 | 0.0003 | 0.2 | 0.2 | 0.2 | 0.2 | 0.3 | 0.2 |
| 70.51 | 0.0005 | 0.5 | 0.3 | 0.5 | 0.4 | 0.6 | 0.4 |
| 71.20 | 0.0011 | 1.0 | 0.7 | 1.0 | 0.7 | 1.1 | 0.9 |
| 71.42 | 0.0068 | 6.3 | 4.2 | 6.4 | 4.4 | 6.8 | 5.2 |
| 72.88 | 0.0002 | 0.2 | 0.1 | 0.2 | 0.1 | 0.2 | 0.1 |
| 95.16 | 0.0718 | 72.1 | 49.5 | 72.1 | 50.3 | 72.2 | 55.7 |
| 96.02 | 0.0251 | 25.3 | 17.4 | 25.3 | 17.7 | 25.3 | 19.5 |
| 97.64 | 0.0069 | 7.0 | 4.8 | 7.0 | 4.9 | 7.0 | 5.4 |
| 101.86 | 0.0026 | 2.6 | 1.8 | 2.6 | 1.8 | 2.6 | 2.0 |
| 102.57 | 0.0098 | 10.0 | 6.9 | 10.0 | 7.0 | 9.9 | 7.6 |
| 104.39 | 0.0001 | 0.1 | 0.1 | 0.1 | 0.1 | 0.1 | 0.1 |
| 104.69 | 0.0008 | 0.8 | 0.6 | 0.8 | 0.6 | 0.8 | 0.6 |
| 105.20 | 0.0001 | 0.1 | 0.1 | 0.1 | 0.1 | 0.1 | 0.1 |
| Sum | 0.1750 | 163.8 | 110.3 | 171.5 | 118.3 | 185.9 | 140.4 |

Both edges move into the gap, so its shift is minus their sum. A band isn't parabolic over the whole sphere, so the sum is repeated with every mass halved and doubled, and the larger change is its error bar.

| T (K) | Shift of the gap (meV) | With the masses halved | Doubled | Error bar |
| --- | --- | --- | --- | --- |
| 0 | −274.1 | −216.6 | −334.2 | 60.1 |
| 300 | −289.8 | −231.7 | −346.2 | 58.1 |
| 600 | −326.2 | −272.4 | −364.8 | 53.9 |

Fröhlich's coupling constant, the sum of s e²k/2ħω averaged over directions, is 3.59 for holes and 1.94 for electrons with these masses. The carriers' calculation uses its own bands' thermally averaged masses and one effective phonon, so its constants differ.

### Thermal expansion

The supercells keep the static lattice. In the calculation of compression and biaxial strain, VASP's relaxations under pressure changed this polymorph's gap by dE/d ln V = 13.07 eV. The calculation of thermal expansion and heat capacity works to first order in the phonons' Grüneisen tensors, in the structure search's learned potential, which isn't PET-MAD. It gave the volume's expansion coefficient, in 10⁻⁶/K, as 14.4 at 100 K, 20.2 at 200 K, 22.0 at 300 K, 22.9 at 400 K and 23.6 at 600 K. That is joined by straight lines from zero at 0 K and integrated. This leaves out the expansion by zero-point motion, and takes the cell to swell in the shape in which it shrinks under pressure.

| T (K) | ΔV/V | Shift of the gap (meV) |
| --- | --- | --- |
| 300 | 0.00456 | 13.07 eV × 0.00456 = +59.6 |
| 600 | 0.01145 | 13.07 eV × 0.01145 = +149.7 |

### Error bars and the sum

The sampling error is the standard error over the patterns. The error from the choice of levels is the difference from the wide groups' mean shifts, of −49.4 meV at 0 K, −69.8 meV at 300 K and −128.3 meV at 600 K. The error from the size is the difference between the two supercells' wide groups at 300 K, |−69.8 − (−78.6)| = 8.8 meV, or that difference's standard error of 34.1 meV if it is more. It includes the smaller supercell's sampling noise and its coarser sum over the electrons' wave vectors, and tests no direction in which the two are equally long. At another temperature it is multiplied by the ratio of the wide groups' shifts, capped at 2. The error from the amplitudes is the shift times |1/√r − 1| at 0 K, and times |1/r − 1| above.

| T (K) | Sampling (meV) | Choice of levels (meV) | Supercell's size, by the wider groups (meV) | Amplitudes (meV) | In quadrature (meV) | DFT's restoring work over the harmonic one |
| --- | --- | --- | --- | --- | --- | --- |
| 0 | 18.7 | 0.0 | 24.1 | 2.3 | 30.6 | 1.10 |
| 300 | 33.4 | 0.0 | 34.1 | 9.6 | 48.7 | 1.16 |
| 600 | 57.1 | 0.0 | 62.7 | 25.4 | 88.5 | 1.25 |

The parts add up as follows, and their bars in quadrature.

| T (K) | In the supercell (meV) | By longer polar waves (meV) | By expansion (meV) | In all (meV) |
| --- | --- | --- | --- | --- |
| 0 | −49 ± 31 | −274 ± 60 | 0 | −323 ± 67 |
| 300 | −70 ± 49 | −290 ± 58 | +60 | −300 ± 76 |
| 600 | −128 ± 88 | −326 ± 54 | +150 | −304 ± 104 |

Between 300 and 600 K the slope is (−304 − (−300))/300 = −0.013 meV/K. The patterns' own slopes in the supercell are −0.044, −0.323 and −0.218 meV/K, with a standard error of 0.081. The errors from the levels, the size and the amplitudes change between those temperatures by 0.000, 0.095 and 0.053 meV/K, and all four in quadrature give ±0.136 meV/K.

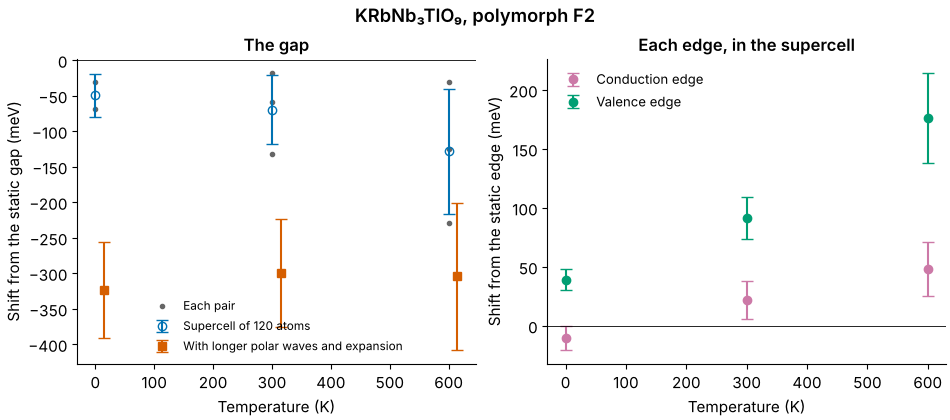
The gap's shift from its value with the atoms at rest, with its error bars (left), and each edge's shift in the main supercell, with its standard error (right). Points of one temperature are set a little apart.

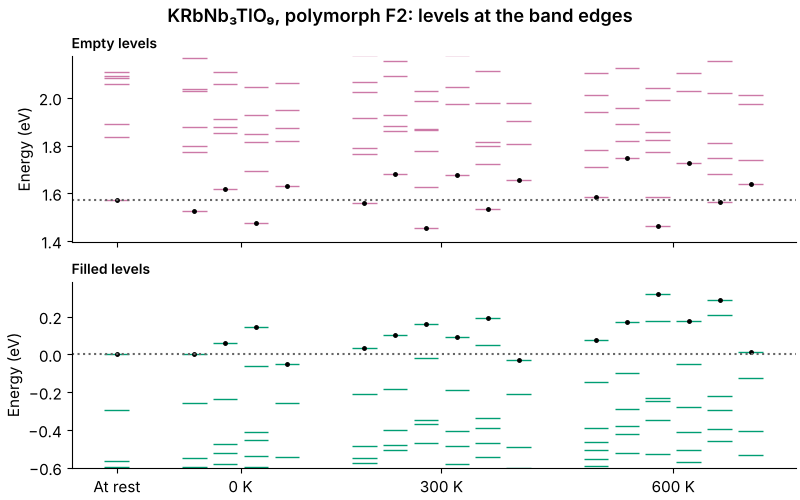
The levels at each band edge's wave vector in the main supercell, at rest and in each displaced arrangement that is used, measured from the highest filled level at rest. Black dots are the means that stand for the edges, and the dotted lines are those at rest.

### Limits

No bar covers the functional's error in the coupling, or the error of the expansion's part. Self-trapping and spin–orbit coupling are left out. Each edge is followed at one wave vector, and another may pass it.

Fröhlich's coupling constant is 3.6 for holes, from the masses at the very edges and summed over all polar phonons (thermally averaged masses and one effective phonon, as used for mobility, give other values). The longer polar waves are taken only to lowest order, which no bar covers.

The longer polar waves' part is for a free electron and a free hole, and would be smaller for a bound pair. Its bar is from halving and doubling the masses.

The expansion by zero-point motion is left out.

### Wall time and hardware

Phonons by finite displacements in PET-MAD, supercells of 120 and 60 atoms: 155 s of wall time on 16 virtual x86-64 CPUs (AMD EPYC), loading included
VASP, r²SCAN+rVV10, self-consistent supercell of 120 atoms: a median of 34.5 min of wall time each (14 to 151 over 18 runs, to the nearest minute), on 60 virtual x86-64 CPUs of shared hosts
VASP, r²SCAN+rVV10, self-consistent supercell of 60 atoms: a median of 3 min of wall time each (2 to 5 over 5 runs, to the nearest minute), on 60 virtual x86-64 CPUs of shared hosts

## NMR shieldings of KRbNb3TlO9, polymorph F2

A magnetic field drives currents in the electrons, whose own field at a nucleus is −σB. The shielding tensor σ has principal values σ₁₁ ≤ σ₂₂ ≤ σ₃₃. Their mean is the isotropic shielding, which places a line under fast spinning. The span σ₃₃ − σ₁₁ and the skew, 3(mean − σ₂₂)/span, give the shape of a powder's line at rest. A spectrum shows shifts and not shieldings, δ = σ(reference) − σ, so each reference here is calculated too.

VASP finds the currents by linear response with gauge-including projectors (GIPAW), at a cutoff of 600 eV and with scalar relativity. It has that response neither for hybrids nor with the kinetic-energy density, so the functional is r²SCAN-L, the form of r²SCAN that takes the density's Laplacian in its place, on the structures as r²SCAN+rVV10 relaxed them. Its gaps are too narrow, which tends to stretch the differences between sites. The k-meshes are moved off Γ, which makes them converge faster, and each crystal is run on two. Their difference is the error bar, which leaves out the functional's error, vibrations and spin–orbit coupling. That last omission matters at and beside Tl.

VASP lists each atom's tensor without and with the field of the sample's own magnetisation. The first is used here, and that field is added for a sphere from the valence electrons' susceptibility, since spherical cores add nothing to another nucleus's isotropic shielding. VASP has two approximations to that susceptibility, and this is the one called vGv, whereas its own second column takes pGv. The tensors are then averaged over the crystal's symmetry, of which VASP may use only a part.

Ordering of polymorph F2: F2-230, P1, 60 atoms, standing for orderings with 71% of the polymorph's weight at 300 K. Rb has a softer PAW file than is usual for shieldings, and ± leaves out any error from that.

For reference, KNbO3, RbNbO3 and NbTlO3 are relaxed in the same way and put through the same calculation. They made up the lowest mixture of competing phases at 0 K in the learned potential of the structure search. DFT may favour another mixture, so a sample that split could hold other phases, with other spectra.

### KRbNb3TlO9, polymorph F2, ordering F2-230

Within 0.02 Å its space group is P1, and its cell of 60 atoms has these vectors in Å, which fix x, y and z: a₁ = (-8.1853, 0.0000, 0.0000); a₂ = (-0.0486, -8.2068, 0.0000); a₃ = (0.0007, 0.0001, 11.9338). Each atom's number in VASP's tables for this cell (a supercell has its own), its site and its fractional coordinates are:

```
  1 O1    0.07007 0.56548 0.30673
  2 O2    0.31886 0.56158 0.13987
  3 O3    0.06562 0.82117 0.14043
  4 O4    0.06963 0.56286 0.63958
  5 O5    0.81964 0.55997 0.47524
  6 O6    0.06802 0.31880 0.47476
  7 O7    0.56366 0.56526 0.97284
  8 O8    0.31921 0.55914 0.80559
  9 O9    0.06538 0.82174 0.80563
 10 O10   0.56384 0.56551 0.30664
 11 O11   0.82034 0.56391 0.13989
 12 O12   0.07122 0.31965 0.13995
 13 O13   0.56608 0.56363 0.63973
 14 O14   0.31941 0.55927 0.47361
 15 O15   0.06419 0.82174 0.47292
 16 O16   0.07103 0.56432 0.97249
 17 O17   0.81946 0.55880 0.80375
 18 O18   0.06842 0.31882 0.80423
 19 O19   0.56407 0.06898 0.30647
 20 O20   0.81959 0.06407 0.14058
 21 O21   0.55722 0.31884 0.13992
 22 O22   0.56505 0.07217 0.63970
 23 O23   0.31932 0.06830 0.47346
 24 O24   0.56095 0.82121 0.47351
 25 O25   0.07128 0.07050 0.97268
 26 O26   0.81935 0.06972 0.80444
 27 O27   0.56097 0.31820 0.80470
 28 O28   0.06947 0.06875 0.30642
 29 O29   0.31860 0.06708 0.14001
 30 O30   0.56033 0.82058 0.14001
 31 O31   0.06989 0.07265 0.63961
 32 O32   0.81935 0.06807 0.47394
 33 O33   0.56131 0.31836 0.47463
 34 O34   0.56284 0.07012 0.97300
 35 O35   0.31943 0.06843 0.80557
 36 O36   0.56016 0.82098 0.80568
 37 K1    0.80558 0.30463 0.63952
 38 K2    0.30484 0.30493 0.97270
 39 K3    0.30444 0.30447 0.30695
 40 K4    0.30540 0.30514 0.63961
 41 Rb1   0.80710 0.80640 0.30719
 42 Rb2   0.30656 0.80716 0.97237
 43 Rb3   0.30632 0.80673 0.63953
 44 Rb4   0.30690 0.80733 0.30733
 45 Nb1   0.54529 0.54542 0.14004
 46 Nb2   0.04819 0.54393 0.47354
 47 Nb3   0.54626 0.54409 0.80580
 48 Nb4   0.04869 0.54463 0.14008
 49 Nb5   0.54648 0.54428 0.47317
 50 Nb6   0.04846 0.54359 0.80632
 51 Nb7   0.04871 0.04737 0.13977
 52 Nb8   0.54621 0.04888 0.47382
 53 Nb9   0.04715 0.04828 0.80610
 54 Nb10  0.54534 0.04799 0.13974
 55 Nb11  0.04760 0.04855 0.47431
 56 Nb12  0.54597 0.04912 0.80554
 57 Tl1   0.80386 0.80228 0.97243
 58 Tl2   0.80428 0.30228 0.97363
 59 Tl3   0.80460 0.30265 0.30609
 60 Tl4   0.80416 0.80290 0.64015
```

| Site | Atoms in the cell | Neighbours (within 1.2 times either atom's nearest, as they are or scaled by covalent radii, with no atom but hydrogen between; a cation among anions lists only those) |
| --- | --- | --- |
| O1 | 1 | 2 Nb at 2.00 Å; 2 Rb at 2.78–2.91 Å; 1 K at 2.87 Å; 1 Tl at 3.07 Å |
| O2 | 1 | 1 Nb at 1.86 Å; 1 Nb at 2.22 Å; 2 Rb at 2.84 Å; 2 K at 2.90 Å |
| O3 | 1 | 1 Nb at 1.86 Å; 3 Rb at 2.81–2.91 Å; 1 Tl at 2.94 Å |
| O4 | 1 | 2 Nb at 2.00–2.00 Å; 1 Rb at 2.79 Å; 2 K at 2.85–3.04 Å; 1 Tl at 2.92 Å |
| O5 | 1 | 1 Nb at 1.87 Å; 1 Nb at 2.24 Å; 2 Tl at 2.80–2.92 Å; 1 Rb at 2.85 Å; 1 K at 2.87 Å |
| O6 | 1 | 1 Nb at 1.85 Å; 1 Nb at 2.23 Å; 3 K at 2.77–2.92 Å; 1 Tl at 2.95 Å |
| O7 | 1 | 2 Nb at 2.01 Å; 2 Tl at 2.77–2.91 Å; 1 Rb at 2.88 Å; 1 K at 3.02 Å |
| O8 | 1 | 1 Nb at 1.86 Å; 1 Nb at 2.22 Å; 2 Rb at 2.84–2.85 Å; 2 K at 2.88–2.89 Å |
| O9 | 1 | 1 Nb at 1.86 Å; 2 Rb at 2.80–2.80 Å; 2 Tl at 2.92–2.93 Å |
| O10 | 1 | 2 Nb at 2.00 Å; 2 Rb at 2.81–2.88 Å; 1 Tl at 2.91 Å; 1 K at 3.03 Å |
| O11 | 1 | 1 Nb at 1.87 Å; 3 Tl at 2.80–2.93 Å; 1 Rb at 2.82 Å |
| O12 | 1 | 1 Nb at 1.85 Å; 2 K at 2.76 Å; 2 Tl at 2.95 Å |
| O13 | 1 | 2 Nb at 2.00–2.00 Å; 1 Tl at 2.77 Å; 2 K at 2.88–3.02 Å; 1 Rb at 2.91 Å |
| O14 | 1 | 1 Nb at 1.86 Å; 1 Nb at 2.22 Å; 2 Rb at 2.84–2.84 Å; 2 K at 2.88–2.89 Å |
| O15 | 1 | 1 Nb at 1.87 Å; 3 Rb at 2.80–2.89 Å; 1 Tl at 2.92 Å |
| O16 | 1 | 2 Nb at 2.00–2.01 Å; 1 Rb at 2.78 Å; 1 K at 2.85 Å; 2 Tl at 2.92–3.07 Å |
| O17 | 1 | 1 Nb at 1.88 Å; 1 Nb at 2.24 Å; 3 Tl at 2.80–2.93 Å; 1 K at 2.86 Å |
| O18 | 1 | 1 Nb at 1.85 Å; 1 Nb at 2.23 Å; 3 K at 2.76–2.92 Å; 1 Tl at 2.96 Å |
| O19 | 1 | 2 Nb at 2.00–2.01 Å; 1 Tl at 2.76 Å; 1 K at 2.86 Å; 2 Rb at 2.92–3.02 Å |
| O20 | 1 | 1 Nb at 1.88 Å; 1 Nb at 2.25 Å; 3 Tl at 2.78–2.94 Å; 1 Rb at 2.90 Å |
| O21 | 1 | 1 Nb at 1.86 Å; 1 Nb at 2.23 Å; 2 Tl at 2.84 Å; 2 K at 2.87 Å |
| O22 | 1 | 2 Nb at 1.99 Å; 2 K at 2.75–2.85 Å; 1 Tl at 2.94 Å; 1 Rb at 3.05 Å |
| O23 | 1 | 1 Nb at 1.86 Å; 1 Nb at 2.23 Å; 2 K at 2.78 Å; 2 Rb at 2.92 Å |
| O24 | 1 | 1 Nb at 1.87 Å; 1 Tl at 2.82 Å; 3 Rb at 2.83–2.88 Å |
| O25 | 1 | 2 Nb at 2.01–2.01 Å; 1 K at 2.72 Å; 1 Rb at 2.89 Å; 2 Tl at 2.89–3.11 Å |
| O26 | 1 | 1 Nb at 1.87 Å; 1 Nb at 2.25 Å; 1 K at 2.76 Å; 3 Tl at 2.78–2.98 Å |
| O27 | 1 | 1 Nb at 1.86 Å; 1 Nb at 2.21 Å; 3 K at 2.81–2.90 Å; 1 Tl at 2.84 Å |
| O28 | 1 | 2 Nb at 2.00–2.02 Å; 1 K at 2.74 Å; 2 Rb at 2.89–3.05 Å; 1 Tl at 2.89 Å |
| O29 | 1 | 1 Nb at 1.86 Å; 1 Nb at 2.22 Å; 2 K at 2.79–2.79 Å; 2 Rb at 2.92 Å |
| O30 | 1 | 1 Nb at 1.87 Å; 1 Tl at 2.83 Å; 3 Rb at 2.84–2.89 Å |
| O31 | 1 | 2 Nb at 1.99–2.01 Å; 2 K at 2.72–2.87 Å; 1 Rb at 2.91 Å; 1 Tl at 3.11 Å |
| O32 | 1 | 1 Nb at 1.87 Å; 1 Nb at 2.24 Å; 1 K at 2.77 Å; 2 Tl at 2.78–2.95 Å; 1 Rb at 2.93 Å |
| O33 | 1 | 1 Nb at 1.86 Å; 1 Nb at 2.22 Å; 3 K at 2.81–2.91 Å; 1 Tl at 2.83 Å |
| O34 | 1 | 2 Nb at 2.00–2.01 Å; 2 Tl at 2.75–2.94 Å; 1 K at 2.85 Å; 1 Rb at 3.02 Å |
| O35 | 1 | 1 Nb at 1.86 Å; 1 Nb at 2.24 Å; 2 K at 2.78–2.79 Å; 2 Rb at 2.92 Å |
| O36 | 1 | 1 Nb at 1.88 Å; 2 Tl at 2.81–2.82 Å; 2 Rb at 2.87 Å |
| K1 | 1 | 12 O at 2.75–3.04 Å |
| K2 | 1 | 12 O at 2.72–3.02 Å |
| K3 | 1 | 12 O at 2.74–3.03 Å |
| K4 | 1 | 12 O at 2.72–3.02 Å |
| Rb1 | 1 | 12 O at 2.81–3.05 Å |
| Rb2 | 1 | 12 O at 2.78–3.02 Å |
| Rb3 | 1 | 12 O at 2.79–3.05 Å |
| Rb4 | 1 | 12 O at 2.78–3.02 Å |
| Nb1 | 1 | 4 O at 1.86–2.01 Å |
| Nb2 | 1 | 5 O at 1.85–2.22 Å |
| Nb3 | 1 | 5 O at 1.86–2.24 Å |
| Nb4 | 1 | 5 O at 1.85–2.22 Å |
| Nb5 | 1 | 5 O at 1.86–2.24 Å |
| Nb6 | 1 | 5 O at 1.85–2.22 Å |
| Nb7 | 1 | 5 O at 1.86–2.22 Å |
| Nb8 | 1 | 6 O at 1.86–2.24 Å |
| Nb9 | 1 | 6 O at 1.86–2.24 Å |
| Nb10 | 1 | 6 O at 1.86–2.25 Å |
| Nb11 | 1 | 6 O at 1.87–2.23 Å |
| Nb12 | 1 | 6 O at 1.86–2.25 Å |
| Tl1 | 1 | 12 O at 2.77–3.11 Å |
| Tl2 | 1 | 12 O at 2.75–3.07 Å |
| Tl3 | 1 | 12 O at 2.76–3.07 Å |
| Tl4 | 1 | 12 O at 2.77–3.11 Å |

The main mesh makes the crystal repeat after at least 11.9 Å, with 4 k-points. On it r²SCAN-L's least direct gap is 2.19 eV. VASP's susceptibility, in 10⁻⁶ cm³ per mole of cells, and its tensors, in ppm, are:

```
Approximate magnetic susceptibility, vGv (10^-6 cm^3/mole)
     1       -353.690574         15.935077          0.020567
     2         15.805747       -335.889832          0.740764
     3          0.150025          0.801621       -365.360781

CSA tensor (J. Mason, Solid State Nucl. Magn. Reson. 2, 285 (1993))
  for chemical shielding  (including the isotropic core contribution)
  BDIR labels direction of applied magnetic field (i.e. B0)
  For BDIR==1, B0 along x-axis, etc.
  Induced field listed along cartesian directions for each BDIR
 ------------------------------------------------------------------------------------------
                 EXCLUDING G=0 CONTRIBUTION              INCLUDING G=0 CONTRIBUTION
 ------------------------------------------------------------------------------------------
  ion  BDIR            X           Y           Z                X           Y           Z
          (   iso_shield        span        skew ) (   iso_shield        span        skew )
 ------------------------------------------------------------------------------------------
    1     1    -346.4294    -18.2843     -1.4736        -337.8394    -18.0858     -1.4730
          2     -14.6109   -372.9760      0.3550         -14.4180   -364.6540      0.3473
          3       2.2041      2.6825     56.8918           2.2033      2.6802     65.6486
          (    -220.8378    437.7408      0.8068 ) (    -212.2816    437.9746      0.8076 )
    2     1      45.3008    -24.6513     -0.2179          53.8908    -24.4529     -0.2173
          2     -23.6055   -476.4641      3.1397         -23.4127   -468.1421      3.1320
          3      -0.4365      1.9066   -395.7654          -0.4372      1.9043   -387.0086
          (    -275.6429    524.0688      0.6872 ) (    -267.0866    524.2991      0.6858 )
    3     1    -476.4502    -27.3076     -5.2373        -467.8602    -27.1091     -5.2367
          2     -24.1884     58.7816      2.1061         -23.9955     67.1036      2.0984
          3      -3.4353     -0.9066   -420.8231          -3.4360     -0.9089   -412.0663
          (    -279.4972    538.0284      0.7862 ) (    -270.9409    537.7235      0.7856 )
    4     1    -337.6535    -25.8076     -0.2439        -329.0635    -25.6091     -0.2433
          2     -28.0368   -362.0762      3.2815         -27.8439   -353.7542      3.2738
          3      -1.4271     -0.5703     47.7346          -1.4279     -0.5726     56.4914
          (    -217.3317    427.1695      0.7232 ) (    -208.7754    427.3481      0.7245 )
    5     1      76.8863    -21.6078      1.1525          85.4764    -21.4093      1.1531
          2     -27.6279   -452.7787    -13.8632         -27.4351   -444.4567    -13.8709
          3       7.7265    -13.3262   -389.1701           7.7257    -13.3284   -380.4133
          (    -255.0208    534.6591      0.7381 ) (    -246.4646    534.8767      0.7368 )
    6     1    -455.4404    -30.9603     -7.1652        -446.8504    -30.7618     -7.1646
          2     -26.0773     62.5474      1.0739         -25.8845     70.8694      1.0662
          3      -9.4990      3.3213   -411.2976          -9.4998      3.3191   -402.5408
          (    -268.0635    522.5601      0.8142 ) (    -259.5072    522.2470      0.8136 )
    7     1    -336.8298    -41.3339      1.1411        -328.2398    -41.1354      1.1417
          2     -44.8746   -345.9454     -1.8118         -44.6817   -337.6234     -1.8195
          3      -0.1690     -1.3638     37.7133          -0.1697     -1.3661     46.4701
          (    -215.0206    422.4549      0.5896 ) (    -206.4644    422.5755      0.5914 )
    8     1      46.8151    -22.0212     -1.6634          55.4051    -21.8227     -1.6628
          2     -19.6604   -469.9003      3.3812         -19.4676   -461.5783      3.3735
          3      -1.3524      2.0529   -393.7362          -1.3532      2.0506   -384.9794
          (    -272.2738    518.4911      0.7023 ) (    -263.7175    518.7261      0.7008 )
    9     1    -472.3433    -26.3187      3.8335        -463.7533    -26.1202      3.8341
          2     -27.0941     59.0173     -1.8868         -26.9013     67.3393     -1.8945
          3       2.5402     -1.1359   -418.4300           2.5395     -1.1382   -409.6732
          (    -277.2520    534.2184      0.7919 ) (    -268.6957    533.9123      0.7912 )
   10     1    -350.6340    -37.4213     -2.5198        -342.0439    -37.2228     -2.5193
          2     -42.7242   -359.8591      1.1054         -42.5314   -351.5371      1.0977
          3      -0.4224      1.0064     46.8455          -0.4232      1.0042     55.6023
          (    -221.2159    442.4385      0.6354 ) (    -212.6596    442.5605      0.6371 )
   11     1      54.5301    -25.8027      1.6856          63.1201    -25.6042      1.6862
          2     -36.1032   -466.6702      4.2195         -35.9103   -458.3482      4.2118
          3      -4.3250      2.4774   -397.4421          -4.3257      2.4752   -388.6853
          (    -269.8607    525.0186      0.7282 ) (    -261.3045    525.2375      0.7267 )
   12     1    -467.7584    -41.4863     -0.9713        -459.1684    -41.2878     -0.9707
          2     -33.2908     62.0085      0.6004         -33.0979     70.3305      0.5927
          3      -0.0709     -0.5975   -420.9689          -0.0717     -0.5998   -412.2121
          (    -275.5729    535.0238      0.8152 ) (    -267.0167    534.7038      0.8146 )
   13     1    -334.1841    -25.3109      0.3730        -325.5941    -25.1124      0.3736
          2     -37.6123   -346.7784     -0.7777         -37.4195   -338.4564     -0.7854
          3      -0.0802      0.3697     36.5033          -0.0810      0.3675     45.2601
          (    -214.8197    409.0703      0.6863 ) (    -206.2635    409.2060      0.6880 )
   14     1      47.6103    -22.3855      2.2514          56.2003    -22.1870      2.2520
          2     -17.5496   -467.8326     -7.8701         -17.3568   -459.5106     -7.8778
          3       1.7499     -5.2526   -393.6015           1.7491     -5.2548   -384.8447
          (    -271.2746    517.5547      0.7059 ) (    -262.7183    517.7898      0.7044 )
   15     1    -468.5753    -22.7875      3.8496        -459.9853    -22.5890      3.8502
          2     -23.6905     62.0501     -3.2498         -23.4976     70.3721     -3.2576
          3       4.0190      0.6141   -416.5767           4.0183      0.6118   -407.8199
          (    -274.3673    532.9432      0.7990 ) (    -265.8111    532.6414      0.7983 )
   16     1    -345.5163    -18.6384      1.3501        -336.9263    -18.4399      1.3507
          2     -19.3439   -367.3860     -5.6952         -19.1510   -359.0640     -5.7029
          3      -1.9760     -4.0451     57.7014          -1.9768     -4.0473     66.4582
          (    -218.4003    436.1665      0.7989 ) (    -209.8440    436.3659      0.7999 )
   17     1      52.2619    -24.4103     -6.1321          60.8519    -24.2118     -6.1315
          2     -48.8001   -446.0527     13.7248         -48.6073   -437.7307     13.7171
          3      -6.2516     12.4860   -382.4263          -6.2524     12.4838   -373.6695
          (    -258.7391    506.1041      0.7201 ) (    -250.1828    506.2985      0.7187 )
   18     1    -462.5615    -31.6487     12.5645        -453.9715    -31.4502     12.5651
          2     -27.3510     61.3652     -4.5780         -27.1582     69.6872     -4.5857
          3      12.7331     -5.9032   -417.9757          12.7323     -5.9055   -409.2189
          (    -273.0573    530.4003      0.8026 ) (    -264.5010    530.0826      0.8020 )
   19     1    -338.3225    -24.6702     -1.1006        -329.7325    -24.4717     -1.1000
          2     -27.7234   -342.5692     -0.7282         -27.5305   -334.2472     -0.7359
          3      -0.0839     -1.0311     35.4151          -0.0847     -1.0334     44.1719
          (    -215.1589    402.1492      0.7386 ) (    -206.6026    402.2662      0.7405 )
   20     1      53.8086    -28.3688      2.1876          62.3986    -28.1703      2.1882
          2     -58.6008   -451.1824     -5.5545         -58.4080   -442.8604     -5.5622
          3      -1.2379     -1.7834   -377.9802          -1.2387     -1.7857   -369.2234
          (    -258.4513    512.5962      0.6986 ) (    -249.8950    512.7937      0.6971 )
   21     1    -453.5767    -36.7181     -0.4678        -444.9867    -36.5196     -0.4672
          2     -15.3137     48.7560      0.0047         -15.1208     57.0780     -0.0030
          3       1.0284     -1.5615   -388.9733           1.0276     -1.5638   -380.2165
          (    -264.5980    505.0226      0.7388 ) (    -256.0417    504.7158      0.7381 )
   22     1    -350.9674    -33.8288      3.3322        -342.3774    -33.6303      3.3328
          2     -35.8857   -357.6385     -0.8128         -35.6928   -349.3165     -0.8205
          3       0.7706     -0.9629     49.5644           0.7699     -0.9652     58.3212
          (    -219.6805    438.8983      0.6809 ) (    -211.1242    439.0174      0.6827 )
   23     1      48.5611    -28.9411     -1.4179          57.1511    -28.7426     -1.4173
          2     -26.5565   -467.1910      9.3532         -26.3636   -458.8690      9.3455
          3      -1.6912      7.0804   -395.7555          -1.6919      7.0781   -386.9987
          (    -271.4618    519.6321      0.7125 ) (    -262.9055    519.8510      0.7111 )
   24     1    -462.4583    -25.2378      0.8421        -453.8682    -25.0394      0.8427
          2     -17.4948     54.0447     -1.6072         -17.3019     62.3667     -1.6149
          3       1.5147      2.9026   -401.7514           1.5139      2.9003   -392.9946
          (    -270.0550    518.2920      0.7622 ) (    -261.4987    517.9927      0.7614 )
   25     1    -348.9900    -44.6591     -1.6091        -340.4000    -44.4606     -1.6085
          2     -42.7494   -367.6060      3.4329         -42.5566   -359.2840      3.4252
          3      -2.4579     -0.1818     56.2640          -2.4586     -0.1841     65.0208
          (    -220.1107    459.2648      0.6109 ) (    -211.5544    459.4024      0.6124 )
   26     1      49.7101    -28.6993     -6.2959          58.3001    -28.5008     -6.2953
          2     -46.0324   -461.1838    -12.3121         -45.8395   -452.8618    -12.3198
          3      -0.2340     -9.1970   -385.0115          -0.2348     -9.1993   -376.2547
          (    -265.4950    517.8401      0.6838 ) (    -256.9388    518.0425      0.6824 )
   27     1    -456.8327    -32.4570    -10.9285        -448.2427    -32.2585    -10.9279
          2     -16.8697     51.1220     -4.0318         -16.6768     59.4440     -4.0395
          3     -10.2232      0.8264   -388.8540         -10.2240      0.8241   -380.0972
          (    -264.8549    511.9468      0.7173 ) (    -256.2986    511.6391      0.7165 )
   28     1    -342.8411    -45.1314     -0.0398        -334.2510    -44.9329     -0.0392
          2     -43.6214   -363.9153     -4.8997         -43.4285   -355.5933     -4.9074
          3      -1.1681     -1.9945     52.4801          -1.1689     -1.9968     61.2369
          (    -218.0921    451.5182      0.5959 ) (    -209.5358    451.6601      0.5974 )
   29     1      47.1045    -26.5135      1.8302          55.6945    -26.3150      1.8308
          2     -29.1402   -469.2425     -3.3667         -28.9473   -460.9205     -3.3744
          3       0.5221     -1.9354   -400.1925           0.5213     -1.9376   -391.4357
          (    -274.1101    519.4360      0.7277 ) (    -265.5539    519.6606      0.7262 )
   30     1    -462.5041    -32.2244      1.6196        -453.9141    -32.0259      1.6202
          2     -17.5150     50.4717      2.5977         -17.3222     58.7937      2.5900
          3       2.1911     -4.1228   -405.0321           2.1903     -4.1251   -396.2753
          (    -272.3548    515.4425      0.7719 ) (    -263.7986    515.1380      0.7712 )
   31     1    -352.4515    -38.9907      0.2154        -343.8615    -38.7922      0.2160
          2     -26.5906   -368.3882     -2.2360         -26.3977   -360.0662     -2.2437
          3      -2.2140     -2.5649     55.2263          -2.2147     -2.5672     63.9831
          (    -221.8711    449.4203      0.6996 ) (    -213.3149    449.5631      0.7011 )
   32     1      76.2202    -28.0661      2.0951          84.8102    -27.8677      2.0957
          2     -39.5396   -455.4290     20.6356         -39.3467   -447.1070     20.6278
          3      -1.8252     16.6073   -381.4754          -1.8260     16.6050   -372.7186
          (    -253.5614    540.2328      0.6865 ) (    -245.0051    540.4267      0.6852 )
   33     1    -455.7728    -25.6080     10.2552        -447.1828    -25.4096     10.2558
          2     -16.4918     52.9237      3.9331         -16.2989     61.2457      3.9254
          3       8.1367      0.7041   -389.2278           8.1359      0.7018   -380.4710
          (    -264.0256    511.6993      0.7267 ) (    -255.4694    511.3971      0.7260 )
   34     1    -336.4324    -29.7298     -0.7482        -327.8424    -29.5313     -0.7476
          2     -28.9603   -343.8866      2.2903         -28.7674   -335.5646      2.2826
          3       1.1428      2.3692     36.3210           1.1420      2.3669     45.0778
          (    -214.6660    406.0843      0.7086 ) (    -206.1097    406.2082      0.7104 )
   35     1      48.8408    -30.2901     -0.3759          57.4308    -30.0916     -0.3753
          2     -29.9827   -473.5537     -6.1365         -29.7899   -465.2317     -6.1442
          3       0.3247     -5.0638   -403.1053           0.3239     -5.0660   -394.3485
          (    -275.9394    526.2910      0.7224 ) (    -267.3831    526.5109      0.7210 )
   36     1    -454.6788    -43.3883     -1.5180        -446.0888    -43.1898     -1.5174
          2     -19.1525     47.7929      0.3279         -18.9596     56.1149      0.3202
          3      -3.1649      1.3739   -394.2100          -3.1657      1.3717   -385.4532
          (    -267.0320    506.4345      0.7529 ) (    -258.4757    506.1202      0.7522 )
   37     1    1161.9200      4.4327      0.0538        1170.5100      4.6312      0.0544
          2       5.8084   1172.0072     -0.1082           6.0012   1180.3292     -0.1160
          3      -0.1911     -0.3525   1175.9127          -0.1919     -0.3547   1184.6695
          (    1169.9466     16.1684     -0.7742 ) (    1178.5029     16.5155     -0.7491 )
   38     1    1164.7857      4.3883      0.0779        1173.3757      4.5868      0.0785
          2       2.9858   1164.0064     -0.0248           3.1787   1172.3284     -0.0325
          3       0.1619     -0.1642   1168.5005           0.1611     -0.1664   1177.2573
          (    1165.7642      7.8195     -0.8969 ) (    1174.3205      8.3301     -0.8817 )
   39     1    1166.1549      5.0058     -0.1448        1174.7449      5.2043     -0.1442
          2       3.6634   1164.9918      0.5024           3.8562   1173.3138      0.4946
          3      -0.2825      0.7043   1172.7135          -0.2833      0.7020   1181.4703
          (    1167.9534     11.5946     -0.5107 ) (    1176.5097     12.1034     -0.5177 )
   40     1    1160.8557      3.5784     -0.1018        1169.4457      3.7768     -0.1012
          2       2.4895   1168.3576     -0.4313           2.6824   1176.6796     -0.4391
          3      -0.3424     -0.1048   1167.5788          -0.3431     -0.1070   1176.3356
          (    1165.5973      9.7066     -0.5957 ) (    1174.1536      9.7675     -0.6497 )
   41     1    2993.2023     14.0577      2.5899        3001.7924     14.2562      2.5904
          2      17.0834   3001.7151      0.8251          17.2762   3010.0371      0.8174
          3       3.5179      0.8517   3019.4476           3.5171      0.8495   3028.2044
          (    3004.7883     39.2461     -0.6031 ) (    3013.3446     39.6844     -0.6015 )
   42     1    2984.6477     15.3980     -0.1324        2993.2377     15.5965     -0.1318
          2       9.0426   2971.5872     -0.6594           9.2355   2979.9092     -0.6671
          3      -0.6982     -0.9477   2999.6553          -0.6990     -0.9500   3008.4121
          (    2985.2967     35.4825     -0.5580 ) (    2993.8530     36.0189     -0.5610 )
   43     1    2990.0534     18.6379     -0.6950        2998.6434     18.8364     -0.6944
          2      12.1603   2973.9959      0.5955          12.3532   2982.3179      0.5877
          3      -1.3791     -0.0843   3015.3683          -1.3798     -0.0865   3024.1251
          (    2993.1392     50.7682     -0.3673 ) (    3001.6955     51.3041     -0.3714 )
   44     1    2983.4738     12.9357      0.3680        2992.0638     13.1341      0.3686
          2       7.5276   3003.6547      1.8208           7.7205   3011.9767      1.8130
          3       0.8268      1.1955   2999.9929           0.8260      1.1933   3008.7497
          (    2995.7072     29.0590     -0.4096 ) (    3004.2634     29.1610     -0.4280 )
   45     1     440.1983   -108.7866     -0.2957         448.7883   -108.5881     -0.2951
          2    -102.5565    446.4730     -1.7531        -102.3636    454.7950     -1.7608
          3      -0.0516     -0.5535    401.4190          -0.0524     -0.5557    410.1758
          (     429.3634    211.4531      0.3963 ) (     437.9197    211.0542      0.3942 )
   46     1     459.3686   -110.8222    -18.0537         467.9586   -110.6237    -18.0531
          2    -112.2247    440.6998    -20.1018        -112.0318    449.0218    -20.1096
          3      -7.7231    -13.4184    396.7427          -7.7239    -13.4207    405.4995
          (     432.2704    230.6312      0.3742 ) (     440.8266    230.2555      0.3723 )
   47     1     452.7188    -91.7366    -13.9252         461.3088    -91.5381    -13.9247
          2     -97.9525    448.6418     -7.6049         -97.7596    456.9638     -7.6126
          3     -17.5072     -8.3067    418.1930         -17.5080     -8.3089    426.9498
          (     439.8512    194.1767      0.2738 ) (     448.4075    193.7866      0.2714 )
   48     1     446.6325   -117.5174      3.8132         455.2225   -117.3189      3.8138
          2    -118.7664    434.5035      6.5525        -118.5736    442.8255      6.5448
          3       5.8095     12.0722    357.2473           5.8087     12.0699    366.0041
          (     412.7944    239.3295      0.6631 ) (     421.3507    238.9439      0.6617 )
   49     1     456.2369    -96.2795     16.1027         464.8269    -96.0810     16.1033
          2    -102.5098    452.2126     11.1409        -102.3169    460.5346     11.1332
          3      17.3886     11.3865    412.5699          17.3878     11.3843    421.3267
          (     440.3398    205.0725      0.3184 ) (     448.8961    204.6753      0.3163 )
   50     1     454.8796   -110.9566      6.3475         463.4696   -110.7581      6.3481
          2    -123.6665    435.8954     11.9706        -123.4737    444.2174     11.9629
          3      -3.5020      2.9886    394.0975          -3.5028      2.9863    402.8543
          (     428.2908    236.1096      0.4278 ) (     436.8471    235.7400      0.4259 )
   51     1     426.2892   -131.3401     -9.8617         434.8792   -131.1416     -9.8611
          2    -141.0244    437.3687     -9.3511        -140.8315    445.6907     -9.3588
          3       0.9497     -1.2651    366.1182           0.9489     -1.2674    374.8750
          (     409.9254    273.2588      0.4737 ) (     418.4816    272.8569      0.4722 )
   52     1     436.5363   -105.1355     -6.6406         445.1263   -104.9370     -6.6400
          2    -106.1471    459.9834     -6.1201        -105.9542    468.3054     -6.1278
          3     -11.4058     -9.2858    383.9360         -11.4065     -9.2880    392.6928
          (     426.8186    215.7003      0.5530 ) (     435.3749    215.2776      0.5514 )
   53     1     437.2541   -140.4747    -14.9938         445.8441   -140.2762    -14.9932
          2    -136.1856    453.6269    -19.4418        -135.9927    461.9489    -19.4495
          3     -15.2504    -25.4634    356.0799         -15.2512    -25.4657    364.8367
          (     415.6537    288.8082      0.5009 ) (     424.2099    288.3906      0.4997 )
   54     1     424.2770    -91.4615      7.0085         432.8670    -91.2630      7.0090
          2     -92.6168    445.2069      4.8878         -92.4240    453.5289      4.8801
          3      11.6562      7.6608    394.7106          11.6554      7.6586    403.4674
          (     421.3982    187.5448      0.3910 ) (     429.9544    187.1208      0.3888 )
   55     1     439.0807   -131.6356     19.0989         447.6707   -131.4371     19.0995
          2    -126.4611    455.6803     20.9273        -126.2682    464.0023     20.9196
          3       6.3000     12.2816    371.2618           6.2992     12.2794    380.0186
          (     422.0076    265.7498      0.4938 ) (     430.5639    265.3305      0.4924 )
   56     1     434.8148   -113.4035     -1.3023         443.4048   -113.2050     -1.3017
          2    -105.2355    453.0607     -2.6807        -105.0427    461.3827     -2.6885
          3       1.5841     -2.5156    378.6491           1.5833     -2.5178    387.4059
          (     422.1749    219.4837      0.5944 ) (     430.7311    219.0719      0.5928 )
   57     1    9726.4834     52.4668     -0.5867        9735.0734     52.6653     -0.5861
          2      56.3354   9723.6667      3.7160          56.5282   9731.9887      3.7083
          3      -3.3601      3.5958   9776.7970          -3.3609      3.5935   9785.5538
          (    9742.3157    109.4227     -0.9376 ) (    9750.8720    109.8278     -0.9394 )
   58     1    9679.1360     51.1538      1.3312        9687.7260     51.3523      1.3318
          2      56.1186   9738.4504     -1.1532          56.3115   9746.7724     -1.1609
          3       5.3340      3.2097   9736.3117           5.3332      3.2074   9745.0685
          (    9717.9660    122.8369     -0.4448 ) (    9726.5223    123.0511     -0.4489 )
   59     1    9645.9343     48.1885      2.0543        9654.5243     48.3870      2.0549
          2      51.4634   9720.6612      1.5217          51.6563   9728.9832      1.5140
          3      -0.5404     -0.7663   9703.7367          -0.5412     -0.7686   9712.4935
          (    9690.1107    124.5718     -0.3280 ) (    9698.6670    124.7248     -0.3324 )
   60     1    9682.1760     49.3639      1.0256        9690.7660     49.5624      1.0262
          2      50.4160   9689.4151      0.9630          50.6089   9697.7371      0.9553
          3       2.8006      1.8998   9739.9544           2.7999      1.8975   9748.7112
          (    9703.8485    105.2459     -0.8810 ) (    9712.4048    105.7109     -0.8801 )
```

The susceptibility's mean is -351.6. For a cell of 801.7 Å³ that is -0.728×10⁻⁶ by volume, so the sample's own field adds −(8π/3) × (-0.728) = 6.10 ppm. Atom 1's tensor without that term has the diagonal -346.43, -372.98, 56.89, whose mean is -220.84. With the term, and averaged over like atoms, O1 has -214.74 ppm. Like atoms differ by at most 0.00 ppm before they are averaged.

| Site | σ₁₁ | σ₂₂ | σ₃₃ | Isotropic |
| --- | --- | --- | --- | --- |
| O1 | -375.2 | -332.3 | 63.2 | -214.7 |
| O2 | -471.8 | -389.4 | 52.6 | -269.5 |
| O3 | -471.9 | -414.2 | 65.9 | -273.4 |
| O4 | -373.8 | -314.0 | 54.1 | -211.2 |
| O5 | -450.8 | -380.2 | 84.2 | -248.9 |
| O6 | -452.3 | -403.6 | 70.0 | -262.0 |
| O7 | -379.0 | -291.8 | 44.1 | -208.9 |
| O8 | -465.0 | -387.3 | 53.8 | -266.2 |
| O9 | -467.7 | -411.9 | 66.2 | -271.1 |
| O10 | -389.9 | -308.6 | 53.2 | -215.1 |
| O11 | -462.9 | -391.0 | 62.5 | -263.8 |
| O12 | -464.3 | -414.6 | 70.5 | -269.5 |
| O13 | -366.9 | -302.1 | 42.8 | -208.7 |
| O14 | -463.4 | -386.7 | 54.6 | -265.2 |
| O15 | -463.8 | -410.0 | 68.9 | -268.3 |
| O16 | -372.7 | -328.2 | 64.1 | -212.3 |
| O17 | -445.2 | -373.9 | 61.2 | -252.6 |
| O18 | -461.2 | -408.6 | 69.0 | -267.0 |
| O19 | -361.0 | -307.9 | 41.8 | -209.1 |
| O20 | -449.3 | -371.5 | 63.7 | -252.3 |
| O21 | -448.8 | -382.6 | 56.0 | -258.5 |
| O22 | -383.6 | -313.0 | 55.9 | -213.6 |
| O23 | -463.8 | -388.5 | 56.2 | -265.4 |
| O24 | -457.2 | -395.4 | 60.8 | -264.0 |
| O25 | -397.3 | -307.3 | 62.6 | -214.0 |
| O26 | -459.6 | -377.2 | 58.6 | -259.4 |
| O27 | -453.5 | -380.9 | 58.2 | -258.8 |
| O28 | -393.3 | -301.5 | 58.8 | -212.0 |
| O29 | -465.0 | -393.8 | 54.8 | -268.0 |
| O30 | -457.7 | -398.6 | 57.5 | -266.3 |
| O31 | -388.5 | -320.4 | 61.6 | -215.8 |
| O32 | -456.0 | -370.9 | 84.5 | -247.5 |
| O33 | -451.8 | -381.6 | 59.7 | -257.9 |
| O34 | -364.1 | -304.3 | 42.7 | -208.6 |
| O35 | -469.9 | -396.3 | 56.7 | -269.8 |
| O36 | -450.6 | -387.8 | 55.6 | -260.9 |
| K1 | 1166.1 | 1179.8 | 1182.3 | 1176.0 |
| K2 | 1166.9 | 1173.8 | 1174.8 | 1171.9 |
| K3 | 1167.4 | 1175.7 | 1179.1 | 1174.1 |
| K4 | 1166.1 | 1173.8 | 1175.2 | 1171.7 |
| Rb1 | 2987.5 | 3018.4 | 3026.7 | 3010.9 |
| Rb2 | 2970.4 | 2997.7 | 3006.1 | 2991.4 |
| Rb3 | 2970.8 | 3005.2 | 3021.8 | 2999.2 |
| Rb4 | 2985.5 | 3006.0 | 3014.0 | 3001.8 |
| Nb1 | 343.3 | 407.8 | 555.3 | 435.5 |
| Nb2 | 337.1 | 409.8 | 568.2 | 438.4 |
| Nb3 | 357.4 | 428.4 | 552.1 | 446.0 |
| Nb4 | 325.3 | 366.2 | 565.2 | 418.9 |
| Nb5 | 354.5 | 424.8 | 560.0 | 446.4 |
| Nb6 | 332.8 | 401.0 | 569.4 | 434.4 |
| Nb7 | 300.6 | 373.1 | 574.4 | 416.0 |
| Nb8 | 344.6 | 393.4 | 560.8 | 432.9 |
| Nb9 | 301.2 | 373.7 | 590.4 | 421.8 |
| Nb10 | 345.6 | 403.3 | 533.6 | 427.5 |
| Nb11 | 316.8 | 384.5 | 583.0 | 428.1 |
| Nb12 | 339.9 | 385.0 | 559.9 | 428.3 |
| Tl1 | 9676.8 | 9782.8 | 9785.7 | 9748.4 |
| Tl2 | 9653.7 | 9742.5 | 9775.9 | 9724.1 |
| Tl3 | 9627.3 | 9710.1 | 9751.3 | 9696.2 |
| Tl4 | 9642.0 | 9740.6 | 9747.3 | 9710.0 |

The coarser mesh makes the crystal repeat after at least 8.2 Å, with 1 k-points. On it r²SCAN-L's least direct gap is 3.20 eV. VASP's susceptibility, in 10⁻⁶ cm³ per mole of cells, and its tensors, in ppm, are:

```
Approximate magnetic susceptibility, vGv (10^-6 cm^3/mole)
     1        -92.608538          4.124194         -0.358164
     2          4.309085       -139.544248          0.508658
     3         -0.594669          1.152070       -287.835308

CSA tensor (J. Mason, Solid State Nucl. Magn. Reson. 2, 285 (1993))
  for chemical shielding  (including the isotropic core contribution)
  BDIR labels direction of applied magnetic field (i.e. B0)
  For BDIR==1, B0 along x-axis, etc.
  Induced field listed along cartesian directions for each BDIR
 ------------------------------------------------------------------------------------------
                 EXCLUDING G=0 CONTRIBUTION              INCLUDING G=0 CONTRIBUTION
 ------------------------------------------------------------------------------------------
  ion  BDIR            X           Y           Z                X           Y           Z
          (   iso_shield        span        skew ) (   iso_shield        span        skew )
 ------------------------------------------------------------------------------------------
    1     1    -474.8091     -9.2922     -4.9952        -470.7496     -8.9809     -4.9931
          2       1.3638   -504.7063     -7.8544           1.6209   -499.5956     -7.8520
          3       4.0027      2.7076     59.6591           4.0225      2.6790     67.3837
          (    -306.6188    564.9064      0.8905 ) (    -300.9872    567.4657      0.8950 )
    2     1      63.1918    -30.2766     -1.1951          67.2513    -29.9653     -1.1930
          2     -36.4200   -612.9913     -0.3412         -36.1629   -607.8806     -0.3389
          3       0.4840     -4.2359   -461.4804           0.5037     -4.2645   -453.7559
          (    -337.0933    679.4993      0.5490 ) (    -331.4617    678.3972      0.5407 )
    3     1    -595.2901    -35.2877     -5.3513        -591.2306    -34.9764     -5.3492
          2     -34.4200     47.1535     -3.2183         -34.1629     52.2643     -3.2160
          3       0.1575     -4.1767   -445.2372           0.1773     -4.2052   -437.5127
          (    -331.1246    646.2911      0.5296 ) (    -325.4930    647.2740      0.5191 )
    4     1    -487.1141      7.3517     10.3199        -483.0546      7.6630     10.3220
          2      11.0307   -531.0469     -7.7305          11.2878   -525.9362     -7.7282
          3      -0.1823     -1.1213     34.9094          -0.1625     -1.1499     42.6340
          (    -327.7505    567.9344      0.8322 ) (    -322.1189    570.7039      0.8356 )
    5     1      29.3603    -19.2936      3.6635          33.4198    -18.9823      3.6656
          2     -31.2096   -568.8109      1.9772         -30.9525   -563.7001      1.9795
          3       7.0724     -4.0528   -424.9320           7.0922     -4.0814   -417.2074
          (    -321.4608    600.3681      0.5173 ) (    -315.8292    599.2738      0.5078 )
    6     1    -585.8675    -37.3565      0.3834        -581.8080    -37.0452      0.3855
          2     -29.2383     43.7326     -4.5606         -28.9812     48.8434     -4.5583
          3      -4.0341     -4.4644   -436.6388          -4.0143     -4.4930   -428.9142
          (    -326.2579    633.1807      0.5230 ) (    -320.6263    634.1662      0.5123 )
    7     1    -475.5592    -26.3620      5.9422        -471.4997    -26.0507      5.9443
          2     -14.6671   -496.0977     20.0752         -14.4100   -490.9870     20.0775
          3      -1.3626     -7.8328    118.3136          -1.3428     -7.8614    126.0381
          (    -284.4478    627.2172      0.8535 ) (    -278.8162    629.8688      0.8572 )
    8     1      62.2050    -22.9707     -2.1286          66.2645    -22.6594     -2.1265
          2     -26.1449   -612.6598      5.2696         -25.8878   -607.5490      5.2719
          3       2.5798     -3.2828   -460.5854           2.5995     -3.3114   -452.8608
          (    -337.0134    676.6563      0.5478 ) (    -331.3818    675.5665      0.5394 )
    9     1    -589.7910    -42.8660      3.7151        -585.7315    -42.5547      3.7172
          2     -27.4318    -10.2502     -2.9445         -27.1747     -5.1394     -2.9422
          3       0.4681      0.0897   -426.3448           0.4879      0.0611   -418.6203
          (    -342.1287    583.8188      0.4327 ) (    -336.4971    584.7942      0.4212 )
   10     1    -487.2071    -15.0395      6.2458        -483.1476    -14.7282      6.2479
          2     -23.0336   -506.9923     -7.1048         -22.7765   -501.8815     -7.1024
          3      -2.0654      0.1299     46.5484          -2.0456      0.1013     54.2730
          (    -315.8837    565.1391      0.8482 ) (    -310.2520    567.7865      0.8524 )
   11     1      74.3109    -26.2656      0.1117          78.3703    -25.9543      0.1138
          2     -44.3427   -583.3844     -7.1390         -44.0856   -578.2737     -7.1367
          3      -1.0206     -5.9157   -397.2202          -1.0008     -5.9443   -389.4957
          (    -302.0979    661.7019      0.4302 ) (    -296.4663    660.5939      0.4215 )
   12     1    -594.0684    -58.9243     -3.8371        -590.0089    -58.6130     -3.8350
          2     -31.4233     20.4316      2.5606         -31.1662     25.5424      2.5629
          3      -1.0551     -0.2339   -414.2478          -1.0353     -0.2625   -406.5232
          (    -329.2948    621.1405      0.4102 ) (    -323.6632    622.0975      0.3995 )
   13     1    -489.4176    -16.8340     -7.1080        -485.3581    -16.5227     -7.1059
          2      -4.4989   -510.7090    -11.2113          -4.2418   -505.5982    -11.2090
          3      -2.3959     -1.9964     48.5508          -2.3761     -2.0250     56.2754
          (    -317.1919    563.9131      0.8927 ) (    -311.5603    566.4807      0.8973 )
   14     1      53.5168    -24.5434      2.7785          57.5762    -24.2321      2.7806
          2     -24.8653   -605.3991    -10.1440         -24.6082   -600.2883    -10.1417
          3      -5.7341      1.2884   -460.2221          -5.7143      1.2598   -452.4976
          (    -337.3681    660.9063      0.5571 ) (    -331.7365    659.8140      0.5485 )
   15     1    -591.8296    -28.8295     -5.0570        -587.7701    -28.5182     -5.0549
          2     -30.6481     40.3040      4.1513         -30.3910     45.4147      4.1536
          3      -2.5086      4.9343   -437.0593          -2.4889      4.9057   -429.3347
          (    -329.5283    635.0534      0.5078 ) (    -323.8967    636.0449      0.4972 )
   16     1    -452.7372     -2.4477      0.4003        -448.6777     -2.1364      0.4024
          2       2.7164   -497.8375     13.8056           2.9735   -492.7267     13.8079
          3      -1.8322     -5.1207     71.3748          -1.8125     -5.1493     79.0994
          (    -293.0666    569.2800      0.8414 ) (    -287.4350    571.8967      0.8458 )
   17     1      91.8546    -15.0644     -6.9300          95.9141    -14.7531     -6.9279
          2     -56.1583   -560.2405      2.9480         -55.9012   -555.1297      2.9503
          3      -5.8072      9.3928   -412.0456          -5.7874      9.3642   -404.3211
          (    -293.4772    656.2867      0.5414 ) (    -287.8456    655.1758      0.5327 )
   18     1    -588.9607    -41.5084      5.1398        -584.9012    -41.1971      5.1419
          2     -33.1649     49.9847     -0.5258         -32.9078     55.0955     -0.5235
          3       3.0400      2.0940   -441.5670           3.0598      2.0654   -433.8424
          (    -326.8477    643.4086      0.5344 ) (    -321.2161    644.3850      0.5238 )
   19     1    -471.7038    -16.7858      5.2057        -467.6444    -16.4745      5.2078
          2      -3.8907   -505.3497      7.8106          -3.6336   -500.2389      7.8130
          3       0.9115      1.4186     59.9853           0.9313      1.3900     67.7098
          (    -305.6894    568.3609      0.8609 ) (    -300.0578    570.9030      0.8657 )
   20     1      91.9203    -18.7650      4.1109          95.9798    -18.4537      4.1129
          2     -62.1776   -562.9857      0.9798         -61.9205   -557.8749      0.9821
          3       4.5864     -3.8445   -389.4925           4.6061     -3.8731   -381.7679
          (    -286.8526    659.9373      0.4667 ) (    -281.2210    658.8250      0.4580 )
   21     1    -570.9121    -33.7354     -5.6404        -566.8526    -33.4241     -5.6384
          2      -7.3702     28.6672     -0.2542          -7.1131     33.7779     -0.2519
          3      -3.5526     -2.0394   -443.3860          -3.5329     -2.0680   -435.6615
          (    -328.5436    601.1559      0.5723 ) (    -322.9120    602.1609      0.5609 )
   22     1    -483.6213    -18.0408     -7.3877        -479.5618    -17.7295     -7.3856
          2     -23.6601   -511.9106     13.6228         -23.4030   -506.7998     13.6251
          3       1.6804      0.5114     48.5273           1.7002      0.4828     56.2519
          (    -315.6682    571.6383      0.8238 ) (    -310.0366    574.2471      0.8283 )
   23     1      55.9106    -29.0031     -2.7545          59.9700    -28.6918     -2.7524
          2     -35.6522   -607.4976     10.8512         -35.3951   -602.3868     10.8535
          3       1.8384      1.5718   -419.4280           1.8582      1.5433   -411.7035
          (    -323.6717    666.7538      0.4299 ) (    -318.0401    665.6490      0.4212 )
   24     1    -586.3447    -30.3335     11.4138        -582.2852    -30.0223     11.4159
          2      -9.3148     38.7982      6.2086          -9.0577     43.9090      6.2110
          3       0.6989     13.1072   -431.1152           0.7187     13.0786   -423.3907
          (    -326.2205    626.8484      0.5017 ) (    -320.5889    627.8571      0.4909 )
   25     1    -442.6100    -21.4677     -7.1442        -438.5505    -21.1564     -7.1421
          2     -19.6652   -501.5927    -15.1351         -19.4081   -496.4819    -15.1327
          3      -1.9072      1.9784     82.7761          -1.8874      1.9498     90.5006
          (    -287.1422    591.0395      0.7564 ) (    -281.5106    593.5848      0.7614 )
   26     1      70.4869    -29.4957     -3.4122          74.5464    -29.1844     -3.4101
          2     -51.1404   -574.4065     -6.7835         -50.8834   -569.2958     -6.7812
          3       1.8747     -7.3664   -367.9539           1.8944     -7.3950   -360.2293
          (    -290.6245    650.1570      0.3557 ) (    -284.9929    649.0414      0.3467 )
   27     1    -584.4408    -30.2802     -3.2390        -580.3813    -29.9689     -3.2369
          2      -7.6980     44.8440      2.3556          -7.4409     49.9548      2.3579
          3     -10.6730     13.3829   -442.9242         -10.6532     13.3543   -435.1996
          (    -327.5070    630.8803      0.5480 ) (    -321.8754    631.8874      0.5372 )
   28     1    -470.0981     -6.0087     -3.8230        -466.0386     -5.6974     -3.8209
          2     -10.6976   -518.6333      4.5643         -10.4406   -513.5225      4.5666
          3      -0.7765     -1.3075     53.0046          -0.7567     -1.3360     60.7292
          (    -311.9089    573.0528      0.8209 ) (    -306.2773    575.6026      0.8258 )
   29     1      66.8358    -24.7659      2.2390          70.8953    -24.4546      2.2411
          2     -37.1022   -614.4346     -5.6324         -36.8451   -609.3239     -5.6300
          3      -3.9649      1.7120   -436.8646          -3.9451      1.6834   -429.1400
          (    -328.1545    684.0973      0.4766 ) (    -322.5229    682.9990      0.4682 )
   30     1    -588.5834    -33.1977     -8.6149        -584.5240    -32.8864     -8.6128
          2      -6.8348     45.8956     -5.3108          -6.5777     51.0063     -5.3085
          3       0.5946    -15.6231   -444.5646           0.6144    -15.6517   -436.8400
          (    -329.0842    636.0882      0.5451 ) (    -323.4525    637.0997      0.5344 )
   31     1    -467.6791    -20.4387      8.8433        -463.6196    -20.1274      8.8454
          2     -15.2383   -519.6205     12.1499         -14.9812   -514.5098     12.1522
          3      -2.8089     -2.1198     55.2554          -2.7892     -2.1484     62.9800
          (    -310.6814    580.5273      0.7827 ) (    -305.0498    583.0719      0.7878 )
   32     1      25.0274    -24.6464     -0.3355          29.0869    -24.3351     -0.3335
          2     -41.6431   -569.9558      8.1365         -41.3860   -564.8451      8.1388
          3      -7.4105      9.4205   -385.1397          -7.3907      9.3919   -377.4151
          (    -310.0227    599.1016      0.3744 ) (    -304.3911    597.9878      0.3647 )
   33     1    -581.8279    -28.2464      6.0229        -577.7684    -27.9351      6.0250
          2      -9.2427     37.5211     -1.7192          -8.9856     42.6318     -1.7168
          3      12.7062    -10.7692   -441.5257          12.7260    -10.7978   -433.8011
          (    -328.6109    621.1662      0.5429 ) (    -322.9792    622.1692      0.5320 )
   34     1    -467.9970    -19.1359     -3.3926        -463.9376    -18.8246     -3.3906
          2      -7.1436   -497.4501    -21.8383          -6.8865   -492.3394    -21.8360
          3       3.7081      9.3461    132.2979           3.7279      9.3175    140.0224
          (    -277.7164    634.8726      0.8755 ) (    -272.0848    637.4309      0.8797 )
   35     1      66.5501    -33.3897      0.6162          70.6096    -33.0784      0.6183
          2     -44.7092   -613.2653     -6.8610         -44.4521   -608.1545     -6.8587
          3      -0.3434     -1.0147   -424.3561          -0.3236     -1.0433   -416.6315
          (    -323.6904    684.3675      0.4409 ) (    -318.0588    683.2578      0.4325 )
   36     1    -566.5037    -39.3444      2.0099        -562.4442    -39.0331      2.0120
          2     -11.3189      5.4407      0.6926         -11.0618     10.5515      0.6949
          3       1.6709      2.8050   -418.6355           1.6907      2.7764   -410.9110
          (    -326.5662    574.2151      0.4809 ) (    -320.9346    575.2121      0.4692 )
   37     1    1119.2798     10.1006      1.7314        1123.3393     10.4119      1.7335
          2      12.0720   1145.9621     -0.7041          12.3290   1151.0729     -0.7018
          3      -0.3675      0.5752   1121.2958          -0.3477      0.5466   1129.0204
          (    1128.8459     34.7657      0.6454 ) (    1134.4775     35.9131      0.4520 )
   38     1    1143.1746     12.2925     -0.8084        1147.2341     12.6038     -0.8063
          2      11.1057   1125.4834      0.2730          11.3628   1130.5942      0.2754
          3       1.4977     -1.7704   1076.5629           1.5175     -1.7990   1084.2874
          (    1115.0736     72.4487     -0.1907 ) (    1120.7052     69.2328     -0.1576 )
   39     1    1135.6323     10.7432      0.0396        1139.6918     11.0545      0.0417
          2       9.7869   1118.1596     -0.2194          10.0439   1123.2704     -0.2171
          3      -0.8510      1.6132   1116.2869          -0.8312      1.5846   1124.0115
          (    1123.3596     27.1684      0.7579 ) (    1128.9912     26.8394      0.5451 )
   40     1    1140.9769     11.1073      0.1981        1145.0364     11.4186      0.2002
          2      11.2760   1116.4504      0.1875          11.5330   1121.5612      0.1899
          3      -0.3248     -0.3096   1072.4462          -0.3051     -0.3382   1080.1707
          (    1109.9578     72.8701     -0.0887 ) (    1115.5894     69.5437     -0.0558 )
   41     1    2890.9059     30.6268     -2.3037        2894.9654     30.9381     -2.3017
          2      33.5723   2927.0804      2.4169          33.8294   2932.1912      2.4192
          3       5.6245     -2.1415   2907.9565           5.6443     -2.1700   2915.6811
          (    2908.6476     73.7654      0.0270 ) (    2914.2792     74.7772     -0.0572 )
   42     1    2920.7416     39.6510      3.2466        2924.8011     39.9623      3.2487
          2      29.4081   2837.5125     -2.1089          29.6652   2842.6233     -2.1066
          3      -4.0615      3.6467   2738.7629          -4.0417      3.6181   2746.4874
          (    2832.3390    194.4476      0.1123 ) (    2837.9706    191.0879      0.1272 )
   43     1    2908.0614     36.1533     -3.1340        2912.1209     36.4646     -3.1319
          2      26.0451   2827.4070      2.7283          26.3022   2832.5178      2.7307
          3       1.3691     -0.6470   2890.8489           1.3889     -0.6756   2898.5735
          (    2875.4391    101.8825     -0.4541 ) (    2881.0707    101.4024     -0.5181 )
   44     1    2928.7903     34.6198     -1.5015        2932.8498     34.9310     -1.4994
          2      28.3542   2848.2537     -0.1130          28.6113   2853.3645     -0.1107
          3       0.5809      1.3630   2732.2451           0.6007      1.3344   2739.9696
          (    2836.4297    207.3998     -0.0142 ) (    2842.0613    204.0242     -0.0025 )
   45     1     153.9651   -100.5143    -10.6305         158.0245   -100.2030    -10.6284
          2     -88.0972    166.6333    -12.5043         -87.8401    171.7441    -12.5020
          3      -8.8258     -8.1622    341.2812          -8.8060     -8.1908    349.0057
          (     220.6265    276.9620     -0.3702 ) (     226.2581    279.8401     -0.3526 )
   46     1     177.3418    -93.5458    -15.4687         181.4013    -93.2345    -15.4666
          2     -77.0580    138.9078    -32.2773         -76.8010    144.0185    -32.2750
          3      -8.7543    -11.1089    330.2634          -8.7345    -11.1374    337.9879
          (     215.5043    264.3560     -0.3390 ) (     221.1359    267.0538     -0.3194 )
   47     1     191.7730    -56.4370    -11.2377         195.8324    -56.1257    -11.2357
          2     -86.3000    174.7631     -9.5187         -86.0429    179.8739     -9.5164
          3     -16.7306     -7.7615    357.8839         -16.7108     -7.7901    365.6085
          (     241.4733    248.7070     -0.1623 ) (     247.1049    251.4730     -0.1441 )
   48     1     166.8368    -85.6540      2.2026         170.8963    -85.3427      2.2047
          2     -72.1365    119.6570     10.6066         -71.8794    124.7678     10.6089
          3      17.7618     11.0037    308.9593          17.7815     10.9751    316.6839
          (     198.4844    249.8068     -0.3252 ) (     204.1160    252.5040     -0.3043 )
   49     1     193.8201    -74.1972     28.3969         197.8796    -73.8859     28.3990
          2     -84.5373    188.6482     11.3304         -84.2802    193.7590     11.3327
          3      30.2110     19.4222    346.5482          30.2307     19.3936    354.2727
          (     243.0055    244.3031     -0.3236 ) (     248.6371    246.9923     -0.3046 )
   50     1     174.5511   -107.6341      8.6129         178.6106   -107.3228      8.6150
          2     -94.9226    121.2857     12.8505         -94.6656    126.3965     12.8528
          3      -9.8056      7.8471    333.0162          -9.7858      7.8185    340.7408
          (     209.6177    290.8104     -0.4380 ) (     215.2493    293.5127     -0.4193 )
   51     1     131.4803   -127.6059    -10.8709         135.5398   -127.2946    -10.8689
          2    -117.1462    114.8230    -11.4121        -116.8891    119.9338    -11.4098
          3       9.2935     -8.7955    294.2890           9.3133     -8.8240    302.0135
          (     180.1974    295.0301     -0.6590 ) (     185.8290    297.8021     -0.6395 )
   52     1     157.1902    -72.9784    -18.4284         161.2497    -72.6671    -18.4263
          2     -88.6976    194.5058     -4.2768         -88.4406    199.6166     -4.2745
          3     -18.9093    -11.6643    315.2140         -18.8895    -11.6929    322.9385
          (     222.3033    226.2411     -0.4776 ) (     227.9349    229.1452     -0.4563 )
   53     1     149.1325   -109.7447    -16.3700         153.1920   -109.4334    -16.3679
          2     -95.8417    145.4552    -23.7933         -95.5846    150.5660    -23.7910
          3     -23.6052    -29.4585    300.9305         -23.5854    -29.4871    308.6551
          (     198.5061    265.1495     -0.5799 ) (     204.1377    267.8984     -0.5590 )
   54     1     144.4382    -48.6353      2.7612         148.4977    -48.3240      2.7633
          2     -78.2842    166.9635      0.3499         -78.0272    172.0742      0.3522
          3       6.5991      4.1679    331.4232           6.6189      4.1393    339.1477
          (     214.2749    240.3997     -0.0732 ) (     219.9066    243.3510     -0.0571 )
   55     1     143.4979   -111.4976     17.5176         147.5574   -111.1863     17.5197
          2     -96.3705    153.8935     36.2311         -96.1134    159.0043     36.2334
          3       4.9369     18.9976    298.6333           4.9567     18.9690    306.3579
          (     198.6749    262.6398     -0.5849 ) (     204.3065    265.3017     -0.5660 )
   56     1     134.9310    -96.6800     10.0039         138.9905    -96.3687     10.0060
          2     -86.9988    173.6552      7.8090         -86.7417    178.7660      7.8113
          3       8.1239      1.1420    315.0632           8.1437      1.1134    322.7877
          (     207.8831    255.4646     -0.4720 ) (     213.5147    258.4242     -0.4526 )
   57     1    9611.8109     75.4903      9.3508        9615.8704     75.8016      9.3528
          2      80.1943   9652.8331     -1.7234          80.4514   9657.9439     -1.7210
          3      -6.3567      4.7586   9565.0893          -6.3369      4.7300   9572.8139
          (    9609.9111    161.0338      0.8355 ) (    9615.5427    161.8537      0.7925 )
   58     1    9561.4659     70.9654     -5.8530        9565.5254     71.2767     -5.8509
          2      82.1559   9663.3394      5.5772          82.4130   9668.4502      5.5795
          3       6.8523      3.6430   9519.3342           6.8721      3.6144   9527.0587
          (    9581.3798    186.4585      0.9606 ) (    9587.0114    185.9522      0.9547 )
   59     1    9516.3099     71.9290      0.6302        9520.3693     72.2403      0.6322
          2      78.8331   9689.5586     -0.6818          79.0901   9694.6693     -0.6794
          3      -0.6967     -0.8910   9469.8969          -0.6769     -0.9196   9477.6215
          (    9558.5884    247.8757      0.8530 ) (    9564.2200    245.3210      0.8818 )
   60     1    9556.6567     76.0959      2.1314        9560.7162     76.4072      2.1335
          2      73.1529   9657.2116      1.0363          73.4100   9662.3223      1.0386
          3       5.1116      2.8324   9507.1839           5.1313      2.8038   9514.9084
          (    9573.6841    190.3604      0.8861 ) (    9579.3157    188.0147      0.9181 )
```

The susceptibility's mean is -173.3. For a cell of 801.7 Å³ that is -0.359×10⁻⁶ by volume, so the sample's own field adds −(8π/3) × (-0.359) = 3.01 ppm. Atom 1's tensor without that term has the diagonal -474.81, -504.71, 59.66, whose mean is -306.62. With the term, and averaged over like atoms, O1 has -303.61 ppm. Like atoms differ by at most 0.00 ppm before they are averaged.

| Site | σ₁₁ | σ₂₂ | σ₃₃ | Isotropic |
| --- | --- | --- | --- | --- |
| O1 | -502.8 | -472.7 | 64.7 | -303.6 |
| O2 | -612.3 | -456.5 | 66.4 | -334.1 |
| O3 | -595.6 | -440.2 | 51.5 | -328.1 |
| O4 | -530.5 | -483.7 | 40.0 | -324.7 |
| O5 | -567.5 | -420.0 | 32.1 | -318.5 |
| O6 | -586.0 | -431.7 | 48.0 | -323.3 |
| O7 | -506.7 | -461.0 | 123.4 | -281.4 |
| O8 | -611.1 | -455.6 | 64.7 | -334.0 |
| O9 | -590.3 | -421.3 | -5.7 | -339.1 |
| O10 | -516.4 | -473.8 | 51.6 | -312.9 |
| O11 | -583.1 | -392.0 | 77.8 | -299.1 |
| O12 | -595.8 | -409.2 | 26.2 | -326.3 |
| O13 | -513.0 | -483.2 | 53.7 | -314.2 |
| O14 | -604.0 | -455.1 | 56.1 | -334.4 |
| O15 | -591.7 | -432.0 | 44.2 | -326.5 |
| O16 | -495.4 | -451.1 | 76.4 | -290.1 |
| O17 | -560.0 | -406.9 | 95.5 | -290.5 |
| O18 | -589.6 | -436.5 | 54.6 | -323.8 |
| O19 | -506.0 | -467.1 | 65.0 | -302.7 |
| O20 | -563.1 | -384.5 | 96.1 | -283.8 |
| O21 | -570.2 | -438.2 | 31.8 | -325.5 |
| O22 | -520.8 | -470.8 | 53.6 | -312.7 |
| O23 | -606.9 | -414.2 | 59.1 | -320.7 |
| O24 | -585.6 | -426.1 | 42.0 | -323.2 |
| O25 | -505.8 | -434.4 | 87.9 | -284.1 |
| O26 | -574.7 | -362.7 | 74.6 | -287.6 |
| O27 | -583.7 | -437.8 | 48.0 | -324.5 |
| O28 | -517.7 | -467.1 | 58.0 | -308.9 |
| O29 | -613.4 | -431.8 | 69.9 | -325.1 |
| O30 | -587.7 | -439.7 | 49.2 | -326.1 |
| O31 | -522.9 | -460.4 | 60.3 | -307.7 |
| O32 | -569.8 | -379.8 | 28.5 | -307.0 |
| O33 | -581.4 | -436.0 | 40.6 | -325.6 |
| O34 | -500.2 | -461.2 | 137.4 | -274.7 |
| O35 | -613.2 | -419.3 | 70.4 | -320.7 |
| O36 | -566.0 | -413.6 | 9.0 | -323.6 |
| K1 | 1117.0 | 1126.3 | 1152.3 | 1131.9 |
| K2 | 1081.5 | 1122.0 | 1150.7 | 1118.1 |
| K3 | 1115.6 | 1121.4 | 1142.1 | 1126.4 |
| K4 | 1077.4 | 1114.5 | 1147.0 | 1113.0 |
| Rb1 | 2874.0 | 2913.0 | 2948.0 | 2911.7 |
| Rb2 | 2743.7 | 2827.4 | 2934.9 | 2835.3 |
| Rb3 | 2819.2 | 2895.9 | 2920.3 | 2878.4 |
| Rb4 | 2737.2 | 2839.8 | 2941.3 | 2839.4 |
| Nb1 | 67.0 | 256.9 | 347.0 | 223.6 |
| Nb2 | 70.4 | 247.4 | 337.7 | 218.5 |
| Nb3 | 112.4 | 257.0 | 364.1 | 244.5 |
| Nb4 | 62.1 | 227.5 | 314.8 | 201.5 |
| Nb5 | 109.7 | 271.5 | 356.9 | 246.0 |
| Nb6 | 45.0 | 254.1 | 338.8 | 212.6 |
| Nb7 | 2.2 | 247.1 | 300.3 | 183.2 |
| Nb8 | 93.0 | 260.5 | 322.4 | 225.3 |
| Nb9 | 42.3 | 251.8 | 310.4 | 201.5 |
| Nb10 | 93.0 | 222.3 | 336.5 | 217.3 |
| Nb11 | 43.7 | 252.1 | 309.2 | 201.7 |
| Nb12 | 61.9 | 250.3 | 320.5 | 210.9 |
| Tl1 | 9553.8 | 9570.1 | 9714.9 | 9612.9 |
| Tl2 | 9521.3 | 9525.2 | 9706.6 | 9584.4 |
| Tl3 | 9474.9 | 9489.9 | 9720.0 | 9561.6 |
| Tl4 | 9511.4 | 9519.5 | 9699.2 | 9576.7 |

| Site | Atoms | Isotropic shielding (ppm) | Span (ppm) | Skew |
| --- | --- | --- | --- | --- |
| O1 | 1 | -214.7 ± 88.9 | 438.4 ± 129.1 | +0.80 |
| O2 | 1 | -269.5 ± 64.5 | 524.4 ± 154.3 | +0.69 |
| O3 | 1 | -273.4 ± 54.7 | 537.8 ± 109.3 | +0.79 |
| O4 | 1 | -211.2 ± 113.5 | 427.8 ± 142.7 | +0.72 |
| O5 | 1 | -248.9 ± 69.5 | 535.0 ± 64.6 | +0.74 |
| O6 | 1 | -262.0 ± 61.3 | 522.3 ± 111.7 | +0.81 |
| O7 | 1 | -208.9 ± 72.5 | 423.1 ± 207.0 | +0.59 |
| O8 | 1 | -266.2 ± 67.8 | 518.8 ± 157.0 | +0.70 |
| O9 | 1 | -271.1 ± 68.0 | 534.0 ± 50.7 | +0.79 |
| O10 | 1 | -215.1 ± 97.8 | 443.1 ± 124.9 | +0.63 |
| O11 | 1 | -263.8 ± 35.3 | 525.4 ± 135.5 | +0.73 |
| O12 | 1 | -269.5 ± 56.8 | 534.8 ± 87.2 | +0.81 |
| O13 | 1 | -208.7 ± 105.5 | 409.7 ± 156.9 | +0.68 |
| O14 | 1 | -265.2 ± 69.2 | 517.9 ± 142.2 | +0.70 |
| O15 | 1 | -268.3 ± 58.3 | 532.7 ± 103.2 | +0.80 |
| O16 | 1 | -212.3 ± 77.8 | 436.8 ± 135.0 | +0.80 |
| O17 | 1 | -252.6 ± 37.8 | 506.5 ± 149.0 | +0.72 |
| O18 | 1 | -267.0 ± 56.9 | 530.1 ± 114.1 | +0.80 |
| O19 | 1 | -209.1 ± 93.6 | 402.8 ± 168.2 | +0.74 |
| O20 | 1 | -252.3 ± 31.5 | 513.0 ± 146.2 | +0.70 |
| O21 | 1 | -258.5 ± 67.0 | 504.8 ± 97.2 | +0.74 |
| O22 | 1 | -213.6 ± 99.1 | 439.5 ± 134.9 | +0.68 |
| O23 | 1 | -265.4 ± 55.3 | 520.0 ± 146.0 | +0.71 |
| O24 | 1 | -264.0 ± 59.3 | 518.0 ± 109.6 | +0.76 |
| O25 | 1 | -214.0 ± 70.1 | 459.9 ± 133.8 | +0.61 |
| O26 | 1 | -259.4 ± 28.2 | 518.2 ± 131.1 | +0.68 |
| O27 | 1 | -258.8 ± 65.7 | 511.7 ± 120.0 | +0.72 |
| O28 | 1 | -212.0 ± 96.9 | 452.2 ± 123.5 | +0.59 |
| O29 | 1 | -268.0 ± 57.1 | 519.8 ± 163.5 | +0.73 |
| O30 | 1 | -266.3 ± 59.8 | 515.2 ± 121.7 | +0.77 |
| O31 | 1 | -215.8 ± 91.9 | 450.1 ± 133.1 | +0.70 |
| O32 | 1 | -247.5 ± 59.6 | 540.6 ± 57.7 | +0.68 |
| O33 | 1 | -257.9 ± 67.7 | 511.4 ± 110.5 | +0.73 |
| O34 | 1 | -208.6 ± 66.1 | 406.7 ± 230.9 | +0.71 |
| O35 | 1 | -269.8 ± 50.8 | 526.7 ± 156.9 | +0.72 |
| O36 | 1 | -260.9 ± 62.6 | 506.2 ± 68.8 | +0.75 |
| K1 | 1 | 1176.0 ± 44.2 | 16.2 ± 19.1 | -0.69 |
| K2 | 1 | 1171.9 ± 53.8 | 7.9 ± 61.2 | -0.74 |
| K3 | 1 | 1174.1 ± 47.7 | 11.7 ± 14.7 | -0.41 |
| K4 | 1 | 1171.7 ± 58.7 | 9.2 ± 60.4 | -0.70 |
| Rb1 | 1 | 3010.9 ± 99.2 | 39.2 ± 34.8 | -0.58 |
| Rb2 | 1 | 2991.4 ± 156.1 | 35.7 ± 155.4 | -0.53 |
| Rb3 | 1 | 2999.2 ± 120.8 | 51.0 ± 50.2 | -0.35 |
| Rb4 | 1 | 3001.8 ± 162.4 | 28.5 ± 175.6 | -0.44 |
| Nb1 | 1 | 435.5 ± 211.8 | 212.0 ± 68.0 | +0.39 |
| Nb2 | 1 | 438.4 ± 219.9 | 231.2 ± 36.1 | +0.37 |
| Nb3 | 1 | 446.0 ± 201.5 | 194.7 ± 57.0 | +0.27 |
| Nb4 | 1 | 418.9 ± 217.4 | 239.8 ± 12.9 | +0.66 |
| Nb5 | 1 | 446.4 ± 200.4 | 205.6 ± 41.6 | +0.32 |
| Nb6 | 1 | 434.4 ± 221.8 | 236.7 ± 57.1 | +0.42 |
| Nb7 | 1 | 416.0 ± 232.8 | 273.8 ± 24.2 | +0.47 |
| Nb8 | 1 | 432.9 ± 207.6 | 216.2 ± 13.1 | +0.55 |
| Nb9 | 1 | 421.8 ± 220.2 | 289.3 ± 21.2 | +0.50 |
| Nb10 | 1 | 427.5 ± 210.2 | 188.0 ± 55.5 | +0.39 |
| Nb11 | 1 | 428.1 ± 226.4 | 266.2 ± 0.7 | +0.49 |
| Nb12 | 1 | 428.3 ± 217.4 | 220.0 ± 38.6 | +0.59 |
| Tl1 | 1 | 9748.4 ± 135.5 | 109.0 ± 52.1 | -0.95 |
| Tl2 | 1 | 9724.1 ± 139.7 | 122.2 ± 63.1 | -0.45 |
| Tl3 | 1 | 9696.2 ± 134.6 | 123.9 ± 121.2 | -0.34 |
| Tl4 | 1 | 9710.0 ± 133.3 | 105.2 ± 82.6 | -0.87 |

### KNbO3, a competing phase

Within 0.02 Å its space group is R3m, and its cell of 5 atoms has these vectors in Å, which fix x, y and z: a₁ = (2.8305, 1.6342, 2.3186); a₂ = (-2.8305, 1.6342, 2.3186); a₃ = (0.0000, -3.2684, 2.3186). Each atom's number in VASP's tables for this cell (a supercell has its own), its site and its fractional coordinates are:

```
  1 O1    0.96912 0.47102 0.47102
  2 O1    0.47102 0.96912 0.47102
  3 O1    0.47102 0.47102 0.96912
  4 K1    0.98536 0.98536 0.98536
  5 Nb1   0.49697 0.49697 0.49697
```

| Site | Atoms in the cell | Neighbours (within 1.2 times either atom's nearest, as they are or scaled by covalent radii, with no atom but hydrogen between; a cation among anions lists only those) |
| --- | --- | --- |
| O1 | 3 | 2 Nb at 1.90–2.12 Å; 4 K at 2.76–2.92 Å |
| K1 | 1 | 12 O at 2.76–2.92 Å |
| Nb1 | 1 | 6 O at 1.90–2.12 Å |

The main mesh makes the crystal repeat after at least 34 Å, with 540 k-points. On it r²SCAN-L's least direct gap is 3.28 eV. VASP's susceptibility, in 10⁻⁶ cm³ per mole of cells, and its tensors, in ppm, are:

```
Approximate magnetic susceptibility, vGv (10^-6 cm^3/mole)
     1        -15.887602          0.000000          0.000000
     2          0.000000        -15.874873         -0.626913
     3          0.000000         -0.692993        -15.946255

CSA tensor (J. Mason, Solid State Nucl. Magn. Reson. 2, 285 (1993))
  for chemical shielding  (including the isotropic core contribution)
  BDIR labels direction of applied magnetic field (i.e. B0)
  For BDIR==1, B0 along x-axis, etc.
  Induced field listed along cartesian directions for each BDIR
 ------------------------------------------------------------------------------------------
                 EXCLUDING G=0 CONTRIBUTION              INCLUDING G=0 CONTRIBUTION
 ------------------------------------------------------------------------------------------
  ion  BDIR            X           Y           Z                X           Y           Z
          (   iso_shield        span        skew ) (   iso_shield        span        skew )
 ------------------------------------------------------------------------------------------
    1     1    -156.4333    152.5568    173.4135        -151.8590    152.5568    173.4135
          2     152.5517   -332.5051    100.1157         152.5517   -327.9325    100.2071
          3     173.7983    100.2902   -253.0878         173.7983    100.3786   -248.5284
          (    -247.3421    480.6017      0.8369 ) (    -242.7733    480.6391      0.8372 )
    2     1    -156.4333   -152.5568   -173.4135        -151.8590   -152.5568   -173.4135
          2    -152.5517   -332.5051    100.1157        -152.5517   -327.9325    100.2071
          3    -173.7983    100.2902   -253.0878        -173.7983    100.3786   -248.5284
          (    -247.3421    480.6017      0.8369 ) (    -242.7733    480.6391      0.8372 )
    3     1    -420.6777      0.0000      0.0000        -416.1033      0.0000      0.0000
          2       0.0000    -68.3625   -200.2404           0.0000    -63.7899   -200.1490
          3       0.0000   -200.6551   -253.1192           0.0000   -200.5667   -248.5599
          (    -247.3865    480.6472      0.8368 ) (    -242.8177    480.5600      0.8365 )
    4     1    1166.2186      0.0000      0.0000        1170.7929      0.0000      0.0000
          2       0.0000   1166.2251      0.0044           0.0000   1170.7978      0.0958
          3       0.0000     -0.0004   1173.6718           0.0000      0.0880   1178.2312
          (    1168.7052      7.4532      0.9982 ) (    1173.2739      7.4393      0.9990 )
    5     1     488.5593      0.0000      0.0000         493.1337      0.0000      0.0000
          2       0.0000    488.6537     -0.0765           0.0000    493.2264      0.0149
          3       0.0000     -0.0331    394.9897           0.0000      0.0553    399.5490
          (     457.4009     93.6641     -0.9980 ) (     461.9697     93.6773     -0.9980 )
```

The susceptibility's mean is -15.9. For a cell of 64.4 Å³ that is -0.410×10⁻⁶ by volume, so the sample's own field adds −(8π/3) × (-0.410) = 3.44 ppm. Atom 1's tensor without that term has the diagonal -156.43, -332.51, -253.09, whose mean is -247.34. With the term, and averaged over like atoms, O1 has -243.92 ppm. Like atoms differ by at most 0.04 ppm before they are averaged.

| Site | σ₁₁ | σ₂₂ | σ₃₃ | Isotropic |
| --- | --- | --- | --- | --- |
| O1 | -417.2 | -378.0 | 63.4 | -243.9 |
| K1 | 1169.7 | 1169.7 | 1177.1 | 1172.1 |
| Nb1 | 398.4 | 492.0 | 492.0 | 460.8 |

The coarser mesh makes the crystal repeat after at least 22.6 Å, with 192 k-points. On it r²SCAN-L's least direct gap is 3.31 eV. VASP's susceptibility, in 10⁻⁶ cm³ per mole of cells, and its tensors, in ppm, are:

```
Approximate magnetic susceptibility, vGv (10^-6 cm^3/mole)
     1        -15.834510          0.000000          0.000000
     2          0.000000        -15.196879         -1.308340
     3          0.000000         -1.535559        -16.940920

CSA tensor (J. Mason, Solid State Nucl. Magn. Reson. 2, 285 (1993))
  for chemical shielding  (including the isotropic core contribution)
  BDIR labels direction of applied magnetic field (i.e. B0)
  For BDIR==1, B0 along x-axis, etc.
  Induced field listed along cartesian directions for each BDIR
 ------------------------------------------------------------------------------------------
                 EXCLUDING G=0 CONTRIBUTION              INCLUDING G=0 CONTRIBUTION
 ------------------------------------------------------------------------------------------
  ion  BDIR            X           Y           Z                X           Y           Z
          (   iso_shield        span        skew ) (   iso_shield        span        skew )
 ------------------------------------------------------------------------------------------
    1     1    -155.0072    151.6098    172.3713        -150.4477    151.6098    172.3713
          2     152.0145   -333.8534    102.6845         152.0145   -329.4188    102.9158
          3     172.8175    102.5237   -252.5484         172.8175    102.7933   -247.7808
          (    -247.1363    481.3547      0.8348 ) (    -242.5491    481.6330      0.8341 )
    2     1    -155.0072   -151.6098   -172.3713        -150.4477   -151.6098   -172.3713
          2    -152.0145   -333.8534    102.6845        -152.0145   -329.4188    102.9158
          3    -172.8175    102.5237   -252.5484        -172.8175    102.7933   -247.7808
          (    -247.1363    481.3547      0.8348 ) (    -242.5491    481.6330      0.8341 )
    3     1    -417.6397      0.0000      0.0000        -413.0803      0.0000      0.0000
          2       0.0000    -67.6038   -198.1716           0.0000    -63.1692   -197.9403
          3       0.0000   -199.0769   -251.2868           0.0000   -198.8073   -246.5192
          (    -245.5101    477.0242      0.8350 ) (    -240.9229    476.7686      0.8334 )
    4     1    1166.3403      0.0000      0.0000        1170.8997      0.0000      0.0000
          2       0.0000   1166.2281     -0.1065           0.0000   1170.6627      0.1248
          3       0.0000     -0.0088   1173.7752           0.0000      0.2608   1178.5427
          (    1168.7812      7.5479      0.9702 ) (    1173.3684      7.8895      0.9387 )
    5     1     498.3483      0.0000      0.0000         502.9077      0.0000      0.0000
          2       0.0000    485.3425     10.0380           0.0000    489.7771     10.2694
          3       0.0000     10.1167    398.7356           0.0000     10.3864    403.5032
          (     460.8088    100.7698     -0.7648 ) (     465.3960    100.6237     -0.7632 )
```

The susceptibility's mean is -16.0. For a cell of 64.4 Å³ that is -0.413×10⁻⁶ by volume, so the sample's own field adds −(8π/3) × (-0.413) = 3.46 ppm. Atom 1's tensor without that term has the diagonal -155.01, -333.85, -252.55, whose mean is -247.14. With the term, and averaged over like atoms, O1 has -243.14 ppm. Like atoms differ by at most 1.63 ppm before they are averaged.

| Site | σ₁₁ | σ₂₂ | σ₃₃ | Isotropic |
| --- | --- | --- | --- | --- |
| O1 | -416.3 | -376.7 | 63.6 | -243.1 |
| K1 | 1169.6 | 1169.6 | 1177.4 | 1172.2 |
| Nb1 | 402.4 | 495.2 | 495.2 | 464.3 |

| Site | Atoms | Isotropic shielding (ppm) | Span (ppm) | Skew |
| --- | --- | --- | --- | --- |
| O1 | 3 | -243.9 ± 0.8 | 480.6 ± 0.8 | +0.84 |
| K1 | 1 | 1172.1 ± 0.1 | 7.5 ± 0.3 | +1.00 |
| Nb1 | 1 | 460.8 ± 3.4 | 93.6 ± 0.8 | -1.00 |

### RbNbO3, a competing phase

Within 0.02 Å its space group is P-1, and its cell of 20 atoms has these vectors in Å, which fix x, y and z: a₁ = (5.1024, 0.0000, 0.0000); a₂ = (-0.7384, 8.3046, 0.0000); a₃ = (-0.5411, -3.5998, 8.0612). Each atom's number in VASP's tables for this cell (a supercell has its own), its site and its fractional coordinates are:

```
  1 O1    0.15365 0.44059 0.22763
  2 O1    0.84635 0.55941 0.77237
  3 O2    0.59691 0.89127 0.32031
  4 O2    0.40309 0.10873 0.67969
  5 O3    0.21279 0.78296 0.04722
  6 O3    0.78721 0.21704 0.95278
  7 O4    0.71412 0.22129 0.27278
  8 O4    0.28588 0.77871 0.72722
  9 O5    0.79834 0.87509 0.70264
 10 O5    0.20166 0.12491 0.29736
 11 O6    0.73568 0.92464 0.01029
 12 O6    0.26432 0.07536 0.98971
 13 Rb1   0.50000 0.50000 0.00000
 14 Rb2   0.50000 0.50000 0.50000
 15 Rb3   0.91618 0.20418 0.59609
 16 Rb3   0.08382 0.79582 0.40391
 17 Nb1   0.99761 0.78288 0.85670
 18 Nb1   0.00239 0.21712 0.14330
 19 Nb2   0.47192 0.98868 0.18887
 20 Nb2   0.52809 0.01132 0.81113
```

| Site | Atoms in the cell | Neighbours (within 1.2 times either atom's nearest, as they are or scaled by covalent radii, with no atom but hydrogen between; a cation among anions lists only those) |
| --- | --- | --- |
| O1 | 2 | 1 Nb at 1.79 Å; 3 Rb at 2.75–2.92 Å |
| O2 | 2 | 1 Nb at 1.78 Å; 4 Rb at 2.82–3.33 Å |
| O3 | 2 | 2 Nb at 1.95–1.98 Å; 1 Rb at 2.79 Å; 1 Rb at 3.22 Å |
| O4 | 2 | 2 Nb at 1.91–2.04 Å; 2 Rb at 2.76–3.04 Å |
| O5 | 2 | 2 Nb at 1.92–2.07 Å; 3 Rb at 2.96–3.26 Å |
| O6 | 2 | 4 Nb at 2.06–2.47 Å |
| Rb1 | 1 | 4 O at 2.79–2.92 Å; 2 O at 3.33 Å |
| Rb2 | 1 | 6 O at 2.75–3.11 Å |
| Rb3 | 2 | 8 O at 2.81–3.26 Å |
| Nb1 | 2 | 5 O at 1.79–2.07 Å; 1 O at 2.47 Å |
| Nb2 | 2 | 6 O at 1.78–2.38 Å |

The main mesh makes the crystal repeat after at least 25 Å, with 45 k-points. On it r²SCAN-L's least direct gap is 3.75 eV. VASP's susceptibility, in 10⁻⁶ cm³ per mole of cells, and its tensors, in ppm, are:

```
Approximate magnetic susceptibility, vGv (10^-6 cm^3/mole)
     1       -103.367033          2.025121         -7.209128
     2          1.833682       -111.148888          0.901235
     3         -7.035477          1.145463       -104.801639

CSA tensor (J. Mason, Solid State Nucl. Magn. Reson. 2, 285 (1993))
  for chemical shielding  (including the isotropic core contribution)
  BDIR labels direction of applied magnetic field (i.e. B0)
  For BDIR==1, B0 along x-axis, etc.
  Induced field listed along cartesian directions for each BDIR
 ------------------------------------------------------------------------------------------
                 EXCLUDING G=0 CONTRIBUTION              INCLUDING G=0 CONTRIBUTION
 ------------------------------------------------------------------------------------------
  ion  BDIR            X           Y           Z                X           Y           Z
          (   iso_shield        span        skew ) (   iso_shield        span        skew )
 ------------------------------------------------------------------------------------------
    1     1    -526.0399    187.5977    107.7290        -519.9626    187.5178    108.0054
          2     207.8060    -44.0186    248.4174         207.7423    -37.5566    248.3616
          3     112.3511    230.3155   -501.0619         112.6081    230.2517   -494.9172
          (    -357.0402    760.3486      0.8834 ) (    -350.8121    760.8576      0.8819 )
    2     1    -526.0399    187.5977    107.7290        -519.9626    187.5178    108.0054
          2     207.8060    -44.0186    248.4174         207.7423    -37.5566    248.3616
          3     112.3511    230.3155   -501.0619         112.6081    230.2517   -494.9172
          (    -357.0402    760.3486      0.8834 ) (    -350.8121    760.8576      0.8819 )
    3     1    -531.6592   -188.3262    168.9324        -525.5818   -188.4061    169.2089
          2    -203.4894   -239.7200   -344.1498        -203.5531   -233.2580   -344.2055
          3     194.1040   -341.7466   -381.6878         194.3610   -341.8103   -375.5430
          (    -384.3557    813.4323      0.9017 ) (    -378.1276    813.9321      0.9014 )
    4     1    -531.6592   -188.3262    168.9324        -525.5818   -188.4061    169.2089
          2    -203.4894   -239.7200   -344.1498        -203.5531   -233.2580   -344.2055
          3     194.1040   -341.7466   -381.6878         194.3610   -341.8103   -375.5430
          (    -384.3557    813.4323      0.9017 ) (    -378.1276    813.9321      0.9014 )
    5     1    -128.1224     -9.9483     18.2391        -122.0450    -10.0281     18.5156
          2     -10.6797   -388.1091     28.0250         -10.7434   -381.6471     27.9693
          3      -1.9064     36.4314    -93.4492          -1.6493     36.3677    -87.3044
          (    -203.2269    303.3572     -0.7349 ) (    -196.9988    303.1206     -0.7332 )
    6     1    -128.1224     -9.9483     18.2391        -122.0450    -10.0281     18.5156
          2     -10.6797   -388.1091     28.0250         -10.7434   -381.6471     27.9693
          3      -1.9064     36.4314    -93.4492          -1.6493     36.3677    -87.3044
          (    -203.2269    303.3572     -0.7349 ) (    -196.9988    303.1206     -0.7332 )
    7     1     -86.6656     57.1086    -72.5274         -80.5882     57.0288    -72.2509
          2      11.1800   -285.7342    -93.0680          11.1162   -279.2722    -93.1237
          3     -59.2275   -109.3894   -202.0291         -58.9704   -109.4531   -195.8843
          (    -191.4763    320.8347     -0.0338 ) (    -185.2482    320.4218     -0.0362 )
    8     1     -86.6656     57.1086    -72.5274         -80.5882     57.0288    -72.2509
          2      11.1800   -285.7342    -93.0680          11.1162   -279.2722    -93.1237
          3     -59.2275   -109.3894   -202.0291         -58.9704   -109.4531   -195.8843
          (    -191.4763    320.8347     -0.0338 ) (    -185.2482    320.4218     -0.0362 )
    9     1     -82.4837    -63.8949    -51.3010         -76.4064    -63.9747    -51.0246
          2     -28.8497   -228.4746    105.8615         -28.9134   -222.0126    105.8058
          3     -64.3477    122.4936   -284.7428         -64.0906    122.4298   -278.5980
          (    -198.5670    342.5851     -0.0946 ) (    -192.3390    342.2551     -0.0954 )
   10     1     -82.4837    -63.8949    -51.3010         -76.4064    -63.9747    -51.0246
          2     -28.8497   -228.4746    105.8615         -28.9134   -222.0126    105.8058
          3     -64.3477    122.4936   -284.7428         -64.0906    122.4298   -278.5980
          (    -198.5670    342.5851     -0.0946 ) (    -192.3390    342.2551     -0.0954 )
   11     1      11.2654      0.0958    -43.6791          17.3427      0.0160    -43.4027
          2       7.3765    -56.6412     31.0798           7.3128    -50.1791     31.0241
          3     -60.9207     32.6307     50.5097         -60.6636     32.5670     56.6544
          (       1.7113    161.0421      0.3184 ) (       7.9393    160.4183      0.3188 )
   12     1      11.2654      0.0958    -43.6791          17.3427      0.0160    -43.4027
          2       7.3765    -56.6412     31.0798           7.3128    -50.1791     31.0241
          3     -60.9207     32.6307     50.5097         -60.6636     32.5670     56.6544
          (       1.7113    161.0421      0.3184 ) (       7.9393    160.4183      0.3188 )
   13     1    3214.9476      0.6921    -65.3438        3221.0250      0.6122    -65.0674
          2     -19.1828   3230.7066     -7.7816         -19.2465   3237.1686     -7.8374
          3     -47.9844    -44.6926   3166.8944         -47.7274    -44.7563   3173.0392
          (    3204.1829    132.3404     -0.6980 ) (    3210.4109    131.9151     -0.7052 )
   14     1    3214.7591    -80.8085      0.2537        3220.8364    -80.8884      0.5301
          2     -52.6128   3121.7870     -4.7241         -52.6765   3128.2490     -4.7799
          3      22.9256     17.6337   3305.2081          23.1827     17.5700   3311.3529
          (    3213.9181    220.2962     -0.4731 ) (    3220.1461    220.2024     -0.4723 )
   15     1    3196.7055     -7.8228    -19.5820        3202.7829     -7.9026    -19.3055
          2     -21.2286   3169.5789     27.1406         -21.2923   3176.0409     27.0848
          3     -25.3111     19.2739   3158.1264         -25.0540     19.2101   3164.2712
          (    3174.8036     80.1917      0.2673 ) (    3181.0317     79.8188      0.2659 )
   16     1    3196.7055     -7.8228    -19.5820        3202.7829     -7.9026    -19.3055
          2     -21.2286   3169.5789     27.1406         -21.2923   3176.0409     27.0848
          3     -25.3111     19.2739   3158.1264         -25.0540     19.2101   3164.2712
          (    3174.8036     80.1917      0.2673 ) (    3181.0317     79.8188      0.2659 )
   17     1     325.3443    153.7363     82.1510         331.4216    153.6564     82.4275
          2     185.7559    649.5244    122.9327         185.6922    655.9864    122.8769
          3      51.2737    129.1724    289.6810          51.5307    129.1086    295.8257
          (     421.5165    526.3659      0.9118 ) (     427.7446    526.8729      0.9096 )
   18     1     325.3443    153.7363     82.1510         331.4216    153.6564     82.4275
          2     185.7559    649.5244    122.9327         185.6922    655.9864    122.8769
          3      51.2737    129.1724    289.6810          51.5307    129.1086    295.8257
          (     421.5165    526.3659      0.9118 ) (     427.7446    526.8729      0.9096 )
   19     1     330.2315   -181.5294    104.9228         336.3088   -181.6092    105.1992
          2    -217.8131    561.0866   -219.6608        -217.8768    567.5486   -219.7165
          3      98.4413   -212.9057    335.8491          98.6984   -212.9694    341.9939
          (     409.0557    602.6521      0.8818 ) (     415.2838    602.8530      0.8834 )
   20     1     330.2315   -181.5294    104.9228         336.3088   -181.6092    105.1992
          2    -217.8131    561.0866   -219.6608        -217.8768    567.5486   -219.7165
          3      98.4413   -212.9057    335.8491          98.6984   -212.9694    341.9939
          (     409.0557    602.6521      0.8818 ) (     415.2838    602.8530      0.8834 )
```

The susceptibility's mean is -106.4. For a cell of 341.6 Å³ that is -0.517×10⁻⁶ by volume, so the sample's own field adds −(8π/3) × (-0.517) = 4.33 ppm. Atom 1's tensor without that term has the diagonal -526.04, -44.02, -501.06, whose mean is -357.04. With the term, and averaged over like atoms, O1 has -352.71 ppm. Like atoms differ by at most 0.00 ppm before they are averaged.

| Site | σ₁₁ | σ₂₂ | σ₃₃ | Isotropic |
| --- | --- | --- | --- | --- |
| O1 | -621.3 | -576.4 | 139.5 | -352.7 |
| O2 | -664.7 | -624.6 | 149.2 | -380.0 |
| O3 | -387.5 | -124.8 | -84.3 | -198.9 |
| O4 | -349.3 | -183.3 | -28.9 | -187.1 |
| O5 | -370.8 | -183.3 | -28.5 | -194.2 |
| O6 | -65.7 | -11.0 | 94.8 | 6.0 |
| Rb1 | 3127.1 | 3239.5 | 3259.0 | 3208.5 |
| Rb2 | 3090.8 | 3252.9 | 3311.0 | 3218.3 |
| Rb3 | 3142.8 | 3172.1 | 3222.6 | 3179.1 |
| Nb1 | 242.3 | 266.1 | 769.1 | 425.9 |
| Nb2 | 200.7 | 235.9 | 803.6 | 413.4 |

The coarser mesh makes the crystal repeat after at least 17.7 Å, with 24 k-points. On it r²SCAN-L's least direct gap is 3.78 eV. VASP's susceptibility, in 10⁻⁶ cm³ per mole of cells, and its tensors, in ppm, are:

```
Approximate magnetic susceptibility, vGv (10^-6 cm^3/mole)
     1       -112.514013          2.349564         -4.368666
     2          2.278153       -118.890764          0.825233
     3         -4.356400          0.732558       -114.170080

CSA tensor (J. Mason, Solid State Nucl. Magn. Reson. 2, 285 (1993))
  for chemical shielding  (including the isotropic core contribution)
  BDIR labels direction of applied magnetic field (i.e. B0)
  For BDIR==1, B0 along x-axis, etc.
  Induced field listed along cartesian directions for each BDIR
 ------------------------------------------------------------------------------------------
                 EXCLUDING G=0 CONTRIBUTION              INCLUDING G=0 CONTRIBUTION
 ------------------------------------------------------------------------------------------
  ion  BDIR            X           Y           Z                X           Y           Z
          (   iso_shield        span        skew ) (   iso_shield        span        skew )
 ------------------------------------------------------------------------------------------
    1     1    -526.1307    187.5649    107.7583        -519.7111    187.4711    107.9058
          2     207.7447    -44.1190    248.5253         207.6611    -37.3607    248.4798
          3     112.4813    230.3601   -501.4165         112.6172    230.3169   -494.9164
          (    -357.2221    760.5856      0.8829 ) (    -350.6627    760.9047      0.8820 )
    2     1    -526.1307    187.5649    107.7583        -519.7111    187.4711    107.9058
          2     207.7447    -44.1190    248.5253         207.6611    -37.3607    248.4798
          3     112.4813    230.3601   -501.4165         112.6172    230.3169   -494.9164
          (    -357.2221    760.5856      0.8829 ) (    -350.6627    760.9047      0.8820 )
    3     1    -531.6602   -188.2894    168.9332        -525.2406   -188.3831    169.0808
          2    -203.3756   -239.5342   -344.1050        -203.4592   -232.7759   -344.1506
          3     194.2658   -341.6718   -381.7951         194.4017   -341.7149   -375.2949
          (    -384.3298    813.5052      0.9012 ) (    -377.7705    813.8290      0.9012 )
    4     1    -531.6602   -188.2894    168.9332        -525.2406   -188.3831    169.0808
          2    -203.3756   -239.5342   -344.1050        -203.4592   -232.7759   -344.1506
          3     194.2658   -341.6718   -381.7951         194.4017   -341.7149   -375.2949
          (    -384.3298    813.5052      0.9012 ) (    -377.7705    813.8290      0.9012 )
    5     1    -128.1778     -9.9128     18.3188        -121.7583    -10.0065     18.4664
          2     -10.7424   -388.1889     27.8349         -10.8260   -381.4307     27.7893
          3      -2.0052     36.4361    -93.2509          -1.8693     36.3929    -86.7507
          (    -203.2059    303.5807     -0.7337 ) (    -196.6465    303.3630     -0.7325 )
    6     1    -128.1778     -9.9128     18.3188        -121.7583    -10.0065     18.4664
          2     -10.7424   -388.1889     27.8349         -10.8260   -381.4307     27.7893
          3      -2.0052     36.4361    -93.2509          -1.8693     36.3929    -86.7507
          (    -203.2059    303.5807     -0.7337 ) (    -196.6465    303.3630     -0.7325 )
    7     1     -86.7519     57.0492    -72.5470         -80.3323     56.9555    -72.3995
          2      11.1850   -285.8408    -92.9903          11.1015   -279.0825    -93.0359
          3     -59.3258   -109.4859   -202.2072         -59.1899   -109.5291   -195.7071
          (    -191.6000    320.9025     -0.0335 ) (    -185.0406    320.5948     -0.0350 )
    8     1     -86.7519     57.0492    -72.5470         -80.3323     56.9555    -72.3995
          2      11.1850   -285.8408    -92.9903          11.1015   -279.0825    -93.0359
          3     -59.3258   -109.4859   -202.2072         -59.1899   -109.5291   -195.7071
          (    -191.6000    320.9025     -0.0335 ) (    -185.0406    320.5948     -0.0350 )
    9     1     -82.4486    -64.0096    -51.2701         -76.0290    -64.1034    -51.1225
          2     -28.8433   -228.5151    105.7925         -28.9269   -221.7568    105.7470
          3     -64.4259    122.5899   -284.8124         -64.2900    122.5467   -278.3122
          (    -198.5920    342.7186     -0.0941 ) (    -192.0327    342.5111     -0.0943 )
   10     1     -82.4486    -64.0096    -51.2701         -76.0290    -64.1034    -51.1225
          2     -28.8433   -228.5151    105.7925         -28.9269   -221.7568    105.7470
          3     -64.4259    122.5899   -284.8124         -64.2900    122.5467   -278.3122
          (    -198.5920    342.7186     -0.0941 ) (    -192.0327    342.5111     -0.0943 )
   11     1      11.3350      0.0309    -43.7083          17.7545     -0.0629    -43.5607
          2       7.0897    -56.7598     31.1820           7.0062    -50.0015     31.1364
          3     -61.0849     32.5664     50.6547         -60.9490     32.5232     57.1549
          (       1.7433    161.2992      0.3208 ) (       8.3027    160.8619      0.3225 )
   12     1      11.3350      0.0309    -43.7083          17.7545     -0.0629    -43.5607
          2       7.0897    -56.7598     31.1820           7.0062    -50.0015     31.1364
          3     -61.0849     32.5664     50.6547         -60.9490     32.5232     57.1549
          (       1.7433    161.2992      0.3208 ) (       8.3027    160.8619      0.3225 )
   13     1    3213.7138      0.7710    -65.4458        3220.1334      0.6772    -65.2982
          2     -19.1818   3229.2212     -7.8547         -19.2653   3235.9795     -7.9003
          3     -47.8982    -44.8661   3165.4896         -47.7623    -44.9092   3171.9898
          (    3202.8082    132.5038     -0.6950 ) (    3209.3675    132.2681     -0.7009 )
   14     1    3213.3872    -80.7684      0.3076        3219.8068    -80.8622      0.4552
          2     -52.6822   3120.3761     -4.7229         -52.7658   3127.1344     -4.7685
          3      22.9335     17.4917   3303.6464          23.0694     17.4485   3310.1466
          (    3212.4699    220.1584     -0.4742 ) (    3219.0292    220.0885     -0.4739 )
   15     1    3195.2390     -7.9608    -19.6840        3201.6585     -8.0545    -19.5364
          2     -21.1490   3168.3307     27.3329         -21.2326   3175.0890     27.2873
          3     -25.2929     19.4950   3156.6109         -25.1570     19.4518   3163.1111
          (    3173.3935     80.5201      0.2623 ) (    3179.9529     80.2997      0.2630 )
   16     1    3195.2390     -7.9608    -19.6840        3201.6585     -8.0545    -19.5364
          2     -21.1490   3168.3307     27.3329         -21.2326   3175.0890     27.2873
          3     -25.2929     19.4950   3156.6109         -25.1570     19.4518   3163.1111
          (    3173.3935     80.5201      0.2623 ) (    3179.9529     80.2997      0.2630 )
   17     1     325.5022    153.8142     81.9959         331.9217    153.7204     82.1434
          2     185.8168    650.3225    123.1746         185.7333    657.0808    123.1290
          3      51.1687    129.2477    289.8603          51.3046    129.2045    296.3605
          (     421.8950    526.8122      0.9128 ) (     428.4544    527.1210      0.9114 )
   18     1     325.5022    153.8142     81.9959         331.9217    153.7204     82.1434
          2     185.8168    650.3225    123.1746         185.7333    657.0808    123.1290
          3      51.1687    129.2477    289.8603          51.3046    129.2045    296.3605
          (     421.8950    526.8122      0.9128 ) (     428.4544    527.1210      0.9114 )
   19     1     330.3578   -181.8381    104.9563         336.7774   -181.9319    105.1039
          2    -218.0239    561.4224   -219.8403        -218.1075    568.1807   -219.8858
          3      98.3340   -212.9945    336.3619          98.4699   -213.0376    342.8621
          (     409.3807    603.1445      0.8812 ) (     415.9401    603.3518      0.8822 )
   20     1     330.3578   -181.8381    104.9563         336.7774   -181.9319    105.1039
          2    -218.0239    561.4224   -219.8403        -218.1075    568.1807   -219.8858
          3      98.3340   -212.9945    336.3619          98.4699   -213.0376    342.8621
          (     409.3807    603.1445      0.8812 ) (     415.9401    603.3518      0.8822 )
```

The susceptibility's mean is -115.2. For a cell of 341.6 Å³ that is -0.560×10⁻⁶ by volume, so the sample's own field adds −(8π/3) × (-0.560) = 4.69 ppm. Atom 1's tensor without that term has the diagonal -526.13, -44.12, -501.42, whose mean is -357.22. With the term, and averaged over like atoms, O1 has -352.53 ppm. Like atoms differ by at most 0.00 ppm before they are averaged.

| Site | σ₁₁ | σ₂₂ | σ₃₃ | Isotropic |
| --- | --- | --- | --- | --- |
| O1 | -621.1 | -576.2 | 139.8 | -352.5 |
| O2 | -664.3 | -624.1 | 149.5 | -379.6 |
| O3 | -387.3 | -124.4 | -83.8 | -198.5 |
| O4 | -349.1 | -183.1 | -28.5 | -186.9 |
| O5 | -370.6 | -183.1 | -28.0 | -193.9 |
| O6 | -65.4 | -10.8 | 95.5 | 6.4 |
| Rb1 | 3126.0 | 3238.4 | 3258.2 | 3207.5 |
| Rb2 | 3089.7 | 3251.9 | 3309.8 | 3217.2 |
| Rb3 | 3141.5 | 3171.0 | 3221.7 | 3178.1 |
| Nb1 | 243.1 | 266.5 | 770.2 | 426.6 |
| Nb2 | 201.1 | 236.6 | 804.4 | 414.1 |

| Site | Atoms | Isotropic shielding (ppm) | Span (ppm) | Skew |
| --- | --- | --- | --- | --- |
| O1 | 2 | -352.7 ± 0.2 | 760.9 ± 0.1 | +0.88 |
| O2 | 2 | -380.0 ± 0.4 | 813.9 ± 0.1 | +0.90 |
| O3 | 2 | -198.9 ± 0.4 | 303.2 ± 0.3 | -0.73 |
| O4 | 2 | -187.1 ± 0.2 | 320.4 ± 0.2 | -0.04 |
| O5 | 2 | -194.2 ± 0.3 | 342.3 ± 0.2 | -0.10 |
| O6 | 2 | 6.0 ± 0.4 | 160.5 ± 0.4 | +0.32 |
| Rb1 | 1 | 3208.5 ± 1.0 | 131.9 ± 0.3 | -0.70 |
| Rb2 | 1 | 3218.3 ± 1.1 | 220.3 ± 0.1 | -0.47 |
| Rb3 | 2 | 3179.1 ± 1.1 | 79.8 ± 0.5 | +0.27 |
| Nb1 | 2 | 425.9 ± 0.7 | 526.9 ± 0.3 | +0.91 |
| Nb2 | 2 | 413.4 ± 0.7 | 602.8 ± 0.5 | +0.88 |

### NbTlO3, a competing phase

Within 0.02 Å its space group is R-3, and its cell of 10 atoms has these vectors in Å, which fix x, y and z: a₁ = (-5.3830, 0.0000, 0.0000); a₂ = (2.6915, -4.6618, 0.0000); a₃ = (2.6915, 1.5539, 6.6048). Each atom's number in VASP's tables for this cell (a supercell has its own), its site and its fractional coordinates are:

```
  1 O1    0.71430 0.55208 0.66952
  2 O1    0.88256 0.83778 0.33047
  3 O1    0.28569 0.44792 0.33047
  4 O1    0.49270 0.04478 0.33047
  5 O1    0.11744 0.16222 0.66952
  6 O1    0.50730 0.95522 0.66952
  7 Nb1   0.68550 0.84275 0.52826
  8 Nb1   0.31449 0.15725 0.47174
  9 Tl1   0.74062 0.37031 0.11093
 10 Tl1   0.25938 0.62969 0.88907
```

| Site | Atoms in the cell | Neighbours (within 1.2 times either atom's nearest, as they are or scaled by covalent radii, with no atom but hydrogen between; a cation among anions lists only those) |
| --- | --- | --- |
| O1 | 6 | 2 Nb at 1.91–2.09 Å; 1 Tl at 2.58 Å |
| Nb1 | 2 | 6 O at 1.91–2.09 Å |
| Tl1 | 2 | 3 O at 2.58 Å |

The main mesh makes the crystal repeat after at least 26.9 Å, with 150 k-points. On it r²SCAN-L's least direct gap is 3.07 eV. VASP's susceptibility, in 10⁻⁶ cm³ per mole of cells, and its tensors, in ppm, are:

```
Approximate magnetic susceptibility, vGv (10^-6 cm^3/mole)
     1        -55.022246          0.147698          0.996851
     2          0.045179        -55.278149          0.239879
     3          1.020555          0.351112        -45.508116

CSA tensor (J. Mason, Solid State Nucl. Magn. Reson. 2, 285 (1993))
  for chemical shielding  (including the isotropic core contribution)
  BDIR labels direction of applied magnetic field (i.e. B0)
  For BDIR==1, B0 along x-axis, etc.
  Induced field listed along cartesian directions for each BDIR
 ------------------------------------------------------------------------------------------
                 EXCLUDING G=0 CONTRIBUTION              INCLUDING G=0 CONTRIBUTION
 ------------------------------------------------------------------------------------------
  ion  BDIR            X           Y           Z                X           Y           Z
          (   iso_shield        span        skew ) (   iso_shield        span        skew )
 ------------------------------------------------------------------------------------------
    1     1    -233.8063    -74.7962     45.3538        -226.2686    -74.8131     45.2997
          2     -96.4762   -185.0012    105.8437         -96.4680   -177.4437    105.8595
          3      76.7126    135.4286   -277.2328          76.6625    135.4083   -270.4721
          (    -232.0134    325.3500     -0.3806 ) (    -224.7281    325.5568     -0.3798 )
    2     1    -271.3538     74.8213   -114.3328        -263.8161     74.8044   -114.3870
          2      53.0741   -147.4218    -13.6922          53.0823   -139.8643    -13.6764
          3    -155.6488     -1.2941   -277.2743        -155.6988     -1.3144   -270.5136
          (    -232.0166    325.3780     -0.3803 ) (    -224.7313    325.6783     -0.3802 )
    3     1    -233.8063    -74.7962     45.3538        -226.2686    -74.8131     45.2997
          2     -96.4762   -185.0012    105.8437         -96.4680   -177.4437    105.8595
          3      76.7126    135.4286   -277.2328          76.6625    135.4083   -270.4721
          (    -232.0134    325.3500     -0.3806 ) (    -224.7281    325.5568     -0.3798 )
    4     1    -122.9880     32.5028     68.9979        -115.4504     32.4859     68.9437
          2      10.8344   -295.8249    -92.1236          10.8427   -288.2674    -92.1078
          3      78.9760   -134.1361   -277.2849          78.9260   -134.1564   -270.5242
          (    -232.0326    325.4113     -0.3798 ) (    -224.7473    325.5657     -0.3798 )
    5     1    -271.3538     74.8213   -114.3328        -263.8161     74.8044   -114.3870
          2      53.0741   -147.4218    -13.6922          53.0823   -139.8643    -13.6764
          3    -155.6488     -1.2941   -277.2743        -155.6988     -1.3144   -270.5136
          (    -232.0166    325.3780     -0.3803 ) (    -224.7313    325.6783     -0.3802 )
    6     1    -122.9880     32.5028     68.9979        -115.4504     32.4859     68.9437
          2      10.8344   -295.8249    -92.1236          10.8427   -288.2674    -92.1078
          3      78.9760   -134.1361   -277.2849          78.9260   -134.1564   -270.5242
          (    -232.0326    325.4113     -0.3798 ) (    -224.7473    325.5657     -0.3798 )
    7     1     604.9726    -29.2073      0.0538         612.5103    -29.2242     -0.0003
          2      29.2709    604.9257     -0.0142          29.2791    612.4831      0.0015
          3      -0.1342      0.0438    148.0373          -0.1843      0.0235    154.7980
          (     452.6452    456.9513     -0.9997 ) (     459.9305    457.7294     -0.9997 )
    8     1     604.9726    -29.2073      0.0538         612.5103    -29.2242     -0.0003
          2      29.2709    604.9257     -0.0142          29.2791    612.4831      0.0015
          3      -0.1342      0.0438    148.0373          -0.1843      0.0235    154.7980
          (     452.6452    456.9513     -0.9997 ) (     459.9305    457.7294     -0.9997 )
    9     1    9534.5717     -5.4610      0.0199        9542.1093     -5.4779     -0.0342
          2       5.4038   9534.5817     -0.0347           5.4121   9542.1392     -0.0189
          3      -0.0062     -0.0639   9579.8579          -0.0562     -0.0842   9586.6186
          (    9549.6704     45.3104      0.9974 ) (    9556.9557     44.5307      0.9967 )
   10     1    9534.5717     -5.4610      0.0199        9542.1093     -5.4779     -0.0342
          2       5.4038   9534.5817     -0.0347           5.4121   9542.1392     -0.0189
          3      -0.0062     -0.0639   9579.8579          -0.0562     -0.0842   9586.6186
          (    9549.6704     45.3104      0.9974 ) (    9556.9557     44.5307      0.9967 )
```

The susceptibility's mean is -51.9. For a cell of 165.7 Å³ that is -0.520×10⁻⁶ by volume, so the sample's own field adds −(8π/3) × (-0.520) = 4.36 ppm. Atom 1's tensor without that term has the diagonal -233.81, -185.00, -277.23, whose mean is -232.01. With the term, and averaged over like atoms, O1 has -227.66 ppm. Like atoms differ by at most 0.02 ppm before they are averaged.

| Site | σ₁₁ | σ₂₂ | σ₃₃ | Isotropic |
| --- | --- | --- | --- | --- |
| O1 | -411.1 | -186.4 | -85.5 | -227.7 |
| Nb1 | 151.9 | 609.6 | 609.6 | 457.0 |
| Tl1 | 9539.2 | 9539.2 | 9583.7 | 9554.0 |

The coarser mesh makes the crystal repeat after at least 19.8 Å, with 48 k-points. On it r²SCAN-L's least direct gap is 3.17 eV. VASP's susceptibility, in 10⁻⁶ cm³ per mole of cells, and its tensors, in ppm, are:

```
Approximate magnetic susceptibility, vGv (10^-6 cm^3/mole)
     1        -53.553361          0.056703          0.227875
     2         -0.060561        -56.278535          0.575654
     3          0.243853          0.610317        -46.894196

CSA tensor (J. Mason, Solid State Nucl. Magn. Reson. 2, 285 (1993))
  for chemical shielding  (including the isotropic core contribution)
  BDIR labels direction of applied magnetic field (i.e. B0)
  For BDIR==1, B0 along x-axis, etc.
  Induced field listed along cartesian directions for each BDIR
 ------------------------------------------------------------------------------------------
                 EXCLUDING G=0 CONTRIBUTION              INCLUDING G=0 CONTRIBUTION
 ------------------------------------------------------------------------------------------
  ion  BDIR            X           Y           Z                X           Y           Z
          (   iso_shield        span        skew ) (   iso_shield        span        skew )
 ------------------------------------------------------------------------------------------
    1     1    -233.8263    -74.6422     45.4108        -226.4199    -74.6663     45.4196
          2     -96.0827   -185.1335    105.7199         -96.0693   -177.4990    105.7199
          3      77.3699    134.7993   -277.1035          77.3878    134.7552   -270.2308
          (    -232.0211    324.5552     -0.3850 ) (    -224.7166    324.7781     -0.3841 )
    2     1    -270.9967     74.7519   -114.6491        -263.5903     74.7278   -114.6403
          2      53.0008   -148.4978    -13.7801          53.0141   -140.8633    -13.7802
          3    -155.5890     -1.3009   -277.3889        -155.5712     -1.3450   -270.5162
          (    -232.2945    324.9951     -0.3792 ) (    -224.9899    325.2304     -0.3791 )
    3     1    -233.8263    -74.6422     45.4108        -226.4199    -74.6663     45.4196
          2     -96.0827   -185.1335    105.7199         -96.0693   -177.4990    105.7199
          3      77.3699    134.7993   -277.1035          77.3878    134.7552   -270.2308
          (    -232.0211    324.5552     -0.3850 ) (    -224.7166    324.7781     -0.3841 )
    4     1    -123.3472     32.4757     69.0466        -115.9408     32.4516     69.0554
          2      10.7709   -295.7602    -92.4310          10.7843   -288.1257    -92.4310
          3      79.5479   -134.2934   -277.0685          79.5657   -134.3375   -270.1958
          (    -232.0586    325.6459     -0.3803 ) (    -224.7541    325.7285     -0.3807 )
    5     1    -270.9967     74.7519   -114.6491        -263.5903     74.7278   -114.6403
          2      53.0008   -148.4978    -13.7801          53.0141   -140.8633    -13.7802
          3    -155.5890     -1.3009   -277.3889        -155.5712     -1.3450   -270.5162
          (    -232.2945    324.9951     -0.3792 ) (    -224.9899    325.2304     -0.3791 )
    6     1    -123.3472     32.4757     69.0466        -115.9408     32.4516     69.0554
          2      10.7709   -295.7602    -92.4310          10.7843   -288.1257    -92.4310
          3      79.5479   -134.2934   -277.0685          79.5657   -134.3375   -270.1958
          (    -232.0586    325.6459     -0.3803 ) (    -224.7541    325.7285     -0.3807 )
    7     1     604.6108    -29.1919     -0.1939         612.0172    -29.2159     -0.1851
          2      29.7055    604.9767      0.3031          29.7189    612.6112      0.3030
          3      -0.4191      0.4333    148.6612          -0.4013      0.3892    155.5340
          (     452.7495    456.4484     -0.9972 ) (     460.0541    457.1700     -0.9966 )
    8     1     604.6108    -29.1919     -0.1939         612.0172    -29.2159     -0.1851
          2      29.7055    604.9767      0.3031          29.7189    612.6112      0.3030
          3      -0.4191      0.4333    148.6612          -0.4013      0.3892    155.5340
          (     452.7495    456.4484     -0.9972 ) (     460.0541    457.1700     -0.9966 )
    9     1    9534.0733     -5.7124     -0.1491        9541.4797     -5.7364     -0.1403
          2       6.0602   9534.5339     -0.0452           6.0736   9542.1684     -0.0453
          3       0.1204     -0.2707   9579.8371           0.1382     -0.3148   9586.7098
          (    9549.4814     45.8227      0.9748 ) (    9556.7860     45.2700      0.9662 )
   10     1    9534.0733     -5.7124     -0.1491        9541.4797     -5.7364     -0.1403
          2       6.0602   9534.5339     -0.0452           6.0736   9542.1684     -0.0453
          3       0.1204     -0.2707   9579.8371           0.1382     -0.3148   9586.7098
          (    9549.4814     45.8227      0.9748 ) (    9556.7860     45.2700      0.9662 )
```

The susceptibility's mean is -52.2. For a cell of 165.7 Å³ that is -0.523×10⁻⁶ by volume, so the sample's own field adds −(8π/3) × (-0.523) = 4.38 ppm. Atom 1's tensor without that term has the diagonal -233.83, -185.13, -277.10, whose mean is -232.02. With the term, and averaged over like atoms, O1 has -227.74 ppm. Like atoms differ by at most 0.27 ppm before they are averaged.

| Site | σ₁₁ | σ₂₂ | σ₃₃ | Isotropic |
| --- | --- | --- | --- | --- |
| O1 | -411.0 | -186.4 | -85.8 | -227.7 |
| Nb1 | 152.6 | 609.4 | 609.4 | 457.1 |
| Tl1 | 9538.9 | 9538.9 | 9583.8 | 9553.9 |

| Site | Atoms | Isotropic shielding (ppm) | Span (ppm) | Skew |
| --- | --- | --- | --- | --- |
| O1 | 6 | -227.7 ± 0.1 | 325.6 ± 0.4 | -0.38 |
| Nb1 | 2 | 457.0 ± 0.1 | 457.7 ± 0.9 | -1.00 |
| Tl1 | 2 | 9554.0 ± 0.2 | 44.5 ± 0.4 | +1.00 |

### Shifts

O's mean shielding in KNbO3 is -243.9 ppm, so O1 has a shift of -243.9 − (-214.7) = -29.2 ppm. The others follow in the same way.

| Element | Reference | Its mean shielding (ppm) |
| --- | --- | --- |
| O | KNbO3 | -243.9 |
| K | KNbO3 | 1172.1 |
| Rb | RbNbO3 | 3196.3 |
| Nb | KNbO3 | 460.8 |
| Tl | NbTlO3 | 9554.0 |

| Phase | Site | Reference | Shift (ppm) |
| --- | --- | --- | --- |
| F2-230 | O1 | KNbO3 | -29.2 ± 89.7 |
| F2-230 | O2 | KNbO3 | +25.6 ± 65.3 |
| F2-230 | O3 | KNbO3 | +29.5 ± 55.5 |
| F2-230 | O4 | KNbO3 | -32.7 ± 114.3 |
| F2-230 | O5 | KNbO3 | +5.0 ± 70.3 |
| F2-230 | O6 | KNbO3 | +18.0 ± 62.1 |
| F2-230 | O7 | KNbO3 | -35.0 ± 73.3 |
| F2-230 | O8 | KNbO3 | +22.3 ± 68.6 |
| F2-230 | O9 | KNbO3 | +27.2 ± 68.8 |
| F2-230 | O10 | KNbO3 | -28.8 ± 98.5 |
| F2-230 | O11 | KNbO3 | +19.8 ± 36.1 |
| F2-230 | O12 | KNbO3 | +25.6 ± 57.6 |
| F2-230 | O13 | KNbO3 | -35.2 ± 106.2 |
| F2-230 | O14 | KNbO3 | +21.3 ± 70.0 |
| F2-230 | O15 | KNbO3 | +24.3 ± 59.0 |
| F2-230 | O16 | KNbO3 | -31.6 ± 78.5 |
| F2-230 | O17 | KNbO3 | +8.7 ± 38.6 |
| F2-230 | O18 | KNbO3 | +23.0 ± 57.7 |
| F2-230 | O19 | KNbO3 | -34.9 ± 94.4 |
| F2-230 | O20 | KNbO3 | +8.4 ± 32.3 |
| F2-230 | O21 | KNbO3 | +14.6 ± 67.8 |
| F2-230 | O22 | KNbO3 | -30.3 ± 99.9 |
| F2-230 | O23 | KNbO3 | +21.4 ± 56.1 |
| F2-230 | O24 | KNbO3 | +20.0 ± 60.0 |
| F2-230 | O25 | KNbO3 | -29.9 ± 70.9 |
| F2-230 | O26 | KNbO3 | +15.5 ± 29.0 |
| F2-230 | O27 | KNbO3 | +14.8 ± 66.5 |
| F2-230 | O28 | KNbO3 | -31.9 ± 97.7 |
| F2-230 | O29 | KNbO3 | +24.1 ± 57.9 |
| F2-230 | O30 | KNbO3 | +22.3 ± 60.6 |
| F2-230 | O31 | KNbO3 | -28.2 ± 92.7 |
| F2-230 | O32 | KNbO3 | +3.5 ± 60.3 |
| F2-230 | O33 | KNbO3 | +14.0 ± 68.5 |
| F2-230 | O34 | KNbO3 | -35.4 ± 66.9 |
| F2-230 | O35 | KNbO3 | +25.9 ± 51.6 |
| F2-230 | O36 | KNbO3 | +17.0 ± 63.4 |
| RbNbO3 | O1 | KNbO3 | +108.8 ± 0.6 |
| RbNbO3 | O2 | KNbO3 | +136.1 ± 0.4 |
| RbNbO3 | O3 | KNbO3 | -45.0 ± 0.4 |
| RbNbO3 | O4 | KNbO3 | -56.8 ± 0.5 |
| RbNbO3 | O5 | KNbO3 | -49.7 ± 0.5 |
| RbNbO3 | O6 | KNbO3 | -250.0 ± 0.4 |
| NbTlO3 | O1 | KNbO3 | -16.3 ± 0.9 |
| F2-230 | K1 | KNbO3 | -3.9 ± 44.3 |
| F2-230 | K2 | KNbO3 | +0.3 ± 53.9 |
| F2-230 | K3 | KNbO3 | -1.9 ± 47.8 |
| F2-230 | K4 | KNbO3 | +0.4 ± 58.8 |
| F2-230 | Rb1 | RbNbO3 | +185.4 ± 98.2 |
| F2-230 | Rb2 | RbNbO3 | +204.9 ± 155.0 |
| F2-230 | Rb3 | RbNbO3 | +197.0 ± 119.7 |
| F2-230 | Rb4 | RbNbO3 | +194.5 ± 161.3 |
| RbNbO3 | Rb1 | RbNbO3 | -12.3 ± <0.1 |
| RbNbO3 | Rb2 | RbNbO3 | -22.0 ± <0.1 |
| RbNbO3 | Rb3 | RbNbO3 | +17.1 ± <0.1 |
| F2-230 | Nb1 | KNbO3 | +25.4 ± 215.3 |
| F2-230 | Nb2 | KNbO3 | +22.5 ± 223.3 |
| F2-230 | Nb3 | KNbO3 | +14.9 ± 204.9 |
| F2-230 | Nb4 | KNbO3 | +41.9 ± 220.8 |
| F2-230 | Nb5 | KNbO3 | +14.4 ± 203.9 |
| F2-230 | Nb6 | KNbO3 | +26.4 ± 225.2 |
| F2-230 | Nb7 | KNbO3 | +44.8 ± 236.2 |
| F2-230 | Nb8 | KNbO3 | +27.9 ± 211.0 |
| F2-230 | Nb9 | KNbO3 | +39.1 ± 223.7 |
| F2-230 | Nb10 | KNbO3 | +33.3 ± 213.6 |
| F2-230 | Nb11 | KNbO3 | +32.7 ± 229.9 |
| F2-230 | Nb12 | KNbO3 | +32.6 ± 220.8 |
| RbNbO3 | Nb1 | KNbO3 | +35.0 ± 2.7 |
| RbNbO3 | Nb2 | KNbO3 | +47.4 ± 2.7 |
| NbTlO3 | Nb1 | KNbO3 | +3.8 ± 3.3 |
| F2-230 | Tl1 | NbTlO3 | -194.4 ± 135.3 |
| F2-230 | Tl2 | NbTlO3 | -170.0 ± 139.5 |
| F2-230 | Tl3 | NbTlO3 | -142.2 ± 134.5 |
| F2-230 | Tl4 | NbTlO3 | -155.9 ± 133.1 |

### Pictures

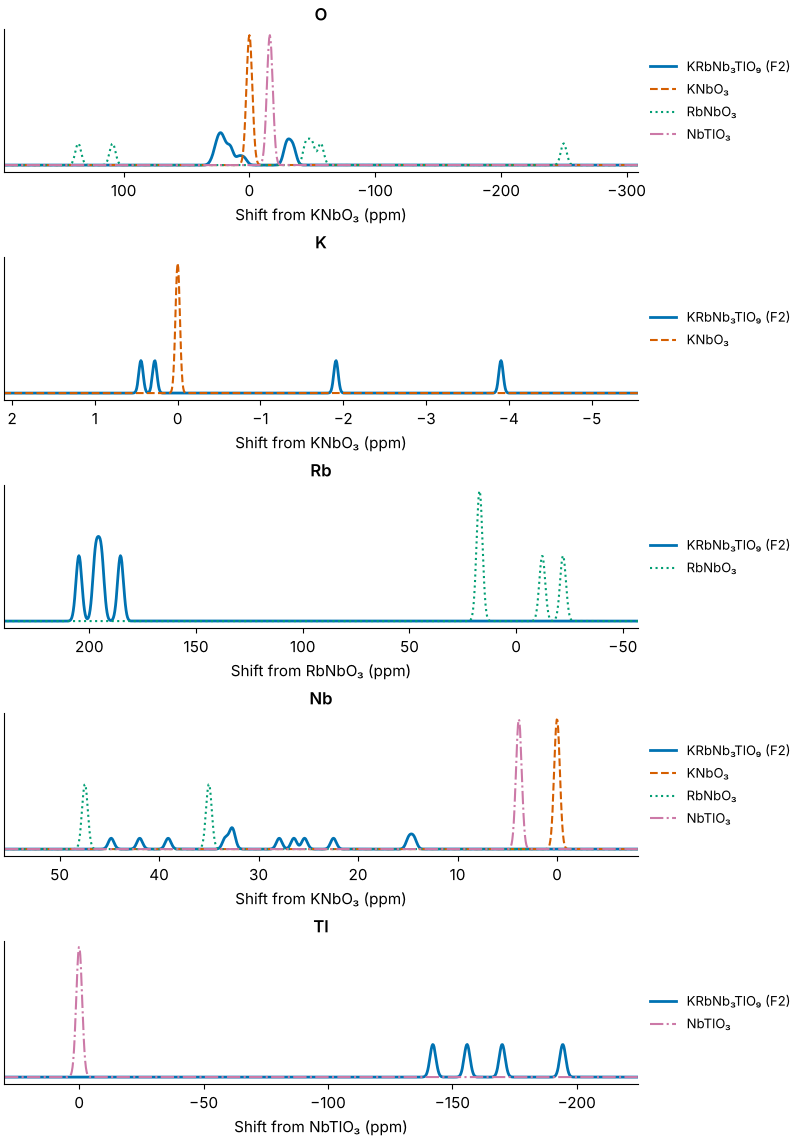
The isotropic NMR lines of KRbNb3TlO9 (F2) and of its competing phases, as fast spinning would leave them, in r²SCAN-L. Areas follow the numbers of atoms. The widths are only for drawing, and quadrupolar shifts and broadening are left out.

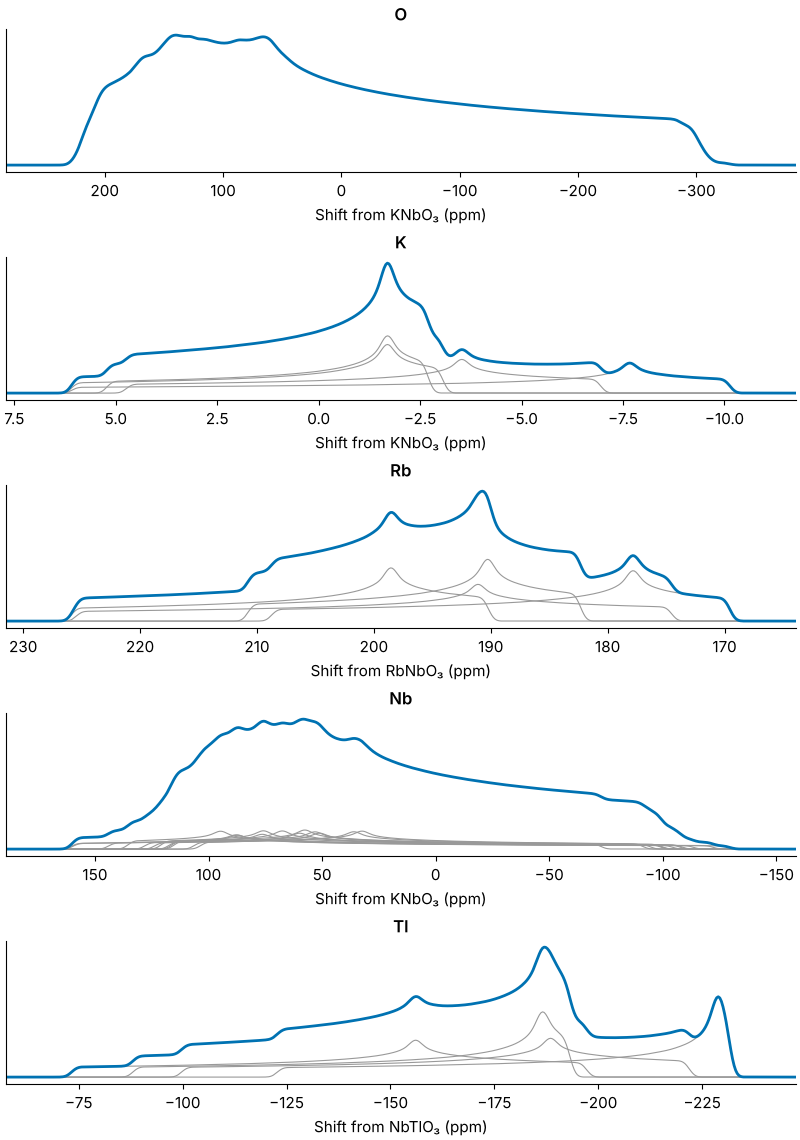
The lines of a powder of KRbNb3TlO9 (F2-230) at rest, from the shieldings' anisotropy alone. Thick lines are the sums, and thin ones single sites. Quadrupolar and dipolar broadening are left out.

### Wall times

Each is the whole time from the start to the converged result. Like runs can differ several times over from one machine to another.

```
VASP, r²SCAN-L, NMR shieldings, KRbNb3TlO9 (F2-230), 60 atoms, 600 eV, 4 k-points: 72.4 min on 60 virtual CPU cores (Intel(R) Xeon(R) Processor)
VASP, r²SCAN-L, NMR shieldings, KRbNb3TlO9 (F2-230), 60 atoms, 600 eV, 1 k-points: 76.6 min on 60 virtual CPU cores (AMD EPYC)
VASP, r²SCAN-L, NMR shieldings, KNbO3, 5 atoms, 600 eV, 540 k-points: 19.1 min on 16 virtual CPU cores (AMD EPYC)
VASP, r²SCAN-L, NMR shieldings, KNbO3, 5 atoms, 600 eV, 192 k-points: 4.1 min on 16 virtual CPU cores (Intel(R) Xeon(R) Processor)
VASP, r²SCAN-L, NMR shieldings, RbNbO3, 20 atoms, 600 eV, 45 k-points: 113.5 min on 60 virtual CPU cores (Intel(R) Xeon(R) Processor)
VASP, r²SCAN-L, NMR shieldings, RbNbO3, 20 atoms, 600 eV, 24 k-points: 24.6 min on 60 virtual CPU cores (Intel(R) Xeon(R) Processor)
VASP, r²SCAN-L, NMR shieldings, NbTlO3, 10 atoms, 600 eV, 150 k-points: 26.7 min on 60 virtual CPU cores (Intel(R) Xeon(R) Processor)
VASP, r²SCAN-L, NMR shieldings, NbTlO3, 10 atoms, 600 eV, 48 k-points: 20.1 min on 16 virtual CPU cores (Intel(R) Xeon(R) Processor @ 2.80GHz)
```

## Core-level photoemission of KRbNb3TlO9, polymorph F2

A core electron's binding energy is the cost of taking it out, and has two parts. The first is the depth of its level in the ground state, which follows the electrostatic potential at the atom. The second is the energy that the other electrons gain as they screen the hole. The second's change between crystals can outweigh the first's, so both are calculated. What the hole adds to the depth is E(hole) − E(ground) + the level in that supercell + the images' correction, or in a metal less the Fermi level in place of that correction. Softer PAW files move the zero of all levels, so a supercell's level differs from that in the crystal's own cell.

The depths come from the crystal's own cell, in r²SCAN at a cutoff of 500 eV, on the structure that r²SCAN+rVV10 relaxed. They are repeated in LAK, a meta-GGA of another design, for an error bar. A level includes exchange and correlation, and feels the potential over its own shell, so its shifts differ from shell to shell, and from those of the electrostatic potential at the core. The holes are made one at a time in supercells, in the same functional at 450 eV with the atoms held, and with softer PAW files for the atoms that only screen. They are made on sites that are picked to differ in depth and in neighbours, and each other site takes the screening of the one that is most like it in both.

Every energy with a hole holds a constant of that atom's PAW file, so the sums below aren't binding energies, and only their differences between crystals or sites have meaning. Each crystal's energies are counted from its own valence top, or from its Fermi level if it has no gap. A spectrometer counts from the Fermi level, whose place in a gap depends on the sample, so a measurement would shift all of one insulator's lines together, and their spacings are the safer test. Spin–orbit partners, multiplets and satellites aren't calculated.

Ordering of polymorph F2: F2-230, P1, 60 atoms, standing for orderings with 71% of the polymorph's weight at 300 K.

For reference, KNbO3, RbNbO3 and NbTlO3 are relaxed in the same way and put through the same calculation. They made up the lowest mixture of competing phases at 0 K in the learned potential of the structure search. DFT may favour another mixture, so a sample that split could hold other phases, with other spectra.

### KRbNb3TlO9, polymorph F2, ordering F2-230

Within 0.02 Å its space group is P1, and its cell of 60 atoms has these vectors in Å, which fix x, y and z: a₁ = (8.1853, -0.0059, -0.0003); a₂ = (0.0546, 8.2067, -0.0004); a₃ = (-0.0002, 0.0005, 11.9338). Each atom's number in VASP's tables for this cell (a supercell has its own), its site and its fractional coordinates are:

(This output is printed above, under “Field gradients at the nuclei of KRbNb3TlO9, polymorph F2”.)

(This table is printed above, under “NMR shieldings of KRbNb3TlO9, polymorph F2”.)

The ground state in r²SCAN, on a 3×3×2 mesh, where the highest filled level is at 5.0435 and the lowest empty one at 6.6261 eV. Its core levels, by atom, are:

```
       N       E                     dE             d eps       ncg     rms          rms(c)
DAV:  12    -0.996324771620E+03   -0.43877E-06   -0.17118E-05  4716   0.207E-02
   1 F= -.99632477E+03 E0= -.99632477E+03  d E =-.119813E-20

the core state eigenenergies are
   1-  1s   -512.8106
   2-  1s   -513.0410
   3-  1s   -512.9821
   4-  1s   -512.8318
   5-  1s   -513.0222
   6-  1s   -513.0388
   7-  1s   -512.9233
   8-  1s   -513.0141
   9-  1s   -512.9813
  10-  1s   -512.8883
  11-  1s   -513.0320
  12-  1s   -513.0445
  13-  1s   -512.9089
  14-  1s   -513.0090
  15-  1s   -512.9464
  16-  1s   -512.8375
  17-  1s   -513.0576
  18-  1s   -513.0463
  19-  1s   -512.8630
  20-  1s   -513.0359
  21-  1s   -513.1155
  22-  1s   -512.8575
  23-  1s   -512.9672
  24-  1s   -512.9753
  25-  1s   -512.8139
  26-  1s   -513.0325
  27-  1s   -513.0926
  28-  1s   -512.7818
  29-  1s   -512.9914
  30-  1s   -513.0014
  31-  1s   -512.8023
  32-  1s   -513.0034
  33-  1s   -513.0877
  34-  1s   -512.8914
  35-  1s   -512.9760
  36-  1s   -513.0164
  37-  1s  -3548.1776  2s   -352.7055  2p   -279.6570
  38-  1s  -3548.1436  2s   -352.6726  2p   -279.6239
  39-  1s  -3548.1516  2s   -352.6804  2p   -279.6317
  40-  1s  -3548.0949  2s   -352.6258  2p   -279.5769
  41-  1s -15101.9475  2s  -2024.0513  2p  -1797.7352  3s   -297.9896  3p   -224.1261
       3d   -101.5482
  42-  1s -15101.8916  2s  -2023.9975  2p  -1797.6811  3s   -297.9405  3p   -224.0771
       3d   -101.4993
  43-  1s -15101.9158  2s  -2024.0214  2p  -1797.7050  3s   -297.9636  3p   -224.1002
       3d   -101.5223
  44-  1s -15101.8858  2s  -2023.9920  2p  -1797.6756  3s   -297.9357  3p   -224.0723
       3d   -101.4945
  45-  1s -18891.8688  2s  -2656.7836  2p  -2376.8560  3s   -446.8009  3p   -354.0159
       3d   -202.0843
  46-  1s -18891.8239  2s  -2656.7391  2p  -2376.8115  3s   -446.7546  3p   -353.9696
       3d   -202.0382
  47-  1s -18891.8444  2s  -2656.7608  2p  -2376.8330  3s   -446.7797  3p   -353.9947
       3d   -202.0631
  48-  1s -18891.8425  2s  -2656.7562  2p  -2376.8289  3s   -446.7696  3p   -353.9845
       3d   -202.0532
  49-  1s -18891.8435  2s  -2656.7600  2p  -2376.8322  3s   -446.7785  3p   -353.9935
       3d   -202.0620
  50-  1s -18891.8337  2s  -2656.7486  2p  -2376.8211  3s   -446.7636  3p   -353.9787
       3d   -202.0473
  51-  1s -18891.8161  2s  -2656.7316  2p  -2376.8040  3s   -446.7453  3p   -353.9603
       3d   -202.0291
  52-  1s -18891.8011  2s  -2656.7198  2p  -2376.7919  3s   -446.7379  3p   -353.9530
       3d   -202.0216
  53-  1s -18891.8014  2s  -2656.7172  2p  -2376.7897  3s   -446.7313  3p   -353.9463
       3d   -202.0151
  54-  1s -18891.8224  2s  -2656.7395  2p  -2376.8117  3s   -446.7574  3p   -353.9725
       3d   -202.0410
  55-  1s -18891.7900  2s  -2656.7069  2p  -2376.7793  3s   -446.7219  3p   -353.9370
       3d   -202.0057
  56-  1s -18891.8118  2s  -2656.7302  2p  -2376.8023  3s   -446.7477  3p   -353.9628
       3d   -202.0314
  57-  1s -85804.0005  2s -15312.3266  2p -13176.2480  3s  -3667.3439  3p  -3050.9256
       3d  -2414.4145  4s   -822.5435  4p   -619.4217  4d   -381.1571  4f   -117.3891
       5p    -71.0645
  58-  1s -85803.9477  2s -15312.2750  2p -13176.1963  3s  -3667.2933  3p  -3050.8750
       3d  -2414.3637  4s   -822.4945  4p   -619.3729  4d   -381.1084  4f   -117.3407
       5p    -71.0200
  59-  1s -85803.9439  2s -15312.2713  2p -13176.1926  3s  -3667.2898  3p  -3050.8714
       3d  -2414.3602  4s   -822.4911  4p   -619.3695  4d   -381.1051  4f   -117.3374
       5p    -71.0169
  60-  1s -85803.9530  2s -15312.2797  2p -13176.2010  3s  -3667.2976  3p  -3050.8792
       3d  -2414.3681  4s   -822.4981  4p   -619.3764  4d   -381.1119  4f   -117.3440
       5p    -71.0216
```

The ground state in LAK, on a 3×3×2 mesh, where the highest filled level is at 5.2038 and the lowest empty one at 6.9265 eV. Its core levels, by atom, are:

```
       N       E                     dE             d eps       ncg     rms          rms(c)
DAV:  23     0.130896071956E+03    0.14690E-05   -0.28253E-05  4608   0.209E-02
   1 F= 0.13089607E+03 E0= 0.13089607E+03  d E =-.341759E-28

the core state eigenenergies are
   1-  1s   -513.2542
   2-  1s   -513.5183
   3-  1s   -513.4529
   4-  1s   -513.2716
   5-  1s   -513.4768
   6-  1s   -513.5156
   7-  1s   -513.3522
   8-  1s   -513.4876
   9-  1s   -513.4402
  10-  1s   -513.3318
  11-  1s   -513.4762
  12-  1s   -513.5093
  13-  1s   -513.3500
  14-  1s   -513.4858
  15-  1s   -513.4155
  16-  1s   -513.2710
  17-  1s   -513.4979
  18-  1s   -513.5214
  19-  1s   -513.2976
  20-  1s   -513.4744
  21-  1s   -513.5736
  22-  1s   -513.3012
  23-  1s   -513.4426
  24-  1s   -513.4369
  25-  1s   -513.2408
  26-  1s   -513.4751
  27-  1s   -513.5621
  28-  1s   -513.2134
  29-  1s   -513.4674
  30-  1s   -513.4618
  31-  1s   -513.2445
  32-  1s   -513.4557
  33-  1s   -513.5609
  34-  1s   -513.3157
  35-  1s   -513.4492
  36-  1s   -513.4611
  37-  1s  -3554.1671  2s   -355.6507  2p   -282.6447
  38-  1s  -3554.1204  2s   -355.6052  2p   -282.5990
  39-  1s  -3554.1322  2s   -355.6165  2p   -282.6104
  40-  1s  -3554.0616  2s   -355.5481  2p   -282.5418
  41-  1s -15117.6405  2s  -2032.1369  2p  -1806.7037  3s   -301.6854  3p   -227.5832
       3d   -104.4466
  42-  1s -15117.5618  2s  -2032.0612  2p  -1806.6276  3s   -301.6155  3p   -227.5135
       3d   -104.3770
  43-  1s -15117.5911  2s  -2032.0899  2p  -1806.6564  3s   -301.6434  3p   -227.5413
       3d   -104.4049
  44-  1s -15117.5464  2s  -2032.0462  2p  -1806.6125  3s   -301.6014  3p   -227.4994
       3d   -104.3630
  45-  1s -18910.3225  2s  -2666.6512  2p  -2387.7181  3s   -451.1991  3p   -358.2660
       3d   -206.0621
  46-  1s -18910.2781  2s  -2666.6069  2p  -2387.6740  3s   -451.1525  3p   -358.2194
       3d   -206.0156
  47-  1s -18910.2964  2s  -2666.6268  2p  -2387.6936  3s   -451.1766  3p   -358.2436
       3d   -206.0396
  48-  1s -18910.2980  2s  -2666.6246  2p  -2387.6919  3s   -451.1676  3p   -358.2345
       3d   -206.0308
  49-  1s -18910.2970  2s  -2666.6277  2p  -2387.6945  3s   -451.1769  3p   -358.2439
       3d   -206.0399
  50-  1s -18910.2868  2s  -2666.6151  2p  -2387.6822  3s   -451.1603  3p   -358.2272
       3d   -206.0235
  51-  1s -18910.2722  2s  -2666.6004  2p  -2387.6676  3s   -451.1437  3p   -358.2105
       3d   -206.0070
  52-  1s -18910.2560  2s  -2666.5883  2p  -2387.6551  3s   -451.1366  3p   -358.2035
       3d   -205.9998
  53-  1s -18910.2563  2s  -2666.5849  2p  -2387.6521  3s   -451.1285  3p   -358.1954
       3d   -205.9918
  54-  1s -18910.2763  2s  -2666.6070  2p  -2387.6738  3s   -451.1552  3p   -358.2222
       3d   -206.0184
  55-  1s -18910.2460  2s  -2666.5761  2p  -2387.6432  3s   -451.1207  3p   -358.1876
       3d   -205.9841
  56-  1s -18910.2654  2s  -2666.5971  2p  -2387.6640  3s   -451.1448  3p   -358.2118
       3d   -206.0081
  57-  1s -85838.7309  2s -15334.4459  2p -13200.6967  3s  -3677.2866  3p  -3061.4773
       3d  -2426.2958  4s   -827.2162  4p   -624.0342  4d   -385.8419  4f   -121.5190
       5p    -72.4006
  58-  1s -85838.6746  2s -15334.3908  2p -13200.6415  3s  -3677.2327  3p  -3061.4234
       3d  -2426.2418  4s   -827.1641  4p   -623.9824  4d   -385.7902  4f   -121.4676
       5p    -72.3538
  59-  1s -85838.6640  2s -15334.3803  2p -13200.6310  3s  -3677.2223  3p  -3061.4130
       3d  -2426.2314  4s   -827.1539  4p   -623.9722  4d   -385.7800  4f   -121.4574
       5p    -72.3442
  60-  1s -85838.6730  2s -15334.3886  2p -13200.6394  3s  -3677.2300  3p  -3061.4207
       3d  -2426.2392  4s   -827.1606  4p   -623.9787  4d   -385.7865  4f   -121.4637
       5p    -72.3481
```

A level's depth is the highest filled level less its own energy:

| Site | Shell | Depth in r²SCAN (eV) | Depth in LAK (eV) |
| --- | --- | --- | --- |
| O1 | 1s | 517.854 | 518.458 |
| O2 | 1s | 518.085 | 518.722 |
| O3 | 1s | 518.026 | 518.657 |
| O4 | 1s | 517.875 | 518.475 |
| O5 | 1s | 518.066 | 518.681 |
| O6 | 1s | 518.082 | 518.719 |
| O7 | 1s | 517.967 | 518.556 |
| O8 | 1s | 518.058 | 518.691 |
| O9 | 1s | 518.025 | 518.644 |
| O10 | 1s | 517.932 | 518.536 |
| O11 | 1s | 518.076 | 518.680 |
| O12 | 1s | 518.088 | 518.713 |
| O13 | 1s | 517.952 | 518.554 |
| O14 | 1s | 518.053 | 518.690 |
| O15 | 1s | 517.990 | 518.619 |
| O16 | 1s | 517.881 | 518.475 |
| O17 | 1s | 518.101 | 518.702 |
| O18 | 1s | 518.090 | 518.725 |
| O19 | 1s | 517.907 | 518.501 |
| O20 | 1s | 518.079 | 518.678 |
| O21 | 1s | 518.159 | 518.777 |
| O22 | 1s | 517.901 | 518.505 |
| O23 | 1s | 518.011 | 518.646 |
| O24 | 1s | 518.019 | 518.641 |
| O25 | 1s | 517.857 | 518.445 |
| O26 | 1s | 518.076 | 518.679 |
| O27 | 1s | 518.136 | 518.766 |
| O28 | 1s | 517.825 | 518.417 |
| O29 | 1s | 518.035 | 518.671 |
| O30 | 1s | 518.045 | 518.666 |
| O31 | 1s | 517.846 | 518.448 |
| O32 | 1s | 518.047 | 518.659 |
| O33 | 1s | 518.131 | 518.765 |
| O34 | 1s | 517.935 | 518.519 |
| O35 | 1s | 518.019 | 518.653 |
| O36 | 1s | 518.060 | 518.665 |
| K1 | 2p | 284.700 | 287.849 |
| K2 | 2p | 284.667 | 287.803 |
| K3 | 2p | 284.675 | 287.814 |
| K4 | 2p | 284.620 | 287.746 |
| Rb1 | 3d | 106.592 | 109.650 |
| Rb2 | 3d | 106.543 | 109.581 |
| Rb3 | 3d | 106.566 | 109.609 |
| Rb4 | 3d | 106.538 | 109.567 |
| Nb1 | 3d | 207.128 | 211.266 |
| Nb2 | 3d | 207.082 | 211.219 |
| Nb3 | 3d | 207.107 | 211.243 |
| Nb4 | 3d | 207.097 | 211.235 |
| Nb5 | 3d | 207.106 | 211.244 |
| Nb6 | 3d | 207.091 | 211.227 |
| Nb7 | 3d | 207.073 | 211.211 |
| Nb8 | 3d | 207.065 | 211.204 |
| Nb9 | 3d | 207.059 | 211.196 |
| Nb10 | 3d | 207.084 | 211.222 |
| Nb11 | 3d | 207.049 | 211.188 |
| Nb12 | 3d | 207.075 | 211.212 |
| Tl1 | 4f | 122.433 | 126.723 |
| Tl2 | 4f | 122.384 | 126.671 |
| Tl3 | 4f | 122.381 | 126.661 |
| Tl4 | 4f | 122.387 | 126.668 |

Its holes are made in a supercell of 120 atoms, in which a hole's images lie at least 11.6 Å away. The electron leaves the cell, whose charge a uniform background cancels.

The charge's images are screened by the electrons' permittivity, which r²SCAN gives, for independent particles and at zero frequency, as:

```
  frequency dependent      REAL DIELECTRIC FUNCTION (independent particle, no local field effects) density-density
     E(ev)        X           Y           Z
  ------------------------------------------------
    0.000000    5.490157    5.490183    5.887092
```

Only the diagonal is shown and used.

With it, Ewald's sum for a point charge in this supercell gives 0.314 eV, which the images have taken off the hole's energy and is added back.

A hole in O20's 1s shell, on a 2×2×2 mesh. The settings with the hole are below, and then the last cycles without it and with it.

```
ENCUT = 450
LREAL = Auto
NBANDS = 434
ISMEAR = 0
SIGMA = 0.03
METAGGA = R2SCAN
ICORELEVEL = 2
CLNT = 1
CLN = 1
CLL = 0
CLZ = 1
NELECT = 832.0

       N       E                     dE             d eps       ncg     rms          rms(c)
DAV:   8    -0.190572452738E+04   -0.67855E-04   -0.14666E-03  8310   0.702E-02    0.608E-02
DAV:   9    -0.190572447694E+04    0.50443E-04   -0.12716E-04  4200   0.403E-02
   1 F= -.19057245E+04 E0= -.19057245E+04  d E =-.177679E-20
the core state eigenenergies are
   1-  1s   -516.5393

       N       E                     dE             d eps       ncg     rms          rms(c)
DAV:  13    -0.203517385515E+04    0.23966E-03   -0.18160E-03  9765   0.112E-01    0.126E-01
DAV:  14    -0.203517388333E+04   -0.28181E-04   -0.11424E-03  9060   0.819E-02
   1 F= -.20351739E+04 E0= -.20351739E+04  d E =-.147989E-15
```

VASP's list of core levels for the supercell without the hole has it at -516.5393 eV. So the hole adds (-2035.174) − (-1905.724) + (-516.539) + 0.314 = -645.675 eV to the level's depth.

A hole in O21's 1s shell, on a 2×2×2 mesh. The settings with the hole are below, and then the last cycles without it and with it.

```
ENCUT = 450
LREAL = Auto
NBANDS = 434
ISMEAR = 0
SIGMA = 0.03
METAGGA = R2SCAN
ICORELEVEL = 2
CLNT = 1
CLN = 1
CLL = 0
CLZ = 1
NELECT = 832.0

       N       E                     dE             d eps       ncg     rms          rms(c)
DAV:   8    -0.190572430283E+04   -0.72385E-04   -0.14150E-03  8445   0.688E-02    0.571E-02
DAV:   9    -0.190572425018E+04    0.52654E-04   -0.14111E-04  4200   0.417E-02
   1 F= -.19057243E+04 E0= -.19057243E+04  d E =-.475124E-20
the core state eigenenergies are
   1-  1s   -516.6234

       N       E                     dE             d eps       ncg     rms          rms(c)
DAV:  14    -0.203501388467E+04    0.24179E-04   -0.17934E-03  9060   0.100E-01    0.141E-01
DAV:  15    -0.203501389431E+04   -0.96442E-05   -0.61123E-04  7410   0.507E-02
   1 F= -.20350139E+04 E0= -.20350139E+04  d E =-.109166E-28
```

VASP's list of core levels for the supercell without the hole has it at -516.6234 eV. So the hole adds (-2035.014) − (-1905.724) + (-516.623) + 0.314 = -645.599 eV to the level's depth.

A hole in O28's 1s shell, on a 2×2×2 mesh. The settings with the hole are below, and then the last cycles without it and with it.

```
ENCUT = 450
LREAL = Auto
NBANDS = 434
ISMEAR = 0
SIGMA = 0.03
METAGGA = R2SCAN
ICORELEVEL = 2
CLNT = 1
CLN = 1
CLL = 0
CLZ = 1
NELECT = 832.0

       N       E                     dE             d eps       ncg     rms          rms(c)
DAV:   8    -0.190571992708E+04   -0.71085E-04   -0.13526E-03  8250   0.671E-02    0.603E-02
DAV:   9    -0.190571987573E+04    0.51351E-04   -0.12857E-04  4200   0.405E-02
   1 F= -.19057199E+04 E0= -.19057199E+04  d E =-.145587E-19
the core state eigenenergies are
   1-  1s   -516.2835

       N       E                     dE             d eps       ncg     rms          rms(c)
DAV:  13    -0.203531295294E+04    0.68963E-04   -0.16721E-03  9585   0.974E-02    0.931E-02
DAV:  14    -0.203531292625E+04    0.26696E-04   -0.29711E-04  4965   0.534E-02
   1 F= -.20353129E+04 E0= -.20353129E+04  d E =-.900861E-23
```

VASP's list of core levels for the supercell without the hole has it at -516.2835 eV. So the hole adds (-2035.313) − (-1905.720) + (-516.284) + 0.314 = -645.563 eV to the level's depth.

A hole in O29's 1s shell, on a 2×2×2 mesh. The settings with the hole are below, and then the last cycles without it and with it.

```
ENCUT = 450
LREAL = Auto
NBANDS = 434
ISMEAR = 0
SIGMA = 0.03
METAGGA = R2SCAN
ICORELEVEL = 2
CLNT = 1
CLN = 1
CLL = 0
CLZ = 1
NELECT = 832.0

       N       E                     dE             d eps       ncg     rms          rms(c)
DAV:   8    -0.190572356526E+04   -0.69278E-04   -0.13877E-03  8370   0.687E-02    0.577E-02
DAV:   9    -0.190572351761E+04    0.47650E-04   -0.12136E-04  4200   0.394E-02
   1 F= -.19057235E+04 E0= -.19057235E+04  d E =-.700898E-25
the core state eigenenergies are
   1-  1s   -516.5007

       N       E                     dE             d eps       ncg     rms          rms(c)
DAV:  14    -0.203504957988E+04    0.13125E-03   -0.93764E-04  8085   0.752E-02    0.111E-01
DAV:  15    -0.203504954277E+04    0.37111E-04   -0.35376E-04  5925   0.499E-02
   1 F= -.20350495E+04 E0= -.20350495E+04  d E =-.211500E-24
```

VASP's list of core levels for the supercell without the hole has it at -516.5007 eV. So the hole adds (-2035.050) − (-1905.724) + (-516.501) + 0.314 = -645.513 eV to the level's depth.

A hole in K1's 2p shell, on a 2×2×2 mesh. The settings with the hole are below, and then the last cycles without it and with it.

```
ENCUT = 450
LREAL = Auto
NBANDS = 435
ISMEAR = 0
SIGMA = 0.03
NELECT = 834.0
METAGGA = R2SCAN
ICORELEVEL = 2
CLNT = 2
CLN = 2
CLL = 1
CLZ = 1

       N       E                     dE             d eps       ncg     rms          rms(c)
DAV:   7    -0.190831642655E+04    0.57327E-04   -0.22488E-03  8955   0.101E-01    0.798E-02
DAV:   8    -0.190831646314E+04   -0.36594E-04   -0.21701E-04  4635   0.513E-02
   1 F= -.19083165E+04 E0= -.19083165E+04  d E =-.315706E-22
the core state eigenenergies are
  73-  1s  -3551.4695  2s   -356.0041  2p   -282.9549

       N       E                     dE             d eps       ncg     rms          rms(c)
DAV:  14    -0.204868215501E+04    0.31567E-02   -0.81669E-03 11025   0.195E-01    0.534E-01
DAV:  15    -0.204868206746E+04    0.87554E-04   -0.10702E-03  8460   0.811E-02
   1 F= -.20486821E+04 E0= -.20486821E+04  d E =-.281469E-37
```

VASP's list of core levels for the supercell without the hole has it at -282.9549 eV. So the hole adds (-2048.682) − (-1908.316) + (-282.955) + 0.314 = -423.007 eV to the level's depth.

A hole in K2's 2p shell, on a 2×2×2 mesh. The settings with the hole are below, and then the last cycles without it and with it.

```
ENCUT = 450
LREAL = Auto
NBANDS = 435
ISMEAR = 0
SIGMA = 0.03
NELECT = 834.0
METAGGA = R2SCAN
ICORELEVEL = 2
CLNT = 2
CLN = 2
CLL = 1
CLZ = 1

       N       E                     dE             d eps       ncg     rms          rms(c)
DAV:   7    -0.190832013836E+04    0.56737E-04   -0.23935E-03  8820   0.103E-01    0.821E-02
DAV:   8    -0.190832017180E+04   -0.33438E-04   -0.22385E-04  4575   0.532E-02
   1 F= -.19083202E+04 E0= -.19083202E+04  d E =-.382159E-20
the core state eigenenergies are
  73-  1s  -3551.4392  2s   -355.9750  2p   -282.9257

       N       E                     dE             d eps       ncg     rms          rms(c)
DAV:  18    -0.204872332148E+04    0.15704E-03   -0.62917E-04  6495   0.628E-02    0.164E-01
DAV:  19    -0.204872327260E+04    0.48880E-04   -0.49518E-04  6090   0.476E-02
   1 F= -.20487233E+04 E0= -.20487233E+04  d E =-.613271E-29
```

VASP's list of core levels for the supercell without the hole has it at -282.9257 eV. So the hole adds (-2048.723) − (-1908.320) + (-282.926) + 0.314 = -423.015 eV to the level's depth.

A hole in K4's 2p shell, on a 2×2×2 mesh. The settings with the hole are below, and then the last cycles without it and with it.

```
ENCUT = 450
LREAL = Auto
NBANDS = 435
ISMEAR = 0
SIGMA = 0.03
NELECT = 834.0
METAGGA = R2SCAN
ICORELEVEL = 2
CLNT = 2
CLN = 2
CLL = 1
CLZ = 1

       N       E                     dE             d eps       ncg     rms          rms(c)
DAV:   7    -0.190832465485E+04    0.41658E-04   -0.28836E-03  8820   0.110E-01    0.844E-02
DAV:   8    -0.190832468478E+04   -0.29931E-04   -0.24997E-04  4770   0.555E-02
   1 F= -.19083247E+04 E0= -.19083247E+04  d E =-.174919E-20
the core state eigenenergies are
  73-  1s  -3551.3976  2s   -355.9345  2p   -282.8850

       N       E                     dE             d eps       ncg     rms          rms(c)
DAV:  15    -0.204877719624E+04    0.89504E-03   -0.35024E-03 10890   0.120E-01    0.297E-01
DAV:  16    -0.204877712153E+04    0.74708E-04   -0.40389E-04  5220   0.556E-02
   1 F= -.20487771E+04 E0= -.20487771E+04  d E =-.709845E-11
```

VASP's list of core levels for the supercell without the hole has it at -282.8850 eV. So the hole adds (-2048.777) − (-1908.325) + (-282.885) + 0.314 = -423.023 eV to the level's depth.

A hole in Rb1's 3d shell, on a 2×2×2 mesh. The settings with the hole are below, and then the last cycles without it and with it.

```
ENCUT = 450
LREAL = Auto
NBANDS = 435
ISMEAR = 0
SIGMA = 0.03
NELECT = 834.0
METAGGA = R2SCAN
ICORELEVEL = 2
CLNT = 3
CLN = 3
CLL = 2
CLZ = 1

       N       E                     dE             d eps       ncg     rms          rms(c)
DAV:  28    -0.190813956636E+04    0.17688E-03   -0.11358E-03  7425   0.592E-02    0.462E-01
DAV:  29    -0.190813949935E+04    0.67008E-04   -0.17361E-04  4530   0.470E-02
   1 F= -.19081395E+04 E0= -.19081395E+04  d E =-.259511E-13
the core state eigenenergies are
  81-  1s -15105.2543  2s  -2027.3585  2p  -1801.0424  3s   -301.2978  3p   -227.4343
       3d   -104.8563

       N       E                     dE             d eps       ncg     rms          rms(c)
DAV:  25    -0.201390489822E+04    0.47054E-03   -0.32751E-03 10455   0.140E-01    0.152E-01
DAV:  26    -0.201390491600E+04   -0.17784E-04   -0.66354E-04  7095   0.622E-02
   1 F= -.20139049E+04 E0= -.20139049E+04  d E =-.912401E-25
```

VASP's list of core levels for the supercell without the hole has it at -104.8563 eV. So the hole adds (-2013.905) − (-1908.139) + (-104.856) + 0.314 = -210.308 eV to the level's depth.

A hole in Rb2's 3d shell, on a 2×2×2 mesh. The settings with the hole are below, and then the last cycles without it and with it.

```
ENCUT = 450
LREAL = Auto
NBANDS = 435
ISMEAR = 0
SIGMA = 0.03
NELECT = 834.0
METAGGA = R2SCAN
ICORELEVEL = 2
CLNT = 3
CLN = 3
CLL = 2
CLZ = 1

       N       E                     dE             d eps       ncg     rms          rms(c)
DAV:  11    -0.190814870767E+04    0.20689E-03   -0.11170E-03  8820   0.696E-02    0.183E-01
DAV:  12    -0.190814872016E+04   -0.12493E-04   -0.16875E-04  4725   0.339E-02
   1 F= -.19081487E+04 E0= -.19081487E+04  d E =-.495773E-13
the core state eigenenergies are
  81-  1s -15105.1961  2s  -2027.3032  2p  -1800.9866  3s   -301.2481  3p   -227.3847
       3d   -104.8068

       N       E                     dE             d eps       ncg     rms          rms(c)
DAV:  18    -0.201396912365E+04    0.37524E-03   -0.34900E-04  5415   0.474E-02    0.434E-01
DAV:  19    -0.201396909505E+04    0.28600E-04   -0.13327E-04  4320   0.402E-02
   1 F= -.20139691E+04 E0= -.20139691E+04  d E =-.274903E-28
```

VASP's list of core levels for the supercell without the hole has it at -104.8068 eV. So the hole adds (-2013.969) − (-1908.149) + (-104.807) + 0.314 = -210.313 eV to the level's depth.

A hole in Rb3's 3d shell, on a 2×2×2 mesh. The settings with the hole are below, and then the last cycles without it and with it.

```
ENCUT = 450
LREAL = Auto
NBANDS = 435
ISMEAR = 0
SIGMA = 0.03
NELECT = 834.0
METAGGA = R2SCAN
ICORELEVEL = 2
CLNT = 3
CLN = 3
CLL = 2
CLZ = 1

       N       E                     dE             d eps       ncg     rms          rms(c)
DAV:   9    -0.190814768180E+04   -0.17313E-03   -0.24618E-03  9000   0.115E-01    0.396E-01
DAV:  10    -0.190814768983E+04   -0.80280E-05   -0.89337E-05  4470   0.259E-02
   1 F= -.19081477E+04 E0= -.19081477E+04  d E =-.762718E-21
the core state eigenenergies are
  81-  1s -15105.2329  2s  -2027.3387  2p  -1801.0224  3s   -301.2813  3p   -227.4179
       3d   -104.8399

       N       E                     dE             d eps       ncg     rms          rms(c)
DAV:  19    -0.201394060837E+04    0.19923E-03   -0.76472E-04  7575   0.511E-02    0.390E-01
DAV:  20    -0.201394059272E+04    0.15651E-04   -0.10262E-04  4155   0.303E-02
   1 F= -.20139406E+04 E0= -.20139406E+04  d E =-.768489E-23
```

VASP's list of core levels for the supercell without the hole has it at -104.8399 eV. So the hole adds (-2013.941) − (-1908.148) + (-104.840) + 0.314 = -210.319 eV to the level's depth.

A hole in Nb1's 3d shell, on a 2×2×2 mesh. The settings with the hole are below, and then the last cycles without it and with it.

```
ENCUT = 450
LREAL = Auto
NBANDS = 435
ISMEAR = 0
SIGMA = 0.03
NELECT = 834.0
METAGGA = R2SCAN
ICORELEVEL = 2
CLNT = 4
CLN = 3
CLL = 2
CLZ = 1

       N       E                     dE             d eps       ncg     rms          rms(c)
DAV:   8    -0.190778767525E+04    0.40855E-03   -0.69468E-03  9900   0.175E-01    0.517E-01
DAV:   9    -0.190778765296E+04    0.22294E-04   -0.69856E-04  7350   0.709E-02
   1 F= -.19077877E+04 E0= -.19077877E+04  d E =-.312683E-25
the core state eigenenergies are
  89-  1s -18895.1734  2s  -2660.0861  2p  -2380.1586  3s   -450.1037  3p   -357.3186
       3d   -205.3870

       N       E                     dE             d eps       ncg     rms          rms(c)
DAV:  13    -0.210968795357E+04    0.23469E-03   -0.75365E-04  7365   0.786E-02    0.296E-01
DAV:  14    -0.210968797413E+04   -0.20560E-04   -0.11194E-03  8160   0.662E-02
   1 F= -.21096880E+04 E0= -.21096880E+04  d E =-.746819E-36
```

VASP's list of core levels for the supercell without the hole has it at -205.3870 eV. So the hole adds (-2109.688) − (-1907.788) + (-205.387) + 0.314 = -406.973 eV to the level's depth.

A hole in Nb3's 3d shell, on a 2×2×2 mesh. The settings with the hole are below, and then the last cycles without it and with it.

```
ENCUT = 450
LREAL = Auto
NBANDS = 435
ISMEAR = 0
SIGMA = 0.03
NELECT = 834.0
METAGGA = R2SCAN
ICORELEVEL = 2
CLNT = 4
CLN = 3
CLL = 2
CLZ = 1

       N       E                     dE             d eps       ncg     rms          rms(c)
DAV:   8    -0.190779260154E+04    0.67877E-03   -0.83474E-03 10065   0.192E-01    0.530E-01
DAV:   9    -0.190779259976E+04    0.17769E-05   -0.86223E-04  7770   0.758E-02
   1 F= -.19077926E+04 E0= -.19077926E+04  d E =-.101474E-23
the core state eigenenergies are
  89-  1s -18895.1493  2s  -2660.0631  2p  -2380.1355  3s   -450.0819  3p   -357.2968
       3d   -205.3652

       N       E                     dE             d eps       ncg     rms          rms(c)
DAV:  13    -0.210970477305E+04    0.11378E-03   -0.23012E-03  9135   0.989E-02    0.253E-01
DAV:  14    -0.210970477804E+04   -0.49962E-05   -0.32577E-04  4770   0.468E-02
   1 F= -.21097048E+04 E0= -.21097048E+04  d E =-.622259E-39
```

VASP's list of core levels for the supercell without the hole has it at -205.3652 eV. So the hole adds (-2109.705) − (-1907.793) + (-205.365) + 0.314 = -406.963 eV to the level's depth.

A hole in Nb4's 3d shell, on a 2×2×2 mesh. The settings with the hole are below, and then the last cycles without it and with it.

```
ENCUT = 450
LREAL = Auto
NBANDS = 435
ISMEAR = 0
SIGMA = 0.03
NELECT = 834.0
METAGGA = R2SCAN
ICORELEVEL = 2
CLNT = 4
CLN = 3
CLL = 2
CLZ = 1

       N       E                     dE             d eps       ncg     rms          rms(c)
DAV:   8    -0.190778207210E+04    0.16384E-03   -0.68425E-03  9810   0.172E-01    0.482E-01
DAV:   9    -0.190778204438E+04    0.27718E-04   -0.60987E-04  6795   0.665E-02
   1 F= -.19077820E+04 E0= -.19077820E+04  d E =-.819121E-23
the core state eigenenergies are
  89-  1s -18895.1494  2s  -2660.0617  2p  -2380.1344  3s   -450.0765  3p   -357.2915
       3d   -205.3600

       N       E                     dE             d eps       ncg     rms          rms(c)
DAV:  13    -0.210970553948E+04    0.28767E-03   -0.37197E-03 10455   0.137E-01    0.227E-01
DAV:  14    -0.210970552955E+04    0.99325E-05   -0.88837E-04  7770   0.699E-02
   1 F= -.21097055E+04 E0= -.21097055E+04  d E =-.572395E-33
```

VASP's list of core levels for the supercell without the hole has it at -205.3600 eV. So the hole adds (-2109.706) − (-1907.782) + (-205.360) + 0.314 = -406.970 eV to the level's depth.

A hole in Nb10's 3d shell, on a 2×2×2 mesh. The settings with the hole are below, and then the last cycles without it and with it.

```
ENCUT = 450
LREAL = Auto
NBANDS = 435
ISMEAR = 0
SIGMA = 0.03
NELECT = 834.0
METAGGA = R2SCAN
ICORELEVEL = 2
CLNT = 4
CLN = 3
CLL = 2
CLZ = 1

       N       E                     dE             d eps       ncg     rms          rms(c)
DAV:   8    -0.190778983232E+04    0.69666E-03   -0.78321E-03 10080   0.188E-01    0.534E-01
DAV:   9    -0.190778983125E+04    0.10774E-05   -0.87195E-04  7995   0.754E-02
   1 F= -.19077898E+04 E0= -.19077898E+04  d E =-.102870E-19
the core state eigenenergies are
  89-  1s -18895.1256  2s  -2660.0405  2p  -2380.1128  3s   -450.0589  3p   -357.2738
       3d   -205.3423

       N       E                     dE             d eps       ncg     rms          rms(c)
DAV:  12    -0.210973069621E+04    0.15464E-03   -0.99392E-04  8160   0.750E-02    0.230E-01
DAV:  13    -0.210973057852E+04    0.11769E-03   -0.32791E-04  5130   0.586E-02
   1 F= -.21097306E+04 E0= -.21097306E+04  d E =-.142818E-42
```

VASP's list of core levels for the supercell without the hole has it at -205.3423 eV. So the hole adds (-2109.731) − (-1907.790) + (-205.342) + 0.314 = -406.969 eV to the level's depth.

A hole in Tl1's 4f shell, on a 2×2×2 mesh. The settings with the hole are below, and then the last cycles without it and with it.

```
ENCUT = 450
LREAL = Auto
NBANDS = 440
ISMEAR = 0
SIGMA = 0.03
NELECT = 844.0
METAGGA = R2SCAN
ICORELEVEL = 2
CLNT = 5
CLN = 4
CLL = 3
CLZ = 1

       N       E                     dE             d eps       ncg     rms          rms(c)
DAV:   6    -0.190537342569E+04   -0.23129E-03   -0.34336E-03 10320   0.154E-01    0.581E-02
DAV:   7    -0.190537338723E+04    0.38459E-04   -0.23271E-04  4575   0.507E-02
   1 F= -.19053734E+04 E0= -.19053734E+04  d E =-.195839E-38
the core state eigenenergies are
 113-  1s -85807.4052  2s -15315.7342  2p -13179.6553  3s  -3670.7553  3p  -3054.3370
       3d  -2417.8254  4s   -825.9607  4p   -622.8395  4d   -384.5754  4f   -120.8080
       5p    -74.4915

       N       E                     dE             d eps       ncg     rms          rms(c)
DAV:  19    -0.215280420683E+04    0.96740E-03   -0.26023E-03  9705   0.117E-01    0.433E-01
DAV:  20    -0.215280427195E+04   -0.65113E-04   -0.15511E-04  4695   0.411E-02
   1 F= -.21528043E+04 E0= -.21528043E+04  d E =-.797665E-18
```

VASP's list of core levels for the supercell without the hole has it at -120.8080 eV. So the hole adds (-2152.804) − (-1905.373) + (-120.808) + 0.314 = -367.925 eV to the level's depth.

A hole in Tl2's 4f shell, on a 2×2×2 mesh. The settings with the hole are below, and then the last cycles without it and with it.

```
ENCUT = 450
LREAL = Auto
NBANDS = 440
ISMEAR = 0
SIGMA = 0.03
NELECT = 844.0
METAGGA = R2SCAN
ICORELEVEL = 2
CLNT = 5
CLN = 4
CLL = 3
CLZ = 1

       N       E                     dE             d eps       ncg     rms          rms(c)
DAV:   6    -0.190536338167E+04   -0.25414E-03   -0.35570E-03 10305   0.155E-01    0.588E-02
DAV:   7    -0.190536333365E+04    0.48015E-04   -0.23936E-04  4590   0.525E-02
   1 F= -.19053633E+04 E0= -.19053633E+04  d E =-.661531E-37
the core state eigenenergies are
 113-  1s -85807.3530  2s -15315.6831  2p -13179.6042  3s  -3670.7052  3p  -3054.2870
       3d  -2417.7753  4s   -825.9122  4p   -622.7913  4d   -384.5274  4f   -120.7602
       5p    -74.4474

       N       E                     dE             d eps       ncg     rms          rms(c)
DAV:  15    -0.215284660034E+04    0.24975E-03   -0.71216E-04  7200   0.655E-02    0.175E-01
DAV:  16    -0.215284648982E+04    0.11052E-03   -0.12302E-04  4485   0.411E-02
   1 F= -.21528465E+04 E0= -.21528465E+04  d E =-.409881E-22
```

VASP's list of core levels for the supercell without the hole has it at -120.7602 eV. So the hole adds (-2152.846) − (-1905.363) + (-120.760) + 0.314 = -367.929 eV to the level's depth.

A hole in Tl4's 4f shell, on a 2×2×2 mesh. The settings with the hole are below, and then the last cycles without it and with it.

```
ENCUT = 450
LREAL = Auto
NBANDS = 440
ISMEAR = 0
SIGMA = 0.03
NELECT = 844.0
METAGGA = R2SCAN
ICORELEVEL = 2
CLNT = 5
CLN = 4
CLL = 3
CLZ = 1

       N       E                     dE             d eps       ncg     rms          rms(c)
DAV:   6    -0.190536787034E+04   -0.24586E-03   -0.33506E-03 10350   0.153E-01    0.581E-02
DAV:   7    -0.190536783344E+04    0.36896E-04   -0.21637E-04  4545   0.495E-02
   1 F= -.19053678E+04 E0= -.19053678E+04  d E =-.179913E-37
the core state eigenenergies are
 113-  1s -85807.3616  2s -15315.6912  2p -13179.6123  3s  -3670.7129  3p  -3054.2946
       3d  -2417.7830  4s   -825.9192  4p   -622.7981  4d   -384.5341  4f   -120.7668
       5p    -74.4524

       N       E                     dE             d eps       ncg     rms          rms(c)
DAV:  15    -0.215284717524E+04    0.18923E-03   -0.12851E-03  8595   0.670E-02    0.897E-02
DAV:  16    -0.215284715221E+04    0.23029E-04   -0.62816E-05  4320   0.317E-02
   1 F= -.21528472E+04 E0= -.21528472E+04  d E =-.919147E-32
```

VASP's list of core levels for the supercell without the hole has it at -120.7668 eV. So the hole adds (-2152.847) − (-1905.368) + (-120.767) + 0.314 = -367.932 eV to the level's depth.

| Site | Depth (eV) | Hole taken from | What it adds (eV) | Sum (eV) |
| --- | --- | --- | --- | --- |
| O1 | 517.854 | O28 | -645.563 | -127.708 |
| O2 | 518.085 | O29 | -645.513 | -127.428 |
| O3 | 518.026 | O28 | -645.563 | -127.537 |
| O4 | 517.875 | O28 | -645.563 | -127.687 |
| O5 | 518.066 | O28 | -645.563 | -127.497 |
| O6 | 518.082 | O21 | -645.599 | -127.517 |
| O7 | 517.967 | O28 | -645.563 | -127.596 |
| O8 | 518.058 | O29 | -645.513 | -127.455 |
| O9 | 518.025 | O28 | -645.563 | -127.538 |
| O10 | 517.932 | O28 | -645.563 | -127.631 |
| O11 | 518.076 | O20 | -645.675 | -127.599 |
| O12 | 518.088 | O21 | -645.599 | -127.511 |
| O13 | 517.952 | O28 | -645.563 | -127.610 |
| O14 | 518.053 | O29 | -645.513 | -127.460 |
| O15 | 517.990 | O28 | -645.563 | -127.573 |
| O16 | 517.881 | O28 | -645.563 | -127.682 |
| O17 | 518.101 | O21 | -645.599 | -127.498 |
| O18 | 518.090 | O21 | -645.599 | -127.509 |
| O19 | 517.907 | O28 | -645.563 | -127.656 |
| O20 | 518.079 | O20 | -645.675 | -127.595 |
| O21 | 518.159 | O21 | -645.599 | -127.440 |
| O22 | 517.901 | O29 | -645.513 | -127.612 |
| O23 | 518.011 | O29 | -645.513 | -127.502 |
| O24 | 518.019 | O28 | -645.563 | -127.544 |
| O25 | 517.857 | O28 | -645.563 | -127.705 |
| O26 | 518.076 | O21 | -645.599 | -127.523 |
| O27 | 518.136 | O21 | -645.599 | -127.463 |
| O28 | 517.825 | O28 | -645.563 | -127.737 |
| O29 | 518.035 | O29 | -645.513 | -127.478 |
| O30 | 518.045 | O28 | -645.563 | -127.518 |
| O31 | 517.846 | O29 | -645.513 | -127.667 |
| O32 | 518.047 | O20 | -645.675 | -127.628 |
| O33 | 518.131 | O21 | -645.599 | -127.468 |
| O34 | 517.935 | O28 | -645.563 | -127.628 |
| O35 | 518.019 | O29 | -645.513 | -127.493 |
| O36 | 518.060 | O28 | -645.563 | -127.503 |
| K1 | 284.700 | K1 | -423.007 | -138.306 |
| K2 | 284.667 | K2 | -423.015 | -138.347 |
| K3 | 284.675 | K4 | -423.023 | -138.348 |
| K4 | 284.620 | K4 | -423.023 | -138.403 |
| Rb1 | 106.592 | Rb1 | -210.308 | -103.716 |
| Rb2 | 106.543 | Rb2 | -210.313 | -103.770 |
| Rb3 | 106.566 | Rb3 | -210.319 | -103.753 |
| Rb4 | 106.538 | Rb3 | -210.319 | -103.781 |
| Nb1 | 207.128 | Nb1 | -406.973 | -199.846 |
| Nb2 | 207.082 | Nb4 | -406.970 | -199.888 |
| Nb3 | 207.107 | Nb3 | -406.963 | -199.857 |
| Nb4 | 207.097 | Nb4 | -406.970 | -199.873 |
| Nb5 | 207.106 | Nb3 | -406.963 | -199.858 |
| Nb6 | 207.091 | Nb4 | -406.970 | -199.879 |
| Nb7 | 207.073 | Nb4 | -406.970 | -199.897 |
| Nb8 | 207.065 | Nb10 | -406.969 | -199.904 |
| Nb9 | 207.059 | Nb4 | -406.970 | -199.911 |
| Nb10 | 207.084 | Nb10 | -406.969 | -199.885 |
| Nb11 | 207.049 | Nb4 | -406.970 | -199.920 |
| Nb12 | 207.075 | Nb10 | -406.969 | -199.894 |
| Tl1 | 122.433 | Tl1 | -367.925 | -245.492 |
| Tl2 | 122.384 | Tl2 | -367.929 | -245.545 |
| Tl3 | 122.381 | Tl2 | -367.929 | -245.548 |
| Tl4 | 122.387 | Tl4 | -367.932 | -245.545 |

### KNbO3, a competing phase

Within 0.02 Å its space group is R3m, and its cell of 5 atoms has these vectors in Å, which fix x, y and z: a₁ = (2.8305, 1.6342, 2.3186); a₂ = (-2.8305, 1.6342, 2.3186); a₃ = (0.0000, -3.2684, 2.3186). Each atom's number in VASP's tables for this cell (a supercell has its own), its site and its fractional coordinates are:

```
  1 O1    0.96912 0.47102 0.47102
  2 O1    0.47102 0.96912 0.47102
  3 O1    0.47102 0.47102 0.96912
  4 K1    0.98536 0.98536 0.98537
  5 Nb1   0.49697 0.49697 0.49697
```

(This table is printed above, under “NMR shieldings of KRbNb3TlO9, polymorph F2”.)

The ground state in r²SCAN, on a 6×6×6 mesh, where the highest filled level is at 4.5338 and the lowest empty one at 7.1591 eV. Its core levels, by atom, are:

```
       N       E                     dE             d eps       ncg     rms          rms(c)
DAV:   8    -0.665889142757E+02    0.40722E-06   -0.75090E-07  1860   0.136E-02
   1 F= -.66588914E+02 E0= -.66588914E+02  d E =-.119006E-30

the core state eigenenergies are
   1-  1s   -512.3776
   2-  1s   -512.3776
   3-  1s   -512.3776
   4-  1s  -3547.6358  2s   -352.1679  2p   -279.1190
   5-  1s -18891.2275  2s  -2656.1669  2p  -2376.2375  3s   -446.1900  3p   -353.4053
       3d   -201.4749
```

The ground state in LAK, on a 6×6×6 mesh, where the highest filled level is at 4.6861 and the lowest empty one at 7.4383 eV. Its core levels, by atom, are:

```
       N       E                     dE             d eps       ncg     rms          rms(c)
DAV:  10    -0.146200669578E+02    0.27781E-06   -0.51747E-07  1604   0.808E-03
   1 F= -.14620067E+02 E0= -.14620067E+02  d E =-.291456E-32

the core state eigenenergies are
   1-  1s   -512.8688
   2-  1s   -512.8688
   3-  1s   -512.8688
   4-  1s  -3553.6377  2s   -355.1250  2p   -282.1186
   5-  1s -18909.7129  2s  -2666.0655  2p  -2387.1314  3s   -450.6188  3p   -357.6861
       3d   -205.4834
```

A level's depth is the highest filled level less its own energy:

| Site | Shell | Depth in r²SCAN (eV) | Depth in LAK (eV) |
| --- | --- | --- | --- |
| O1 | 1s | 516.911 | 517.555 |
| K1 | 2p | 283.653 | 286.805 |
| Nb1 | 3d | 206.009 | 210.169 |

Its holes are made in a supercell of 45 atoms, in which a hole's images lie at least 9.0 Å away. The electron leaves the cell, whose charge a uniform background cancels.

The charge's images are screened by the electrons' permittivity, which r²SCAN gives, for independent particles and at zero frequency, as:

```
  frequency dependent      REAL DIELECTRIC FUNCTION (independent particle, no local field effects) density-density
     E(ev)        X           Y           Z
  ------------------------------------------------
    0.000000    5.415229    5.415229    4.982078
```

Only the diagonal is shown and used.

With it, Ewald's sum for a point charge in this supercell gives 0.473 eV, which the images have taken off the hole's energy and is added back.

A hole in O1's 1s shell, on a 2×2×2 mesh. The settings with the hole are below, and then the last cycles without it and with it.

```
ENCUT = 450
LREAL = Auto
NBANDS = 170
ISMEAR = 0
SIGMA = 0.03
METAGGA = R2SCAN
ICORELEVEL = 2
CLNT = 1
CLN = 1
CLL = 0
CLZ = 1
NELECT = 324.0

       N       E                     dE             d eps       ncg     rms          rms(c)
DAV:   6    -0.556913394097E+03   -0.18502E-03   -0.15159E-03  3768   0.151E-01    0.461E-02
DAV:   7    -0.556913395750E+03   -0.16527E-05   -0.28133E-04  2672   0.613E-02
   1 F= -.55691340E+03 E0= -.55691340E+03  d E =-.273926E-14
the core state eigenenergies are
   1-  1s   -517.0870

       N       E                     dE             d eps       ncg     rms          rms(c)
DAV:  13    -0.685733470738E+03    0.11189E-04   -0.23122E-03  3664   0.161E-01    0.423E-02
DAV:  14    -0.685733476760E+03   -0.60219E-05   -0.13930E-04  2200   0.502E-02
   1 F= -.68573348E+03 E0= -.68573348E+03  d E =-.109553E-31
```

VASP's list of core levels for the supercell without the hole has it at -517.0870 eV. So the hole adds (-685.733) − (-556.913) + (-517.087) + 0.473 = -645.434 eV to the level's depth.

A hole in K1's 2p shell, on a 2×2×2 mesh. The settings with the hole are below, and then the last cycles without it and with it.

```
ENCUT = 450
LREAL = Auto
NBANDS = 171
ISMEAR = 0
SIGMA = 0.03
NELECT = 326.0
METAGGA = R2SCAN
ICORELEVEL = 2
CLNT = 2
CLN = 2
CLL = 1
CLZ = 1

       N       E                     dE             d eps       ncg     rms          rms(c)
DAV:   7    -0.559519705344E+03    0.12279E-04   -0.68030E-04  1536   0.839E-02    0.532E-02
DAV:   8    -0.559519740553E+03   -0.35209E-04   -0.88318E-05   840   0.555E-02
   1 F= -.55951974E+03 E0= -.55951974E+03  d E =-.460892E-11
the core state eigenenergies are
  28-  1s  -3551.9739  2s   -356.5126  2p   -283.4630

       N       E                     dE             d eps       ncg     rms          rms(c)
DAV:  24    -0.699570156902E+03    0.33844E-03   -0.27431E-03  2104   0.193E-01    0.211E-01
DAV:  25    -0.699570161658E+03   -0.47554E-05   -0.96549E-05   888   0.504E-02
   1 F= -.69957016E+03 E0= -.69957016E+03  d E =-.157909E-11
```

VASP's list of core levels for the supercell without the hole has it at -283.4630 eV. So the hole adds (-699.570) − (-559.520) + (-283.463) + 0.473 = -423.040 eV to the level's depth.

A hole in Nb1's 3d shell, on a 2×2×2 mesh. The settings with the hole are below, and then the last cycles without it and with it.

```
ENCUT = 450
LREAL = Auto
NBANDS = 171
ISMEAR = 0
SIGMA = 0.03
NELECT = 326.0
METAGGA = R2SCAN
ICORELEVEL = 2
CLNT = 3
CLN = 3
CLL = 2
CLZ = 1

       N       E                     dE             d eps       ncg     rms          rms(c)
DAV:   8    -0.559019466979E+03    0.12637E-03   -0.86017E-04  1408   0.122E-01    0.225E-01
DAV:   9    -0.559019496025E+03   -0.29046E-04   -0.29088E-04  1408   0.609E-02
   1 F= -.55901950E+03 E0= -.55901950E+03  d E =-.300989E-14
the core state eigenenergies are
  37-  1s -18895.6116  2s  -2660.5503  2p  -2380.6208  3s   -450.5771  3p   -357.7924
       3d   -205.8618

       N       E                     dE             d eps       ncg     rms          rms(c)
DAV:  12    -0.760408896937E+03    0.22435E-04   -0.52295E-04  1496   0.729E-02    0.273E-01
DAV:  13    -0.760408895739E+03    0.11984E-05   -0.50039E-05   872   0.399E-02
   1 F= -.76040890E+03 E0= -.76040890E+03  d E =-.681926E-22
```

VASP's list of core levels for the supercell without the hole has it at -205.8618 eV. So the hole adds (-760.409) − (-559.019) + (-205.862) + 0.473 = -406.778 eV to the level's depth.

| Site | Depth (eV) | Hole taken from | What it adds (eV) | Sum (eV) |
| --- | --- | --- | --- | --- |
| O1 | 516.911 | O1 | -645.434 | -128.523 |
| K1 | 283.653 | K1 | -423.040 | -139.388 |
| Nb1 | 206.009 | Nb1 | -406.778 | -200.769 |

### RbNbO3, a competing phase

Within 0.02 Å its space group is P-1, and its cell of 20 atoms has these vectors in Å, which fix x, y and z: a₁ = (5.1024, 0.0030, 0.0023); a₂ = (-0.7433, 8.3041, 0.0301); a₃ = (-0.5426, -3.6296, 8.0477). Each atom's number in VASP's tables for this cell (a supercell has its own), its site and its fractional coordinates are:

(This output is printed above, under “Field gradients at the nuclei of KRbNb3TlO9, polymorph F2”.)

(This table is printed above, under “NMR shieldings of KRbNb3TlO9, polymorph F2”.)

The ground state in r²SCAN, on a 5×3×3 mesh, where the highest filled level is at 1.7930 and the lowest empty one at 5.8179 eV. Its core levels, by atom, are:

```
       N       E                     dE             d eps       ncg     rms          rms(c)
DAV:  11    -0.296117156664E+03   -0.50265E-06   -0.21693E-06  3400   0.117E-02
   1 F= -.29611716E+03 E0= -.29611716E+03  d E =-.492671E-56

the core state eigenenergies are
   1-  1s   -514.7818
   2-  1s   -514.7818
   3-  1s   -514.6525
   4-  1s   -514.6525
   5-  1s   -514.6617
   6-  1s   -514.6617
   7-  1s   -514.7267
   8-  1s   -514.7267
   9-  1s   -514.6452
  10-  1s   -514.6452
  11-  1s   -514.9393
  12-  1s   -514.9393
  13-  1s -15105.1724  2s  -2027.2458  2p  -1800.9342  3s   -301.1217  3p   -227.2567
       3d   -104.6777
  14-  1s -15105.1110  2s  -2027.1905  2p  -1800.8779  3s   -301.0803  3p   -227.2157
       3d   -104.6368
  15-  1s -15105.0157  2s  -2027.0919  2p  -1800.7798  3s   -300.9745  3p   -227.1098
       3d   -104.5308
  16-  1s -15105.0157  2s  -2027.0919  2p  -1800.7798  3s   -300.9745  3p   -227.1098
       3d   -104.5308
  17-  1s -18893.1086  2s  -2658.0223  2p  -2378.0929  3s   -448.0823  3p   -355.2974
       3d   -203.3628
  18-  1s -18893.1086  2s  -2658.0223  2p  -2378.0929  3s   -448.0823  3p   -355.2974
       3d   -203.3628
  19-  1s -18893.0219  2s  -2657.9392  2p  -2378.0093  3s   -448.0041  3p   -355.2193
       3d   -203.2846
  20-  1s -18893.0219  2s  -2657.9392  2p  -2378.0093  3s   -448.0041  3p   -355.2193
       3d   -203.2846
```

The ground state in LAK, on a 5×3×3 mesh, where the highest filled level is at 1.8642 and the lowest empty one at 5.9892 eV. Its core levels, by atom, are:

```
       N       E                     dE             d eps       ncg     rms          rms(c)
DAV:  13     0.131707856116E+02   -0.55061E-06   -0.67407E-07  3256   0.709E-03
   1 F= 0.13170786E+02 E0= 0.13170786E+02  d E =-.867100E-23

the core state eigenenergies are
   1-  1s   -515.4599
   2-  1s   -515.4599
   3-  1s   -515.3271
   4-  1s   -515.3271
   5-  1s   -515.2507
   6-  1s   -515.2507
   7-  1s   -515.3181
   8-  1s   -515.3181
   9-  1s   -515.2327
  10-  1s   -515.2327
  11-  1s   -515.4462
  12-  1s   -515.4462
  13-  1s -15121.0187  2s  -2035.4704  2p  -1810.0436  3s   -304.9321  3p   -230.8279
       3d   -107.6893
  14-  1s -15120.9154  2s  -2035.3772  2p  -1809.9489  3s   -304.8593  3p   -230.7556
       3d   -107.6174
  15-  1s -15120.8475  2s  -2035.3039  2p  -1809.8763  3s   -304.7754  3p   -230.6715
       3d   -107.5330
  16-  1s -15120.8475  2s  -2035.3039  2p  -1809.8763  3s   -304.7754  3p   -230.6715
       3d   -107.5330
  17-  1s -18911.6362  2s  -2667.9671  2p  -2389.0315  3s   -452.5578  3p   -359.6248
       3d   -207.4179
  18-  1s -18911.6362  2s  -2667.9671  2p  -2389.0315  3s   -452.5578  3p   -359.6248
       3d   -207.4179
  19-  1s -18911.5540  2s  -2667.8873  2p  -2388.9514  3s   -452.4819  3p   -359.5489
       3d   -207.3421
  20-  1s -18911.5540  2s  -2667.8873  2p  -2388.9514  3s   -452.4819  3p   -359.5489
       3d   -207.3421
```

A level's depth is the highest filled level less its own energy:

| Site | Shell | Depth in r²SCAN (eV) | Depth in LAK (eV) |
| --- | --- | --- | --- |
| O1 | 1s | 516.575 | 517.324 |
| O2 | 1s | 516.446 | 517.191 |
| O3 | 1s | 516.455 | 517.115 |
| O4 | 1s | 516.520 | 517.182 |
| O5 | 1s | 516.438 | 517.097 |
| O6 | 1s | 516.732 | 517.310 |
| Rb1 | 3d | 106.471 | 109.553 |
| Rb2 | 3d | 106.430 | 109.482 |
| Rb3 | 3d | 106.324 | 109.397 |
| Nb1 | 3d | 205.156 | 209.282 |
| Nb2 | 3d | 205.078 | 209.206 |

Its holes are made in a supercell of 40 atoms, in which a hole's images lie at least 9.4 Å away. The electron leaves the cell, whose charge a uniform background cancels.

The charge's images are screened by the electrons' permittivity, which r²SCAN gives, for independent particles and at zero frequency, as:

```
  frequency dependent      REAL DIELECTRIC FUNCTION (independent particle, no local field effects) density-density
     E(ev)        X           Y           Z          XY          YZ          ZX
  --------------------------------------------------------------------------------------------------------------
    0.000000    3.999379    3.939691    3.805153   -0.031531   -0.002779    0.064003
```

With it, Ewald's sum for a point charge in this supercell gives 0.603 eV, which the images have taken off the hole's energy and is added back.

A hole in O1's 1s shell, on a 2×3×2 mesh. The settings with the hole are below, and then the last cycles without it and with it.

```
ENCUT = 450
LREAL = Auto
NBANDS = 152
ISMEAR = 0
SIGMA = 0.03
METAGGA = R2SCAN
ICORELEVEL = 2
CLNT = 1
CLN = 1
CLL = 0
CLZ = 1
NELECT = 288.0

       N       E                     dE             d eps       ncg     rms          rms(c)
DAV:   8    -0.556485007889E+03    0.41024E-04   -0.23682E-04  2456   0.809E-02    0.391E-02
DAV:   9    -0.556485003937E+03    0.39520E-05   -0.20039E-04  2280   0.526E-02
   1 F= -.55648500E+03 E0= -.55648500E+03  d E =-.209535E-19
the core state eigenenergies are
   1-  1s   -518.2702

       N       E                     dE             d eps       ncg     rms          rms(c)
DAV:  15    -0.684061546330E+03   -0.52996E-04   -0.29367E-04  2560   0.640E-02    0.504E-02
DAV:  16    -0.684061570176E+03   -0.23846E-04   -0.48978E-05  1608   0.396E-02
   1 F= -.68406157E+03 E0= -.68406157E+03  d E =-.583619E-17
```

VASP's list of core levels for the supercell without the hole has it at -518.2702 eV. So the hole adds (-684.062) − (-556.485) + (-518.270) + 0.603 = -645.244 eV to the level's depth.

A hole in O4's 1s shell, on a 2×3×2 mesh. The settings with the hole are below, and then the last cycles without it and with it.

```
ENCUT = 450
LREAL = Auto
NBANDS = 152
ISMEAR = 0
SIGMA = 0.03
METAGGA = R2SCAN
ICORELEVEL = 2
CLNT = 1
CLN = 1
CLL = 0
CLZ = 1
NELECT = 288.0

       N       E                     dE             d eps       ncg     rms          rms(c)
DAV:   7    -0.556479581986E+03   -0.53195E-04   -0.62558E-04  3048   0.941E-02    0.565E-02
DAV:   8    -0.556479573610E+03    0.83768E-05   -0.53906E-05  1456   0.497E-02
   1 F= -.55647957E+03 E0= -.55647957E+03  d E =-.832711E-23
the core state eigenenergies are
   1-  1s   -518.1751

       N       E                     dE             d eps       ncg     rms          rms(c)
DAV:  14    -0.684099614432E+03   -0.34082E-04   -0.10788E-03  2952   0.154E-01    0.977E-02
DAV:  15    -0.684099616106E+03   -0.16735E-05   -0.14051E-04  1664   0.768E-02
   1 F= -.68409962E+03 E0= -.68409962E+03  d E =-.534760E-12
```

VASP's list of core levels for the supercell without the hole has it at -518.1751 eV. So the hole adds (-684.100) − (-556.480) + (-518.175) + 0.603 = -645.192 eV to the level's depth.

A hole in O5's 1s shell, on a 2×3×2 mesh. The settings with the hole are below, and then the last cycles without it and with it.

```
ENCUT = 450
LREAL = Auto
NBANDS = 152
ISMEAR = 0
SIGMA = 0.03
METAGGA = R2SCAN
ICORELEVEL = 2
CLNT = 1
CLN = 1
CLL = 0
CLZ = 1
NELECT = 288.0

       N       E                     dE             d eps       ncg     rms          rms(c)
DAV:   7    -0.556479975180E+03   -0.68390E-04   -0.91041E-04  3008   0.112E-01    0.673E-02
DAV:   8    -0.556479959701E+03    0.15479E-04   -0.92047E-05  1696   0.588E-02
   1 F= -.55647996E+03 E0= -.55647996E+03  d E =-.747390E-19
the core state eigenenergies are
   1-  1s   -518.0956

       N       E                     dE             d eps       ncg     rms          rms(c)
DAV:  14    -0.684237050574E+03   -0.51672E-04   -0.28203E-03  3248   0.177E-01    0.901E-02
DAV:  15    -0.684237086396E+03   -0.35822E-04   -0.11862E-04  1696   0.670E-02
   1 F= -.68423709E+03 E0= -.68423709E+03  d E =-.439364E-31
```

VASP's list of core levels for the supercell without the hole has it at -518.0956 eV. So the hole adds (-684.237) − (-556.480) + (-518.096) + 0.603 = -645.250 eV to the level's depth.

A hole in O6's 1s shell, on a 2×3×2 mesh. The settings with the hole are below, and then the last cycles without it and with it.

```
ENCUT = 450
LREAL = Auto
NBANDS = 152
ISMEAR = 0
SIGMA = 0.03
METAGGA = R2SCAN
ICORELEVEL = 2
CLNT = 1
CLN = 1
CLL = 0
CLZ = 1
NELECT = 288.0

       N       E                     dE             d eps       ncg     rms          rms(c)
DAV:   7    -0.556472196576E+03   -0.81200E-04   -0.12251E-03  3056   0.123E-01    0.716E-02
DAV:   8    -0.556472166406E+03    0.30170E-04   -0.15203E-04  2104   0.671E-02
   1 F= -.55647217E+03 E0= -.55647217E+03  d E =-.183241E-18
the core state eigenenergies are
   1-  1s   -518.3385

       N       E                     dE             d eps       ncg     rms          rms(c)
DAV:  12    -0.683905682067E+03    0.96527E-04   -0.11412E-03  3672   0.161E-01    0.733E-02
DAV:  13    -0.683905665658E+03    0.16408E-04   -0.22995E-04  2328   0.620E-02
   1 F= -.68390567E+03 E0= -.68390567E+03  d E =-.154004E-15
```

VASP's list of core levels for the supercell without the hole has it at -518.3385 eV. So the hole adds (-683.906) − (-556.472) + (-518.338) + 0.603 = -645.169 eV to the level's depth.

A hole in Rb1's 3d shell, on a 2×3×2 mesh. The settings with the hole are below, and then the last cycles without it and with it.

```
ENCUT = 450
LREAL = Auto
NBANDS = 153
ISMEAR = 0
SIGMA = 0.03
NELECT = 290.0
METAGGA = R2SCAN
ICORELEVEL = 2
CLNT = 2
CLN = 3
CLL = 2
CLZ = 1

       N       E                     dE             d eps       ncg     rms          rms(c)
DAV:  10    -0.558801887421E+03   -0.70163E-05   -0.41619E-04  2768   0.733E-02    0.459E-02
DAV:  11    -0.558801884363E+03    0.30580E-05   -0.55289E-05  1504   0.411E-02
   1 F= -.55880188E+03 E0= -.55880188E+03  d E =-.563732E-11
the core state eigenenergies are
  25-  1s -15108.3120  2s  -2030.3847  2p  -1804.0732  3s   -304.2595  3p   -230.3945
       3d   -107.8153

       N       E                     dE             d eps       ncg     rms          rms(c)
DAV:  26    -0.661436718083E+03   -0.10242E-03   -0.10850E-03  3072   0.126E-01    0.448E-01
DAV:  27    -0.661436711075E+03    0.70075E-05   -0.60633E-05  1472   0.478E-02
   1 F= -.66143671E+03 E0= -.66143671E+03  d E =-.346013E-19
```

VASP's list of core levels for the supercell without the hole has it at -107.8153 eV. So the hole adds (-661.437) − (-558.802) + (-107.815) + 0.603 = -209.847 eV to the level's depth.

A hole in Rb2's 3d shell, on a 2×3×2 mesh. The settings with the hole are below, and then the last cycles without it and with it.

```
ENCUT = 450
LREAL = Auto
NBANDS = 153
ISMEAR = 0
SIGMA = 0.03
NELECT = 290.0
METAGGA = R2SCAN
ICORELEVEL = 2
CLNT = 2
CLN = 3
CLL = 2
CLZ = 1

       N       E                     dE             d eps       ncg     rms          rms(c)
DAV:   8    -0.558835952564E+03   -0.32161E-04   -0.46524E-04  2928   0.808E-02    0.113E-01
DAV:   9    -0.558835948725E+03    0.38388E-05   -0.31696E-05  1472   0.363E-02
   1 F= -.55883595E+03 E0= -.55883595E+03  d E =-.136185E-11
the core state eigenenergies are
  25-  1s -15108.2488  2s  -2030.3283  2p  -1804.0157  3s   -304.2181  3p   -230.3535
       3d   -107.7745

       N       E                     dE             d eps       ncg     rms          rms(c)
DAV:  14    -0.661598986521E+03    0.69844E-04   -0.51759E-04  3520   0.770E-02    0.163E-01
DAV:  15    -0.661598977083E+03    0.94383E-05   -0.65815E-05  1560   0.417E-02
   1 F= -.66159898E+03 E0= -.66159898E+03  d E =-.153595E-16
```

VASP's list of core levels for the supercell without the hole has it at -107.7745 eV. So the hole adds (-661.599) − (-558.836) + (-107.775) + 0.603 = -209.935 eV to the level's depth.

A hole in Rb3's 3d shell, on a 2×3×2 mesh. The settings with the hole are below, and then the last cycles without it and with it.

```
ENCUT = 450
LREAL = Auto
NBANDS = 153
ISMEAR = 0
SIGMA = 0.03
NELECT = 290.0
METAGGA = R2SCAN
ICORELEVEL = 2
CLNT = 2
CLN = 3
CLL = 2
CLZ = 1

       N       E                     dE             d eps       ncg     rms          rms(c)
DAV:   8    -0.558807345861E+03    0.87017E-04   -0.52166E-03  3616   0.226E-01    0.191E-01
DAV:   9    -0.558807351989E+03   -0.61283E-05   -0.34318E-04  2616   0.842E-02
   1 F= -.55880735E+03 E0= -.55880735E+03  d E =-.533908E-14
the core state eigenenergies are
  25-  1s -15108.1587  2s  -2030.2337  2p  -1803.9218  3s   -304.1142  3p   -230.2494
       3d   -107.6702

       N       E                     dE             d eps       ncg     rms          rms(c)
DAV:  14    -0.661674389450E+03    0.68548E-04   -0.38878E-04  2936   0.886E-02    0.874E-02
DAV:  15    -0.661674398058E+03   -0.86077E-05   -0.16103E-04  1920   0.443E-02
   1 F= -.66167440E+03 E0= -.66167440E+03  d E =-.502607E-15
```

VASP's list of core levels for the supercell without the hole has it at -107.6702 eV. So the hole adds (-661.674) − (-558.807) + (-107.670) + 0.603 = -209.935 eV to the level's depth.

A hole in Nb2's 3d shell, on a 2×3×2 mesh. The settings with the hole are below, and then the last cycles without it and with it.

```
ENCUT = 450
LREAL = Auto
NBANDS = 153
ISMEAR = 0
SIGMA = 0.03
NELECT = 290.0
METAGGA = R2SCAN
ICORELEVEL = 2
CLNT = 3
CLN = 3
CLL = 2
CLZ = 1

       N       E                     dE             d eps       ncg     rms          rms(c)
DAV:   8    -0.558585622373E+03   -0.47638E-05   -0.17061E-03  3048   0.165E-01    0.693E-02
DAV:   9    -0.558585621580E+03    0.79228E-06   -0.23063E-04  2336   0.598E-02
   1 F= -.55858562E+03 E0= -.55858562E+03  d E =-.865479E-11
the core state eigenenergies are
  33-  1s -18896.1732  2s  -2661.0910  2p  -2381.1608  3s   -451.1606  3p   -358.3757
       3d   -206.4408

       N       E                     dE             d eps       ncg     rms          rms(c)
DAV:  12    -0.759244917920E+03   -0.69378E-04   -0.97014E-04  3208   0.111E-01    0.104E-01
DAV:  13    -0.759244907138E+03    0.10782E-04   -0.49725E-05  1472   0.403E-02
   1 F= -.75924491E+03 E0= -.75924491E+03  d E =-.826077E-13
```

VASP's list of core levels for the supercell without the hole has it at -206.4408 eV. So the hole adds (-759.245) − (-558.586) + (-206.441) + 0.603 = -406.497 eV to the level's depth.

| Site | Depth (eV) | Hole taken from | What it adds (eV) | Sum (eV) |
| --- | --- | --- | --- | --- |
| O1 | 516.575 | O1 | -645.244 | -128.669 |
| O2 | 516.446 | O5 | -645.250 | -128.805 |
| O3 | 516.455 | O4 | -645.192 | -128.738 |
| O4 | 516.520 | O4 | -645.192 | -128.673 |
| O5 | 516.438 | O5 | -645.250 | -128.812 |
| O6 | 516.732 | O6 | -645.169 | -128.437 |
| Rb1 | 106.471 | Rb1 | -209.847 | -103.377 |
| Rb2 | 106.430 | Rb2 | -209.935 | -103.505 |
| Rb3 | 106.324 | Rb3 | -209.935 | -103.611 |
| Nb1 | 205.156 | Nb2 | -406.497 | -201.342 |
| Nb2 | 205.078 | Nb2 | -406.497 | -201.420 |

### NbTlO3, a competing phase

Within 0.02 Å its space group is R-3, and its cell of 10 atoms has these vectors in Å, which fix x, y and z: a₁ = (-5.3830, 0.0000, 0.0000); a₂ = (2.6915, -4.6618, 0.0000); a₃ = (2.6915, 1.5539, 6.6048). Each atom's number in VASP's tables for this cell (a supercell has its own), its site and its fractional coordinates are:

(This output is printed above, under “NMR shieldings of KRbNb3TlO9, polymorph F2”.)

(This table is printed above, under “NMR shieldings of KRbNb3TlO9, polymorph F2”.)

The ground state in r²SCAN, on a 6×5×4 mesh, where the highest filled level is at 2.9980 and the lowest empty one at 5.6341 eV. Its core levels, by atom, are:

```
       N       E                     dE             d eps       ncg     rms          rms(c)
DAV:  10    -0.217870271738E+03   -0.12590E-05   -0.61148E-07  5864   0.111E-02
   1 F= -.21787027E+03 E0= -.21787027E+03  d E =-.822933E-75

the core state eigenenergies are
   1-  1s   -515.0523
   2-  1s   -515.0531
   3-  1s   -515.0532
   4-  1s   -515.0531
   5-  1s   -515.0524
   6-  1s   -515.0524
   7-  1s -18893.5663  2s  -2658.4984  2p  -2378.5685  3s   -448.5417  3p   -355.7570
       3d   -203.8248
   8-  1s -18893.5664  2s  -2658.4985  2p  -2378.5686  3s   -448.5418  3p   -355.7571
       3d   -203.8248
   9-  1s -85806.7773  2s -15315.0888  2p -13179.0105  3s  -3670.0997  3p  -3053.6811
       3d  -2417.1704  4s   -825.2877  4p   -622.1642  4d   -383.8978  4f   -120.1283
       5p    -73.7736
  10-  1s -85806.7771  2s -15315.0885  2p -13179.0103  3s  -3670.0994  3p  -3053.6809
       3d  -2417.1702  4s   -825.2875  4p   -622.1640  4d   -383.8976  4f   -120.1281
       5p    -73.7734
```

The ground state in LAK, on a 6×5×4 mesh, where the highest filled level is at 3.1314 and the lowest empty one at 5.8562 eV. Its core levels, by atom, are:

```
       N       E                     dE             d eps       ncg     rms          rms(c)
DAV:  11     0.869320777208E+02   -0.32137E-06   -0.69264E-07  5912   0.121E-02
   1 F= 0.86932078E+02 E0= 0.86932078E+02  d E =-.150844E-97

the core state eigenenergies are
   1-  1s   -515.5435
   2-  1s   -515.5453
   3-  1s   -515.5444
   4-  1s   -515.5453
   5-  1s   -515.5446
   6-  1s   -515.5446
   7-  1s -18912.0234  2s  -2668.3692  2p  -2389.4341  3s   -452.9425  3p   -360.0097
       3d   -207.8053
   8-  1s -18912.0234  2s  -2668.3693  2p  -2389.4341  3s   -452.9425  3p   -360.0098
       3d   -207.8054
   9-  1s -85841.5091  2s -15337.2080  2p -13203.4592  3s  -3680.0421  3p  -3064.2327
       3d  -2429.0517  4s   -829.9601  4p   -626.7758  4d   -388.5813  4f   -124.2573
       5p    -75.1123
  10-  1s -85841.5089  2s -15337.2077  2p -13203.4590  3s  -3680.0419  3p  -3064.2325
       3d  -2429.0515  4s   -829.9599  4p   -626.7756  4d   -388.5810  4f   -124.2570
       5p    -75.1120
```

A level's depth is the highest filled level less its own energy:

| Site | Shell | Depth in r²SCAN (eV) | Depth in LAK (eV) |
| --- | --- | --- | --- |
| O1 | 1s | 518.051 | 518.676 |
| Nb1 | 3d | 206.823 | 210.937 |
| Tl1 | 4f | 123.126 | 127.389 |

Its holes are made in a supercell of 40 atoms, in which a hole's images lie at least 9.1 Å away. The electron leaves the cell, whose charge a uniform background cancels.

The charge's images are screened by the electrons' permittivity, which r²SCAN gives, for independent particles and at zero frequency, as:

```
  frequency dependent      REAL DIELECTRIC FUNCTION (independent particle, no local field effects) density-density
     E(ev)        X           Y           Z          XY          YZ          ZX
  --------------------------------------------------------------------------------------------------------------
    0.000000    5.477866    5.477866    4.918703    0.001633   -0.000000    0.000000
```

With it, Ewald's sum for a point charge in this supercell gives 0.449 eV, which the images have taken off the hole's energy and is added back.

A hole in O1's 1s shell, on a 2×2×2 mesh. The settings with the hole are below, and then the last cycles without it and with it.

```
ENCUT = 450
LREAL = Auto
NBANDS = 136
ISMEAR = 0
SIGMA = 0.03
METAGGA = R2SCAN
ICORELEVEL = 2
CLNT = 1
CLN = 1
CLL = 0
CLZ = 1
NELECT = 256.0

       N       E                     dE             d eps       ncg     rms          rms(c)
DAV:   6    -0.856013437636E+03   -0.71339E-04   -0.80128E-04  2840   0.121E-01    0.471E-02
DAV:   7    -0.856013421483E+03    0.16153E-04   -0.72105E-05  1280   0.545E-02
   1 F= -.85601342E+03 E0= -.85601342E+03  d E =-.883436E-15
the core state eigenenergies are
   1-  1s   -516.3308

       N       E                     dE             d eps       ncg     rms          rms(c)
DAV:  13    -0.985689815908E+03    0.12701E-03   -0.34715E-03  3000   0.195E-01    0.528E-02
DAV:  14    -0.985689826537E+03   -0.10629E-04   -0.24153E-04  1968   0.808E-02
   1 F= -.98568983E+03 E0= -.98568983E+03  d E =-.707936E-11
```

VASP's list of core levels for the supercell without the hole has it at -516.3308 eV. So the hole adds (-985.690) − (-856.013) + (-516.331) + 0.449 = -645.558 eV to the level's depth.

A hole in Nb1's 3d shell, on a 2×2×2 mesh. The settings with the hole are below, and then the last cycles without it and with it.

```
ENCUT = 450
LREAL = Auto
NBANDS = 137
ISMEAR = 0
SIGMA = 0.03
NELECT = 258.0
METAGGA = R2SCAN
ICORELEVEL = 2
CLNT = 2
CLN = 3
CLL = 2
CLZ = 1

       N       E                     dE             d eps       ncg     rms          rms(c)
DAV:  12    -0.858116589123E+03   -0.41638E-04   -0.16309E-04  1792   0.598E-02    0.240E-01
DAV:  13    -0.858116562099E+03    0.27024E-04   -0.31877E-05  1312   0.440E-02
   1 F= -.85811656E+03 E0= -.85811656E+03  d E =-.335055E-25
the core state eigenenergies are
  25-  1s -18894.5856  2s  -2659.5186  2p  -2379.5885  3s   -449.5643  3p   -356.7796
       3d   -204.8473

       N       E                     dE             d eps       ncg     rms          rms(c)
DAV:  12    -0.106061857646E+04   -0.29205E-04   -0.63927E-04  3032   0.927E-02    0.123E-01
DAV:  13    -0.106061858868E+04   -0.12227E-04   -0.44132E-05  1312   0.392E-02
   1 F= -.10606186E+04 E0= -.10606186E+04  d E =-.499395E-15
```

VASP's list of core levels for the supercell without the hole has it at -204.8473 eV. So the hole adds (-1060.619) − (-858.117) + (-204.847) + 0.449 = -406.901 eV to the level's depth.

A hole in Tl1's 4f shell, on a 2×2×2 mesh. The settings with the hole are below, and then the last cycles without it and with it.

```
ENCUT = 450
LREAL = Auto
NBANDS = 142
ISMEAR = 0
SIGMA = 0.03
NELECT = 268.0
METAGGA = R2SCAN
ICORELEVEL = 2
CLNT = 3
CLN = 4
CLL = 3
CLZ = 1

       N       E                     dE             d eps       ncg     rms          rms(c)
DAV:   6    -0.855802046058E+03   -0.17330E-03   -0.18281E-03  3200   0.181E-01    0.400E-02
DAV:   7    -0.855802051655E+03   -0.55975E-05   -0.13489E-04  1688   0.699E-02
   1 F= -.85580205E+03 E0= -.85580205E+03  d E =-.205688-114
the core state eigenenergies are
  33-  1s -85808.0074  2s -15316.3217  2p -13180.2432  3s  -3671.3362  3p  -3054.9177
       3d  -2418.4066  4s   -826.5297  4p   -623.4068  4d   -385.1410  4f   -121.3719
       5p    -75.0242

       N       E                     dE             d eps       ncg     rms          rms(c)
DAV:  11    -0.110286698649E+04   -0.40173E-04   -0.67952E-04  3088   0.186E-01    0.610E-02
DAV:  12    -0.110286696799E+04    0.18499E-04   -0.18457E-04  2112   0.637E-02
   1 F= -.11028670E+04 E0= -.11028670E+04  d E =-.622875E-26
```

VASP's list of core levels for the supercell without the hole has it at -121.3719 eV. So the hole adds (-1102.867) − (-855.802) + (-121.372) + 0.449 = -367.988 eV to the level's depth.

| Site | Depth (eV) | Hole taken from | What it adds (eV) | Sum (eV) |
| --- | --- | --- | --- | --- |
| O1 | 518.051 | O1 | -645.558 | -127.508 |
| Nb1 | 206.823 | Nb1 | -406.901 | -200.078 |
| Tl1 | 123.126 | Tl1 | -367.988 | -244.862 |

### Shifts

The mean of O's sums in KNbO3, weighted by atoms, is -128.523 eV. So O1's line lies at -127.708 − (-128.523) = +0.81 eV from it. The column without the hole is the same difference of the depths alone, and the error bar is how much that changes in LAK.

| Element | Reference | Mean of its sums (eV) |
| --- | --- | --- |
| O | KNbO3 | -128.523 |
| K | KNbO3 | -139.388 |
| Rb | RbNbO3 | -103.526 |
| Nb | KNbO3 | -200.769 |
| Tl | NbTlO3 | -244.862 |

| Line | Phase | Site | Atoms | Reference | Shift (eV) | That shell's level, without the hole (eV) | Own hole |
| --- | --- | --- | --- | --- | --- | --- | --- |
| O 1s | F2-230 | O1 | 1 | KNbO3 | +0.81 ± 0.04 | +0.94 | no |
| O 1s | F2-230 | O2 | 1 | KNbO3 | +1.09 ± 0.01 | +1.17 | no |
| O 1s | F2-230 | O3 | 1 | KNbO3 | +0.99 ± 0.01 | +1.11 | no |
| O 1s | F2-230 | O4 | 1 | KNbO3 | +0.84 ± 0.04 | +0.96 | no |
| O 1s | F2-230 | O5 | 1 | KNbO3 | +1.03 ± 0.03 | +1.15 | no |
| O 1s | F2-230 | O6 | 1 | KNbO3 | +1.01 ± 0.01 | +1.17 | no |
| O 1s | F2-230 | O7 | 1 | KNbO3 | +0.93 ± 0.05 | +1.06 | no |
| O 1s | F2-230 | O8 | 1 | KNbO3 | +1.07 ± 0.01 | +1.15 | no |
| O 1s | F2-230 | O9 | 1 | KNbO3 | +0.98 ± 0.02 | +1.11 | no |
| O 1s | F2-230 | O10 | 1 | KNbO3 | +0.89 ± 0.04 | +1.02 | no |
| O 1s | F2-230 | O11 | 1 | KNbO3 | +0.92 ± 0.04 | +1.16 | no |
| O 1s | F2-230 | O12 | 1 | KNbO3 | +1.01 ± 0.02 | +1.18 | no |
| O 1s | F2-230 | O13 | 1 | KNbO3 | +0.91 ± 0.04 | +1.04 | no |
| O 1s | F2-230 | O14 | 1 | KNbO3 | +1.06 ± 0.01 | +1.14 | no |
| O 1s | F2-230 | O15 | 1 | KNbO3 | +0.95 ± 0.01 | +1.08 | no |
| O 1s | F2-230 | O16 | 1 | KNbO3 | +0.84 ± 0.05 | +0.97 | no |
| O 1s | F2-230 | O17 | 1 | KNbO3 | +1.02 ± 0.04 | +1.19 | no |
| O 1s | F2-230 | O18 | 1 | KNbO3 | +1.01 ± 0.01 | +1.18 | no |
| O 1s | F2-230 | O19 | 1 | KNbO3 | +0.87 ± 0.05 | +1.00 | no |
| O 1s | F2-230 | O20 | 1 | KNbO3 | +0.93 ± 0.04 | +1.17 | yes |
| O 1s | F2-230 | O21 | 1 | KNbO3 | +1.08 ± 0.03 | +1.25 | yes |
| O 1s | F2-230 | O22 | 1 | KNbO3 | +0.91 ± 0.04 | +0.99 | no |
| O 1s | F2-230 | O23 | 1 | KNbO3 | +1.02 ± 0.01 | +1.10 | no |
| O 1s | F2-230 | O24 | 1 | KNbO3 | +0.98 ± 0.02 | +1.11 | no |
| O 1s | F2-230 | O25 | 1 | KNbO3 | +0.82 ± 0.06 | +0.95 | no |
| O 1s | F2-230 | O26 | 1 | KNbO3 | +1.00 ± 0.04 | +1.16 | no |
| O 1s | F2-230 | O27 | 1 | KNbO3 | +1.06 ± 0.01 | +1.22 | no |
| O 1s | F2-230 | O28 | 1 | KNbO3 | +0.79 ± 0.05 | +0.91 | yes |
| O 1s | F2-230 | O29 | 1 | KNbO3 | +1.04 ± 0.01 | +1.12 | yes |
| O 1s | F2-230 | O30 | 1 | KNbO3 | +1.00 ± 0.02 | +1.13 | no |
| O 1s | F2-230 | O31 | 1 | KNbO3 | +0.86 ± 0.04 | +0.93 | no |
| O 1s | F2-230 | O32 | 1 | KNbO3 | +0.89 ± 0.03 | +1.14 | no |
| O 1s | F2-230 | O33 | 1 | KNbO3 | +1.05 ± 0.01 | +1.22 | no |
| O 1s | F2-230 | O34 | 1 | KNbO3 | +0.89 ± 0.06 | +1.02 | no |
| O 1s | F2-230 | O35 | 1 | KNbO3 | +1.03 ± 0.01 | +1.11 | no |
| O 1s | F2-230 | O36 | 1 | KNbO3 | +1.02 ± 0.04 | +1.15 | no |
| O 1s | RbNbO3 | O1 | 2 | KNbO3 | -0.15 ± 0.11 | -0.34 | yes |
| O 1s | RbNbO3 | O2 | 2 | KNbO3 | -0.28 ± 0.10 | -0.47 | no |
| O 1s | RbNbO3 | O3 | 2 | KNbO3 | -0.22 ± 0.02 | -0.46 | no |
| O 1s | RbNbO3 | O4 | 2 | KNbO3 | -0.15 ± 0.02 | -0.39 | yes |
| O 1s | RbNbO3 | O5 | 2 | KNbO3 | -0.29 ± 0.02 | -0.47 | yes |
| O 1s | RbNbO3 | O6 | 2 | KNbO3 | +0.09 ± 0.07 | -0.18 | yes |
| O 1s | NbTlO3 | O1 | 6 | KNbO3 | +1.01 ± 0.02 | +1.14 | yes |
| K 2p | F2-230 | K1 | 1 | KNbO3 | +1.08 ± <0.01 | +1.05 | yes |
| K 2p | F2-230 | K2 | 1 | KNbO3 | +1.04 ± 0.02 | +1.01 | yes |
| K 2p | F2-230 | K3 | 1 | KNbO3 | +1.04 ± 0.01 | +1.02 | no |
| K 2p | F2-230 | K4 | 1 | KNbO3 | +0.98 ± 0.03 | +0.97 | yes |
| Rb 3d | F2-230 | Rb1 | 1 | RbNbO3 | -0.19 ± 0.01 | +0.20 | yes |
| Rb 3d | F2-230 | Rb2 | 1 | RbNbO3 | -0.24 ± 0.03 | +0.16 | yes |
| Rb 3d | F2-230 | Rb3 | 1 | RbNbO3 | -0.23 ± 0.03 | +0.18 | yes |
| Rb 3d | F2-230 | Rb4 | 1 | RbNbO3 | -0.26 ± 0.04 | +0.15 | no |
| Rb 3d | RbNbO3 | Rb1 | 1 | RbNbO3 | +0.15 ± 0.01 | +0.08 | yes |
| Rb 3d | RbNbO3 | Rb2 | 1 | RbNbO3 | +0.02 ± 0.02 | +0.04 | yes |
| Rb 3d | RbNbO3 | Rb3 | 2 | RbNbO3 | -0.08 ± <0.01 | -0.06 | yes |
| Nb 3d | F2-230 | Nb1 | 1 | KNbO3 | +0.92 ± 0.02 | +1.12 | yes |
| Nb 3d | F2-230 | Nb2 | 1 | KNbO3 | +0.88 ± 0.02 | +1.07 | no |
| Nb 3d | F2-230 | Nb3 | 1 | KNbO3 | +0.91 ± 0.02 | +1.10 | yes |
| Nb 3d | F2-230 | Nb4 | 1 | KNbO3 | +0.90 ± 0.02 | +1.09 | yes |
| Nb 3d | F2-230 | Nb5 | 1 | KNbO3 | +0.91 ± 0.02 | +1.10 | no |
| Nb 3d | F2-230 | Nb6 | 1 | KNbO3 | +0.89 ± 0.02 | +1.08 | no |
| Nb 3d | F2-230 | Nb7 | 1 | KNbO3 | +0.87 ± 0.02 | +1.06 | no |
| Nb 3d | F2-230 | Nb8 | 1 | KNbO3 | +0.87 ± 0.02 | +1.06 | no |
| Nb 3d | F2-230 | Nb9 | 1 | KNbO3 | +0.86 ± 0.02 | +1.05 | no |
| Nb 3d | F2-230 | Nb10 | 1 | KNbO3 | +0.88 ± 0.02 | +1.08 | yes |
| Nb 3d | F2-230 | Nb11 | 1 | KNbO3 | +0.85 ± 0.02 | +1.04 | no |
| Nb 3d | F2-230 | Nb12 | 1 | KNbO3 | +0.88 ± 0.02 | +1.07 | no |
| Nb 3d | RbNbO3 | Nb1 | 2 | KNbO3 | -0.57 ± 0.03 | -0.85 | no |
| Nb 3d | RbNbO3 | Nb2 | 2 | KNbO3 | -0.65 ± 0.03 | -0.93 | yes |
| Nb 3d | NbTlO3 | Nb1 | 2 | KNbO3 | +0.69 ± 0.05 | +0.81 | yes |
| Tl 4f | F2-230 | Tl1 | 1 | NbTlO3 | -0.63 ± 0.03 | -0.69 | yes |
| Tl 4f | F2-230 | Tl2 | 1 | NbTlO3 | -0.68 ± 0.02 | -0.74 | yes |
| Tl 4f | F2-230 | Tl3 | 1 | NbTlO3 | -0.69 ± 0.02 | -0.75 | no |
| Tl 4f | F2-230 | Tl4 | 1 | NbTlO3 | -0.68 ± 0.02 | -0.74 | yes |

The spacing of two elements' lines needs no valence top, and no correction for images while both holes stay compact, so its change from a competing phase is the surer mark. Its error bar is how much the same change, taken from the depths alone, differs in LAK.

| Lines | Phase | Competing phase | Difference of the mean sums (eV) | The same in the competing phase (eV) | Change (eV) |
| --- | --- | --- | --- | --- | --- |
| K 2p − O 1s | F2-230 | KNbO3 | -10.790 | -10.865 | +0.07 ± 0.01 |
| Rb 3d − O 1s | F2-230 | RbNbO3 | 23.806 | 25.163 | -1.36 ± 0.03 |
| Nb 3d − O 1s | F2-230 | KNbO3 | -72.323 | -72.247 | -0.08 ± 0.01 |
| Nb 3d − O 1s | F2-230 | RbNbO3 | -72.323 | -72.692 | +0.37 ± 0.07 |
| Nb 3d − O 1s | F2-230 | NbTlO3 | -72.323 | -72.570 | +0.25 ± 0.03 |
| Tl 4f − O 1s | F2-230 | NbTlO3 | -117.972 | -117.354 | -0.62 ± 0.03 |
| Nb 3d − K 2p | F2-230 | KNbO3 | -61.533 | -61.382 | -0.15 ± 0.01 |
| Nb 3d − Rb 3d | F2-230 | RbNbO3 | -96.129 | -97.855 | +1.73 ± 0.04 |
| Tl 4f − Nb 3d | F2-230 | NbTlO3 | -45.648 | -44.784 | -0.86 ± <0.01 |

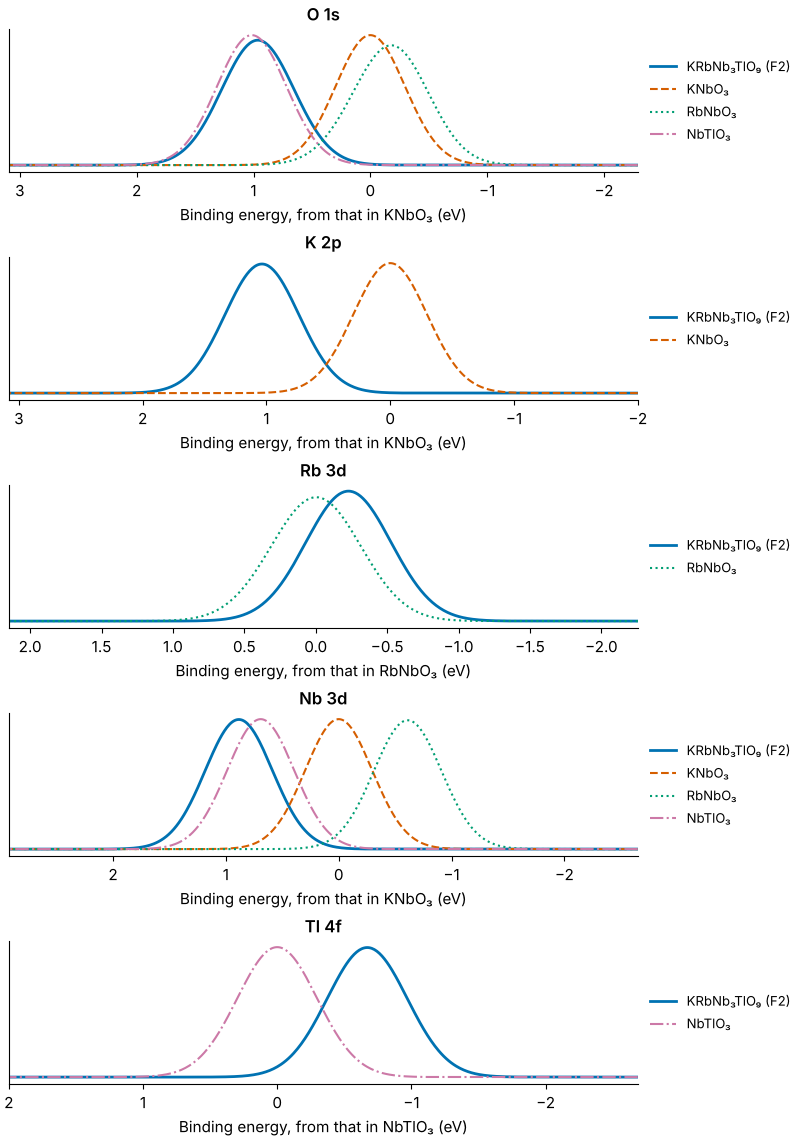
The core-level photoemission lines of KRbNb3TlO9 (F2) and of its competing phases, with a core hole, in r²SCAN. Each crystal's energies are counted from its own valence top, or Fermi level if it has no gap, so unless both are metals, an offset between two crystals' lines includes the difference between those zeros. Each panel's zero is the mean line of the phase that its axis names. Lines are drawn 0.7 eV wide, without spin–orbit partners or satellites.

### Wall times

Each is the whole time from the start to the converged result. Like runs can differ several times over from one machine to another.

```
VASP, r²SCAN, core levels, KRbNb3TlO9 (F2-230), 60 atoms, 500 eV, 3×3×2 k-points: 7.0 min on 60 virtual CPU cores (Intel(R) Xeon(R) Processor)
VASP, LAK, core levels, KRbNb3TlO9 (F2-230), 60 atoms, 500 eV, 3×3×2 k-points: 17.7 min on 60 virtual CPU cores (Intel(R) Xeon(R) Processor)
VASP, r²SCAN, permittivity, KRbNb3TlO9 (F2-230), 60 atoms, 450 eV, 4×4×3 k-points: 29.0 min on 60 virtual CPU cores (AMD EPYC)
VASP, r²SCAN, ground state, a hole in O20's 1s and its K edge, KRbNb3TlO9 (F2-230), 120 atoms, 450 eV, 2×2×2 k-points, then 1320 bands on 3×3×2: 33.9 min on 60 virtual CPU cores (Intel(R) Xeon(R) Processor)
VASP, r²SCAN, ground state, a hole in O21's 1s and its K edge, KRbNb3TlO9 (F2-230), 120 atoms, 450 eV, 2×2×2 k-points, then 1320 bands on 3×3×2: 40.0 min on 60 virtual CPU cores (Intel(R) Xeon(R) Processor)
VASP, r²SCAN, ground state, a hole in O28's 1s and its K edge, KRbNb3TlO9 (F2-230), 120 atoms, 450 eV, 2×2×2 k-points, then 1320 bands on 3×3×2: 57.8 min on 60 virtual CPU cores (Intel(R) Xeon(R) Processor)
VASP, r²SCAN, ground state, a hole in O29's 1s and its K edge, KRbNb3TlO9 (F2-230), 120 atoms, 450 eV, 2×2×2 k-points, then 1320 bands on 3×3×2: 33.4 min on 60 virtual CPU cores (Intel(R) Xeon(R) Processor)
VASP, r²SCAN, ground state and a hole in K1's 2p, KRbNb3TlO9 (F2-230), 120 atoms, 450 eV, 2×2×2 k-points: 14.8 min on 60 virtual CPU cores (Intel(R) Xeon(R) Processor)
VASP, r²SCAN, ground state and a hole in K2's 2p, KRbNb3TlO9 (F2-230), 120 atoms, 450 eV, 2×2×2 k-points: 24.5 min on 60 virtual CPU cores (AMD EPYC)
VASP, r²SCAN, ground state and a hole in K4's 2p, KRbNb3TlO9 (F2-230), 120 atoms, 450 eV, 2×2×2 k-points: 20.7 min on 60 virtual CPU cores (Intel(R) Xeon(R) Processor)
VASP, r²SCAN, ground state and a hole in Rb1's 3d, KRbNb3TlO9 (F2-230), 120 atoms, 450 eV, 2×2×2 k-points: 38.5 min on 60 virtual CPU cores (Intel(R) Xeon(R) Processor)
VASP, r²SCAN, ground state and a hole in Rb2's 3d, KRbNb3TlO9 (F2-230), 120 atoms, 450 eV, 2×2×2 k-points: 17.4 min on 60 virtual CPU cores (Intel(R) Xeon(R) Processor)
VASP, r²SCAN, ground state and a hole in Rb3's 3d, KRbNb3TlO9 (F2-230), 120 atoms, 450 eV, 2×2×2 k-points: 29.2 min on 60 virtual CPU cores (Intel(R) Xeon(R) Processor)
VASP, r²SCAN, ground state and a hole in Nb1's 3d, KRbNb3TlO9 (F2-230), 120 atoms, 450 eV, 2×2×2 k-points: 14.9 min on 60 virtual CPU cores (Intel(R) Xeon(R) Processor)
VASP, r²SCAN, ground state and a hole in Nb3's 3d, KRbNb3TlO9 (F2-230), 120 atoms, 450 eV, 2×2×2 k-points: 24.7 min on 60 virtual CPU cores (AMD EPYC)
VASP, r²SCAN, ground state and a hole in Nb4's 3d, KRbNb3TlO9 (F2-230), 120 atoms, 450 eV, 2×2×2 k-points: 22.9 min on 60 virtual CPU cores (AMD EPYC)
VASP, r²SCAN, ground state and a hole in Nb10's 3d, KRbNb3TlO9 (F2-230), 120 atoms, 450 eV, 2×2×2 k-points: 15.1 min on 60 virtual CPU cores (Intel(R) Xeon(R) Processor)
VASP, r²SCAN, ground state and a hole in Tl1's 4f, KRbNb3TlO9 (F2-230), 120 atoms, 450 eV, 2×2×2 k-points: 17.6 min on 60 virtual CPU cores (Intel(R) Xeon(R) Processor)
VASP, r²SCAN, ground state and a hole in Tl2's 4f, KRbNb3TlO9 (F2-230), 120 atoms, 450 eV, 2×2×2 k-points: 15.2 min on 60 virtual CPU cores (Intel(R) Xeon(R) Processor)
VASP, r²SCAN, ground state and a hole in Tl4's 4f, KRbNb3TlO9 (F2-230), 120 atoms, 450 eV, 2×2×2 k-points: 24.9 min on 60 virtual CPU cores (AMD EPYC)
VASP, r²SCAN, core levels, KNbO3, 5 atoms, 500 eV, 6×6×6 k-points: 0.52 min on 16 virtual CPU cores (Intel(R) Xeon(R) Processor @ 2.80GHz)
VASP, LAK, core levels, KNbO3, 5 atoms, 500 eV, 6×6×6 k-points: 0.40 min on 16 virtual CPU cores (Intel(R) Xeon(R) Processor @ 2.80GHz)
VASP, r²SCAN, permittivity, KNbO3, 5 atoms, 450 eV, 7×7×7 k-points: 0.40 min on 16 virtual CPU cores (AMD EPYC)
VASP, r²SCAN, ground state, a hole in O1's 1s and its K edge, KNbO3, 45 atoms, 450 eV, 2×2×2 k-points, then 496 bands on 3×3×3: 18.3 min on 16 virtual CPU cores (AMD EPYC)
VASP, r²SCAN, ground state and a hole in K1's 2p, KNbO3, 45 atoms, 450 eV, 2×2×2 k-points: 3.8 min on 16 virtual CPU cores (AMD EPYC)
VASP, r²SCAN, ground state and a hole in Nb1's 3d, KNbO3, 45 atoms, 450 eV, 2×2×2 k-points: 3.0 min on 16 virtual CPU cores (AMD EPYC)
VASP, r²SCAN, core levels, RbNbO3, 20 atoms, 500 eV, 5×3×3 k-points: 3.4 min on 16 virtual CPU cores (AMD EPYC)
VASP, LAK, core levels, RbNbO3, 20 atoms, 500 eV, 5×3×3 k-points: 5.2 min on 16 virtual CPU cores (Intel(R) Xeon(R) Processor @ 2.80GHz)
VASP, r²SCAN, permittivity, RbNbO3, 20 atoms, 450 eV, 4×3×3 k-points: 4.6 min on 16 virtual CPU cores (AMD EPYC)
VASP, r²SCAN, ground state, a hole in O1's 1s and its K edge, RbNbO3, 40 atoms, 450 eV, 2×3×2 k-points, then 544 bands on 3×4×3: 10.8 min on 16 virtual CPU cores (AMD EPYC)
VASP, r²SCAN, ground state, a hole in O4's 1s and its K edge, RbNbO3, 40 atoms, 450 eV, 2×3×2 k-points, then 544 bands on 3×4×3: 10.9 min on 16 virtual CPU cores (Intel(R) Xeon(R) Processor)
VASP, r²SCAN, ground state, a hole in O5's 1s and its K edge, RbNbO3, 40 atoms, 450 eV, 2×3×2 k-points, then 544 bands on 3×4×3: 12.2 min on 16 virtual CPU cores (AMD EPYC)
VASP, r²SCAN, ground state, a hole in O6's 1s and its K edge, RbNbO3, 40 atoms, 450 eV, 2×3×2 k-points, then 544 bands on 3×4×3: 13.0 min on 16 virtual CPU cores (Intel(R) Xeon(R) Processor)
VASP, r²SCAN, ground state and a hole in Rb1's 3d, RbNbO3, 40 atoms, 450 eV, 2×3×2 k-points: 11.3 min on 16 virtual CPU cores (AMD EPYC)
VASP, r²SCAN, ground state and a hole in Rb2's 3d, RbNbO3, 40 atoms, 450 eV, 2×3×2 k-points: 7.1 min on 16 virtual CPU cores (Intel(R) Xeon(R) Processor @ 2.80GHz)
VASP, r²SCAN, ground state and a hole in Rb3's 3d, RbNbO3, 40 atoms, 450 eV, 2×3×2 k-points: 9.5 min on 16 virtual CPU cores (Intel(R) Xeon(R) Processor @ 2.80GHz)
VASP, r²SCAN, ground state and a hole in Nb2's 3d, RbNbO3, 40 atoms, 450 eV, 2×3×2 k-points: 4.7 min on 16 virtual CPU cores (Intel(R) Xeon(R) Processor)
VASP, r²SCAN, core levels, NbTlO3, 10 atoms, 500 eV, 6×5×4 k-points: 2.1 min on 16 virtual CPU cores (Intel(R) Xeon(R) Processor @ 2.80GHz)
VASP, LAK, core levels, NbTlO3, 10 atoms, 500 eV, 6×5×4 k-points: 2.0 min on 16 virtual CPU cores (AMD EPYC)
VASP, r²SCAN, permittivity, NbTlO3, 10 atoms, 450 eV, 7×6×4 k-points: 2.4 min on 16 virtual CPU cores (AMD EPYC)
VASP, r²SCAN, ground state, a hole in O1's 1s and its K edge, NbTlO3, 40 atoms, 450 eV, 2×2×2 k-points, then 512 bands on 3×3×3: 7.7 min on 16 virtual CPU cores (Intel(R) Xeon(R) Processor)
VASP, r²SCAN, ground state and a hole in Nb1's 3d, NbTlO3, 40 atoms, 450 eV, 2×2×2 k-points: 4.9 min on 16 virtual CPU cores (AMD EPYC)
VASP, r²SCAN, ground state and a hole in Tl1's 4f, NbTlO3, 40 atoms, 450 eV, 2×2×2 k-points: 4.2 min on 16 virtual CPU cores (Intel(R) Xeon(R) Processor @ 2.80GHz)
```

## Valence photoemission of KRbNb3TlO9, polymorph F2

An X-ray ejects a valence electron from close to a nucleus, where its orbital is much as in the free atom. So the spectrum is the density of filled states, with each element's s, p, d and f parts weighted by that atomic shell's cross-section: I(E) = Σ (σ/s) × D(E), with s the share that is explained below. The weights fall at different rates as the photons harden, so two photon energies tell the orbitals apart.

The states are from r²SCAN, at a cutoff of 500 eV, on the structure that r²SCAN+rVV10 relaxed, and are repeated in LAK, a meta-GGA of another design, for an error bar. Their energies are Kohn–Sham levels, which put localised bands at too small a binding energy. Spin–orbit splitting, satellites, lifetimes and the angle of emission are left out. Spectra are broadened to 0.6 eV at half height.

A cross-section is for a whole electron, while D(E) counts only the part of each state that lies inside the atoms' spheres. So each cross-section is divided by the share of the free atom's orbital that lies inside the same sphere. That is rough where the share is small, as for a cation's empty outer shells.

Nothing bound by more than 34 eV is shown.

Ordering of polymorph F2: F2-230, P1, 60 atoms, standing for orderings with 71% of the polymorph's weight at 300 K.

For reference, KNbO3, RbNbO3 and NbTlO3 are relaxed in the same way and put through the same calculation. They made up the lowest mixture of competing phases at 0 K in the learned potential of the structure search. DFT may favour another mixture, so a sample that split could hold other phases, with other spectra.

The cross-sections are calculated for free atoms in their ground configurations, in the Hartree–Fock–Slater model, without relativity. For each electron of a shell l they are σ = (4π²αω/3)[l R(l − 1)² + (l + 1) R(l + 1)²]/(2l + 1), with R the radial dipole integral to the continuum. Each orbital is given the cross-section of the element's outermost shell of that kind. Where the filled s or p shell beneath is in the valence too, states within 6 eV of that deep band's peak are given the deep shell's cross-section instead. A d or f part with no such shell in the valence is mostly the neighbours' tails, and gets no weight.

| Shell | Level in the free atom (eV) | Barns per electron at 1.5 keV | Barns per electron at 6 keV | Radius set for the sphere (Å) | Share inside it |
| --- | --- | --- | --- | --- | --- |
| O 2s | -29.2 | 934 | 18.3 | 0.85 | 0.85 |
| O 2p | -14.2 | 63.5 | 0.31 | 0.85 | 0.778 |
| K 4s | -4.2 | 92.7 | 3.65 | 1.45 | 0.0918 |
| K 3s | -40.2 | 1890 | 75.2 | 1.45 | 0.992 |
| K 4p | -2.7 | 19.1 | 0.226 | 1.45 | 0.0236 |
| K 3p | -23.6 | 799 | 9.34 | 1.45 | 0.975 |
| Rb 5s | -4.0 | 94.8 | 5.84 | 1.45 | 0.0643 |
| Rb 4s | -35.6 | 1690 | 105 | 1.45 | 0.981 |
| Rb 5p | -2.5 | 39.7 | 1.16 | 1.45 | 0.0171 |
| Rb 4p | -20.1 | 1380 | 40.5 | 1.45 | 0.94 |
| Nb 5s | -5.5 | 205 | 13.2 | 1.45 | 0.221 |
| Nb 5p | -3.0 | 75.9 | 2.58 | 1.45 | 0.0541 |
| Nb 4p | -38.5 | 2550 | 87.4 | 1.45 | 0.991 |
| Nb 4d | -6.1 | 677 | 5.91 | 1.45 | 0.828 |
| Tl 6s | -10.0 | 470 | 36.6 | 1.45 | 0.576 |
| Tl 6p | -4.6 | 237 | 17.1 | 1.45 | 0.273 |
| Tl 5d | -24.0 | 3410 | 132 | 1.45 | 0.985 |
| K 3d | -1.8 | 2.96 | 0.00784 | 1.45 | 0.185 |

### KRbNb3TlO9, polymorph F2, ordering F2-230

In r²SCAN, on a 4×4×3 mesh, the highest filled level is at 5.0435 eV. The settings and the last cycles are below, and then, as a sample of VASP's projections, those of the highest filled band at the first k-point. The atoms are 36 O, 4 K, 4 Rb, 12 Nb, 4 Tl, in that order.

```
ENCUT = 500
ISMEAR = 0
SIGMA = 0.03
METAGGA = R2SCAN
LORBIT = 1
RWIGS = 0.85 1.45 1.45 1.45 1.45

       N       E                     dE             d eps       ncg     rms          rms(c)
DAV:   4    -0.996325379983E+03    0.85725E-05   -0.28375E-05 11745   0.322E-02    0.387E-02
DAV:   5    -0.996325378802E+03    0.11813E-05   -0.19743E-05 11745   0.314E-02
   1 F= -.99632538E+03 E0= -.99632538E+03  d E =-.106564E-66

band   252 # energy    5.04350457 # occ.  2.00000000
ion      s     py     pz     px    dxy    dyz    dz2    dxz  x2-y2  fy3x2   fxyz   fyz2    fz3   fxz2   fzx2    fx3    tot
    1  0.000  0.005  0.000  0.001  0.000  0.000  0.000  0.000  0.000  0.000  0.000  0.000  0.000  0.000  0.000  0.000  0.006
    2  0.000  0.004  0.001  0.000  0.000  0.000  0.000  0.000  0.000  0.000  0.000  0.000  0.000  0.000  0.000  0.000  0.005
    3  0.000  0.000  0.002  0.001  0.000  0.000  0.000  0.000  0.000  0.000  0.000  0.000  0.000  0.000  0.000  0.000  0.003
    4  0.000  0.008  0.000  0.001  0.000  0.000  0.000  0.000  0.000  0.000  0.000  0.000  0.000  0.000  0.000  0.000  0.009
    5  0.000  0.015  0.014  0.000  0.000  0.000  0.000  0.000  0.000  0.000  0.000  0.000  0.000  0.000  0.000  0.000  0.029
    6  0.000  0.000  0.006  0.000  0.000  0.000  0.000  0.000  0.000  0.000  0.000  0.000  0.000  0.000  0.000  0.000  0.007
    7  0.000  0.008  0.000  0.000  0.000  0.000  0.000  0.000  0.000  0.000  0.000  0.000  0.000  0.000  0.000  0.000  0.008
    8  0.000  0.001  0.001  0.000  0.000  0.000  0.000  0.000  0.000  0.000  0.000  0.000  0.000  0.000  0.000  0.000  0.002
    9  0.000  0.000  0.002  0.007  0.000  0.000  0.000  0.000  0.000  0.000  0.000  0.000  0.000  0.000  0.000  0.000  0.010
   10  0.000  0.004  0.000  0.004  0.000  0.000  0.000  0.000  0.000  0.000  0.000  0.000  0.000  0.000  0.000  0.000  0.009
   11  0.000  0.019  0.002  0.000  0.000  0.000  0.000  0.000  0.000  0.000  0.000  0.000  0.000  0.000  0.000  0.000  0.022
   12  0.000  0.000  0.001  0.007  0.000  0.000  0.000  0.000  0.000  0.000  0.000  0.000  0.000  0.000  0.000  0.000  0.008
   13  0.000  0.009  0.000  0.004  0.000  0.000  0.000  0.000  0.000  0.000  0.000  0.000  0.000  0.000  0.000  0.000  0.014
   14  0.000  0.001  0.004  0.000  0.000  0.000  0.000  0.000  0.000  0.000  0.000  0.000  0.000  0.000  0.000  0.000  0.005
   15  0.000  0.000  0.008  0.001  0.000  0.000  0.000  0.000  0.000  0.000  0.000  0.000  0.000  0.000  0.000  0.000  0.009
   16  0.000  0.007  0.000  0.000  0.000  0.000  0.000  0.000  0.000  0.000  0.000  0.000  0.000  0.000  0.000  0.000  0.008
   17  0.000  0.022  0.004  0.000  0.000  0.000  0.000  0.000  0.000  0.000  0.000  0.000  0.000  0.000  0.000  0.000  0.026
   18  0.000  0.000  0.002  0.000  0.000  0.000  0.000  0.000  0.000  0.000  0.000  0.000  0.000  0.000  0.000  0.000  0.003
   19  0.000  0.010  0.000  0.005  0.000  0.000  0.000  0.000  0.000  0.000  0.000  0.000  0.000  0.000  0.000  0.000  0.015
   20  0.001  0.025  0.002  0.000  0.000  0.000  0.000  0.000  0.000  0.000  0.000  0.000  0.000  0.000  0.000  0.000  0.028
   21  0.000  0.000  0.001  0.013  0.000  0.000  0.000  0.000  0.000  0.000  0.000  0.000  0.000  0.000  0.000  0.000  0.014
   22  0.000  0.004  0.000  0.004  0.000  0.000  0.000  0.000  0.000  0.000  0.000  0.000  0.000  0.000  0.000  0.000  0.007
   23  0.000  0.002  0.004  0.000  0.000  0.000  0.000  0.000  0.000  0.000  0.000  0.000  0.000  0.000  0.000  0.000  0.006
   24  0.000  0.000  0.008  0.003  0.000  0.000  0.000  0.000  0.000  0.000  0.000  0.000  0.000  0.000  0.000  0.000  0.011
   25  0.000  0.008  0.000  0.000  0.000  0.000  0.000  0.000  0.000  0.000  0.000  0.000  0.000  0.000  0.000  0.000  0.008
   26  0.000  0.016  0.004  0.000  0.000  0.000  0.000  0.000  0.000  0.000  0.000  0.000  0.000  0.000  0.000  0.000  0.020
   27  0.000  0.000  0.002  0.000  0.000  0.000  0.000  0.000  0.000  0.000  0.000  0.000  0.000  0.000  0.000  0.000  0.002
   28  0.000  0.009  0.000  0.002  0.000  0.000  0.000  0.000  0.000  0.000  0.000  0.000  0.000  0.000  0.000  0.000  0.011
   29  0.000  0.002  0.001  0.000  0.000  0.000  0.000  0.000  0.000  0.000  0.000  0.000  0.000  0.000  0.000  0.000  0.002
   30  0.000  0.000  0.001  0.000  0.000  0.000  0.000  0.000  0.000  0.000  0.000  0.000  0.000  0.000  0.000  0.000  0.002
   31  0.000  0.004  0.000  0.001  0.000  0.000  0.000  0.000  0.000  0.000  0.000  0.000  0.000  0.000  0.000  0.000  0.005
   32  0.000  0.015  0.013  0.000  0.000  0.000  0.000  0.000  0.000  0.000  0.000  0.000  0.000  0.000  0.000  0.000  0.028
   33  0.000  0.000  0.006  0.002  0.000  0.000  0.000  0.000  0.000  0.000  0.000  0.000  0.000  0.000  0.000  0.000  0.009
   34  0.000  0.008  0.000  0.000  0.000  0.000  0.000  0.000  0.000  0.000  0.000  0.000  0.000  0.000  0.000  0.000  0.009
   35  0.000  0.003  0.001  0.000  0.000  0.000  0.000  0.000  0.000  0.000  0.000  0.000  0.000  0.000  0.000  0.000  0.004
   36  0.000  0.000  0.002  0.013  0.000  0.000  0.000  0.000  0.000  0.000  0.000  0.000  0.000  0.000  0.000  0.000  0.016
   37  0.000  0.000  0.000  0.000  0.000  0.000  0.000  0.000  0.000  0.000  0.000  0.000  0.000  0.000  0.000  0.000  0.000
   38  0.000  0.000  0.000  0.000  0.000  0.000  0.000  0.000  0.000  0.000  0.000  0.000  0.000  0.000  0.000  0.000  0.001
   39  0.000  0.000  0.000  0.000  0.000  0.000  0.000  0.000  0.000  0.000  0.000  0.000  0.000  0.000  0.000  0.000  0.000
   40  0.000  0.000  0.000  0.000  0.000  0.000  0.000  0.000  0.000  0.000  0.000  0.000  0.000  0.000  0.000  0.000  0.000
   41  0.000  0.000  0.000  0.000  0.000  0.000  0.000  0.000  0.000  0.000  0.000  0.000  0.000  0.000  0.000  0.000  0.000
   42  0.000  0.000  0.001  0.000  0.000  0.000  0.000  0.000  0.000  0.000  0.000  0.000  0.000  0.000  0.000  0.000  0.001
   43  0.000  0.000  0.000  0.000  0.000  0.000  0.000  0.000  0.000  0.000  0.000  0.000  0.000  0.000  0.000  0.000  0.000
   44  0.000  0.000  0.000  0.000  0.000  0.000  0.000  0.000  0.000  0.000  0.000  0.000  0.000  0.000  0.000  0.000  0.001
   45  0.000  0.000  0.000  0.000  0.002  0.000  0.000  0.000  0.000  0.000  0.000  0.000  0.000  0.000  0.000  0.000  0.003
   46  0.000  0.000  0.000  0.000  0.002  0.000  0.000  0.003  0.000  0.000  0.000  0.000  0.000  0.000  0.000  0.000  0.007
   47  0.000  0.000  0.000  0.000  0.001  0.000  0.000  0.000  0.000  0.000  0.000  0.000  0.000  0.000  0.000  0.000  0.002
   48  0.000  0.000  0.000  0.000  0.004  0.000  0.000  0.001  0.000  0.000  0.000  0.000  0.000  0.000  0.000  0.000  0.006
   49  0.000  0.000  0.000  0.000  0.001  0.000  0.000  0.001  0.000  0.000  0.000  0.000  0.000  0.000  0.000  0.000  0.003
   50  0.000  0.000  0.000  0.000  0.002  0.000  0.000  0.001  0.000  0.000  0.000  0.000  0.000  0.000  0.000  0.000  0.005
   51  0.000  0.000  0.000  0.000  0.002  0.000  0.000  0.001  0.000  0.000  0.000  0.000  0.000  0.000  0.000  0.000  0.004
   52  0.000  0.000  0.000  0.000  0.001  0.000  0.000  0.001  0.000  0.000  0.000  0.000  0.000  0.000  0.000  0.000  0.003
   53  0.000  0.000  0.000  0.000  0.005  0.000  0.000  0.001  0.000  0.000  0.000  0.000  0.000  0.000  0.000  0.000  0.007
   54  0.000  0.000  0.000  0.000  0.001  0.000  0.000  0.000  0.000  0.000  0.000  0.000  0.000  0.000  0.000  0.000  0.002
   55  0.000  0.000  0.000  0.000  0.003  0.000  0.000  0.003  0.000  0.000  0.000  0.000  0.000  0.000  0.000  0.000  0.007
   56  0.000  0.000  0.000  0.000  0.002  0.000  0.000  0.000  0.000  0.000  0.000  0.000  0.000  0.000  0.000  0.000  0.004
   57  0.038  0.000  0.000  0.000  0.000  0.000  0.000  0.000  0.000  0.000  0.000  0.000  0.000  0.000  0.000  0.000  0.039
   58  0.057  0.000  0.000  0.000  0.000  0.000  0.000  0.000  0.000  0.000  0.000  0.000  0.000  0.000  0.000  0.000  0.058
   59  0.135  0.000  0.000  0.000  0.000  0.000  0.000  0.000  0.000  0.000  0.000  0.000  0.000  0.000  0.000  0.000  0.135
   60  0.139  0.000  0.000  0.000  0.000  0.000  0.000  0.000  0.000  0.000  0.000  0.000  0.000  0.000  0.000  0.000  0.139
tot    0.374  0.215  0.098  0.071  0.027  0.001  0.001  0.013  0.001  0.002  0.000  0.001  0.002  0.000  0.000  0.001  0.807
```

In LAK, on a 4×4×3 mesh, the highest filled level is at 5.2050 eV. The settings and the last cycles are below, and then, as a sample of VASP's projections, those of the highest filled band at the first k-point. The atoms are 36 O, 4 K, 4 Rb, 12 Nb, 4 Tl, in that order.

```
ENCUT = 500
ISMEAR = 0
SIGMA = 0.03
METAGGA = LAK
LORBIT = 1
RWIGS = 0.85 1.45 1.45 1.45 1.45

       N       E                     dE             d eps       ncg     rms          rms(c)
DAV:  32     0.130895266607E+03    0.72794E-03   -0.24938E-03 29250   0.177E-01    0.395E-01
DAV:  33     0.130895280261E+03    0.13654E-04   -0.15274E-04 13005   0.532E-02
   1 F= 0.13089528E+03 E0= 0.13089528E+03  d E =-.481841-104

band   252 # energy    5.20498521 # occ.  2.00000000
ion      s     py     pz     px    dxy    dyz    dz2    dxz  x2-y2  fy3x2   fxyz   fyz2    fz3   fxz2   fzx2    fx3    tot
    1  0.000  0.005  0.000  0.001  0.000  0.000  0.000  0.000  0.000  0.000  0.000  0.000  0.000  0.000  0.000  0.000  0.006
    2  0.000  0.004  0.001  0.000  0.000  0.000  0.000  0.000  0.000  0.000  0.000  0.000  0.000  0.000  0.000  0.000  0.005
    3  0.000  0.000  0.002  0.001  0.000  0.000  0.000  0.000  0.000  0.000  0.000  0.000  0.000  0.000  0.000  0.000  0.003
    4  0.000  0.008  0.000  0.001  0.000  0.000  0.000  0.000  0.000  0.000  0.000  0.000  0.000  0.000  0.000  0.000  0.009
    5  0.000  0.015  0.014  0.000  0.000  0.000  0.000  0.000  0.000  0.000  0.000  0.000  0.000  0.000  0.000  0.000  0.029
    6  0.000  0.000  0.006  0.000  0.000  0.000  0.000  0.000  0.000  0.000  0.000  0.000  0.000  0.000  0.000  0.000  0.007
    7  0.000  0.008  0.000  0.000  0.000  0.000  0.000  0.000  0.000  0.000  0.000  0.000  0.000  0.000  0.000  0.000  0.008
    8  0.000  0.001  0.001  0.000  0.000  0.000  0.000  0.000  0.000  0.000  0.000  0.000  0.000  0.000  0.000  0.000  0.002
    9  0.000  0.000  0.002  0.007  0.000  0.000  0.000  0.000  0.000  0.000  0.000  0.000  0.000  0.000  0.000  0.000  0.010
   10  0.000  0.004  0.000  0.004  0.000  0.000  0.000  0.000  0.000  0.000  0.000  0.000  0.000  0.000  0.000  0.000  0.009
   11  0.000  0.019  0.002  0.000  0.000  0.000  0.000  0.000  0.000  0.000  0.000  0.000  0.000  0.000  0.000  0.000  0.021
   12  0.000  0.000  0.001  0.007  0.000  0.000  0.000  0.000  0.000  0.000  0.000  0.000  0.000  0.000  0.000  0.000  0.008
   13  0.000  0.009  0.000  0.004  0.000  0.000  0.000  0.000  0.000  0.000  0.000  0.000  0.000  0.000  0.000  0.000  0.014
   14  0.000  0.001  0.004  0.000  0.000  0.000  0.000  0.000  0.000  0.000  0.000  0.000  0.000  0.000  0.000  0.000  0.005
   15  0.000  0.000  0.008  0.001  0.000  0.000  0.000  0.000  0.000  0.000  0.000  0.000  0.000  0.000  0.000  0.000  0.009
   16  0.000  0.007  0.000  0.000  0.000  0.000  0.000  0.000  0.000  0.000  0.000  0.000  0.000  0.000  0.000  0.000  0.007
   17  0.000  0.022  0.004  0.000  0.000  0.000  0.000  0.000  0.000  0.000  0.000  0.000  0.000  0.000  0.000  0.000  0.026
   18  0.000  0.000  0.002  0.000  0.000  0.000  0.000  0.000  0.000  0.000  0.000  0.000  0.000  0.000  0.000  0.000  0.003
   19  0.000  0.010  0.000  0.005  0.000  0.000  0.000  0.000  0.000  0.000  0.000  0.000  0.000  0.000  0.000  0.000  0.015
   20  0.001  0.025  0.002  0.000  0.000  0.000  0.000  0.000  0.000  0.000  0.000  0.000  0.000  0.000  0.000  0.000  0.027
   21  0.000  0.000  0.001  0.012  0.000  0.000  0.000  0.000  0.000  0.000  0.000  0.000  0.000  0.000  0.000  0.000  0.014
   22  0.000  0.004  0.000  0.004  0.000  0.000  0.000  0.000  0.000  0.000  0.000  0.000  0.000  0.000  0.000  0.000  0.007
   23  0.000  0.002  0.004  0.000  0.000  0.000  0.000  0.000  0.000  0.000  0.000  0.000  0.000  0.000  0.000  0.000  0.006
   24  0.000  0.000  0.008  0.003  0.000  0.000  0.000  0.000  0.000  0.000  0.000  0.000  0.000  0.000  0.000  0.000  0.011
   25  0.000  0.008  0.000  0.000  0.000  0.000  0.000  0.000  0.000  0.000  0.000  0.000  0.000  0.000  0.000  0.000  0.008
   26  0.000  0.016  0.004  0.000  0.000  0.000  0.000  0.000  0.000  0.000  0.000  0.000  0.000  0.000  0.000  0.000  0.020
   27  0.000  0.000  0.002  0.000  0.000  0.000  0.000  0.000  0.000  0.000  0.000  0.000  0.000  0.000  0.000  0.000  0.002
   28  0.000  0.009  0.000  0.002  0.000  0.000  0.000  0.000  0.000  0.000  0.000  0.000  0.000  0.000  0.000  0.000  0.011
   29  0.000  0.002  0.001  0.000  0.000  0.000  0.000  0.000  0.000  0.000  0.000  0.000  0.000  0.000  0.000  0.000  0.002
   30  0.000  0.000  0.001  0.000  0.000  0.000  0.000  0.000  0.000  0.000  0.000  0.000  0.000  0.000  0.000  0.000  0.002
   31  0.000  0.004  0.000  0.001  0.000  0.000  0.000  0.000  0.000  0.000  0.000  0.000  0.000  0.000  0.000  0.000  0.005
   32  0.000  0.015  0.013  0.000  0.000  0.000  0.000  0.000  0.000  0.000  0.000  0.000  0.000  0.000  0.000  0.000  0.028
   33  0.000  0.000  0.006  0.002  0.000  0.000  0.000  0.000  0.000  0.000  0.000  0.000  0.000  0.000  0.000  0.000  0.008
   34  0.000  0.008  0.000  0.000  0.000  0.000  0.000  0.000  0.000  0.000  0.000  0.000  0.000  0.000  0.000  0.000  0.009
   35  0.000  0.003  0.001  0.000  0.000  0.000  0.000  0.000  0.000  0.000  0.000  0.000  0.000  0.000  0.000  0.000  0.004
   36  0.000  0.000  0.002  0.013  0.000  0.000  0.000  0.000  0.000  0.000  0.000  0.000  0.000  0.000  0.000  0.000  0.015
   37  0.000  0.000  0.000  0.000  0.000  0.000  0.000  0.000  0.000  0.000  0.000  0.000  0.000  0.000  0.000  0.000  0.000
   38  0.000  0.000  0.000  0.000  0.000  0.000  0.000  0.000  0.000  0.000  0.000  0.000  0.000  0.000  0.000  0.000  0.001
   39  0.000  0.000  0.000  0.000  0.000  0.000  0.000  0.000  0.000  0.000  0.000  0.000  0.000  0.000  0.000  0.000  0.000
   40  0.000  0.000  0.000  0.000  0.000  0.000  0.000  0.000  0.000  0.000  0.000  0.000  0.000  0.000  0.000  0.000  0.000
   41  0.000  0.000  0.000  0.000  0.000  0.000  0.000  0.000  0.000  0.000  0.000  0.000  0.000  0.000  0.000  0.000  0.000
   42  0.000  0.000  0.001  0.000  0.000  0.000  0.000  0.000  0.000  0.000  0.000  0.000  0.000  0.000  0.000  0.000  0.001
   43  0.000  0.000  0.000  0.000  0.000  0.000  0.000  0.000  0.000  0.000  0.000  0.000  0.000  0.000  0.000  0.000  0.000
   44  0.000  0.000  0.000  0.000  0.000  0.000  0.000  0.000  0.000  0.000  0.000  0.000  0.000  0.000  0.000  0.000  0.001
   45  0.000  0.000  0.000  0.000  0.002  0.000  0.000  0.000  0.000  0.000  0.000  0.000  0.000  0.000  0.000  0.000  0.003
   46  0.000  0.000  0.000  0.000  0.002  0.000  0.000  0.003  0.000  0.000  0.000  0.000  0.000  0.000  0.000  0.000  0.007
   47  0.000  0.000  0.000  0.000  0.001  0.000  0.000  0.000  0.000  0.000  0.000  0.000  0.000  0.000  0.000  0.000  0.002
   48  0.000  0.000  0.000  0.000  0.004  0.000  0.000  0.001  0.000  0.000  0.000  0.000  0.000  0.000  0.000  0.000  0.006
   49  0.000  0.000  0.000  0.000  0.001  0.000  0.000  0.001  0.000  0.000  0.000  0.000  0.000  0.000  0.000  0.000  0.003
   50  0.000  0.000  0.000  0.000  0.002  0.000  0.000  0.001  0.000  0.000  0.000  0.000  0.000  0.000  0.000  0.000  0.005
   51  0.000  0.000  0.000  0.000  0.002  0.000  0.000  0.001  0.000  0.000  0.000  0.000  0.000  0.000  0.000  0.000  0.004
   52  0.000  0.000  0.000  0.000  0.001  0.000  0.000  0.001  0.000  0.000  0.000  0.000  0.000  0.000  0.000  0.000  0.003
   53  0.000  0.000  0.000  0.000  0.005  0.000  0.000  0.001  0.000  0.000  0.000  0.000  0.000  0.000  0.000  0.000  0.007
   54  0.000  0.000  0.000  0.000  0.001  0.000  0.000  0.000  0.000  0.000  0.000  0.000  0.000  0.000  0.000  0.000  0.002
   55  0.000  0.000  0.000  0.000  0.003  0.000  0.000  0.003  0.000  0.000  0.000  0.000  0.000  0.000  0.000  0.000  0.007
   56  0.000  0.000  0.000  0.000  0.002  0.000  0.000  0.000  0.000  0.000  0.000  0.000  0.000  0.000  0.000  0.000  0.003
   57  0.037  0.000  0.000  0.000  0.000  0.000  0.000  0.000  0.000  0.000  0.000  0.000  0.000  0.000  0.000  0.000  0.038
   58  0.057  0.000  0.000  0.000  0.000  0.000  0.000  0.000  0.000  0.000  0.000  0.000  0.000  0.000  0.000  0.000  0.058
   59  0.137  0.000  0.000  0.000  0.000  0.000  0.000  0.000  0.000  0.000  0.000  0.000  0.000  0.000  0.000  0.000  0.137
   60  0.141  0.000  0.000  0.000  0.000  0.000  0.000  0.000  0.000  0.000  0.000  0.000  0.000  0.000  0.000  0.000  0.141
tot    0.377  0.214  0.098  0.070  0.027  0.001  0.001  0.013  0.001  0.002  0.000  0.001  0.002  0.000  0.000  0.001  0.807
```

The filled states of r²SCAN, per eV and atom, summed from VASP's projections with a Gaussian of standard deviation 0.15 eV, and the two spectra in barns per eV and atom, are below. Rows with next to no filled states are left out.

| Binding energy (eV) | O s | O p | K s | K p | Rb s | Rb p | Nb s | Nb p | Nb d | Nb f | Tl s | Tl p | Tl d | At 1.5 keV | At 6 keV |
| --- | --- | --- | --- | --- | --- | --- | --- | --- | --- | --- | --- | --- | --- | --- | --- |
| -0.2 | 0.000 | 0.003 | 0.000 | 0.000 | 0.000 | 0.000 | 0.000 | 0.000 | 0.000 | 0.000 | 0.003 | 0.000 | 0.000 | 7.61 | 0.481 |
| 0.0 | 0.000 | 0.015 | 0.000 | 0.000 | 0.000 | 0.000 | 0.000 | 0.000 | 0.002 | 0.000 | 0.016 | 0.000 | 0.000 | 19.2 | 1.21 |
| 0.2 | 0.000 | 0.032 | 0.000 | 0.000 | 0.000 | 0.000 | 0.000 | 0.000 | 0.005 | 0.000 | 0.033 | 0.000 | 0.000 | 35.3 | 2.2 |
| 0.4 | 0.001 | 0.051 | 0.000 | 0.000 | 0.000 | 0.000 | 0.000 | 0.001 | 0.007 | 0.001 | 0.050 | 0.000 | 0.000 | 50.3 | 3.1 |
| 0.6 | 0.001 | 0.062 | 0.000 | 0.000 | 0.000 | 0.001 | 0.000 | 0.001 | 0.009 | 0.001 | 0.061 | 0.000 | 0.000 | 55.9 | 3.41 |
| 0.8 | 0.001 | 0.053 | 0.000 | 0.000 | 0.000 | 0.001 | 0.000 | 0.000 | 0.007 | 0.001 | 0.046 | 0.000 | 0.000 | 48.8 | 2.83 |
| 1.0 | 0.000 | 0.095 | 0.000 | 0.000 | 0.000 | 0.000 | 0.000 | 0.000 | 0.003 | 0.001 | 0.022 | 0.000 | 0.000 | 37.9 | 1.78 |
| 1.2 | 0.000 | 0.241 | 0.000 | 0.000 | 0.000 | 0.000 | 0.000 | 0.000 | 0.001 | 0.004 | 0.006 | 0.000 | 0.001 | 34.8 | 0.973 |
| 1.4 | 0.000 | 0.341 | 0.000 | 0.000 | 0.000 | 0.001 | 0.000 | 0.001 | 0.002 | 0.006 | 0.002 | 0.000 | 0.001 | 42.8 | 0.728 |
| 1.6 | 0.001 | 0.443 | 0.000 | 0.000 | 0.000 | 0.002 | 0.000 | 0.002 | 0.006 | 0.011 | 0.002 | 0.000 | 0.002 | 60.6 | 0.954 |
| 1.8 | 0.001 | 0.554 | 0.000 | 0.001 | 0.000 | 0.003 | 0.001 | 0.004 | 0.010 | 0.019 | 0.002 | 0.001 | 0.003 | 86.7 | 1.48 |
| 2.0 | 0.002 | 0.677 | 0.000 | 0.002 | 0.000 | 0.006 | 0.002 | 0.008 | 0.019 | 0.031 | 0.003 | 0.001 | 0.004 | 118 | 2.19 |
| 2.2 | 0.003 | 0.766 | 0.000 | 0.003 | 0.000 | 0.009 | 0.003 | 0.015 | 0.033 | 0.036 | 0.004 | 0.003 | 0.004 | 142 | 2.84 |
| 2.4 | 0.003 | 0.594 | 0.000 | 0.002 | 0.000 | 0.007 | 0.004 | 0.021 | 0.038 | 0.028 | 0.006 | 0.003 | 0.003 | 148 | 3.18 |
| 2.6 | 0.002 | 0.430 | 0.000 | 0.002 | 0.000 | 0.005 | 0.005 | 0.024 | 0.037 | 0.018 | 0.006 | 0.002 | 0.002 | 146 | 3.33 |
| 2.8 | 0.002 | 0.410 | 0.000 | 0.001 | 0.000 | 0.004 | 0.008 | 0.030 | 0.044 | 0.016 | 0.006 | 0.002 | 0.003 | 149 | 3.52 |
| 3.0 | 0.002 | 0.389 | 0.000 | 0.001 | 0.000 | 0.004 | 0.009 | 0.031 | 0.052 | 0.014 | 0.006 | 0.001 | 0.003 | 157 | 3.71 |
| 3.2 | 0.002 | 0.354 | 0.000 | 0.001 | 0.000 | 0.006 | 0.007 | 0.030 | 0.063 | 0.011 | 0.004 | 0.001 | 0.003 | 171 | 3.87 |
| 3.4 | 0.002 | 0.393 | 0.000 | 0.002 | 0.000 | 0.009 | 0.007 | 0.033 | 0.088 | 0.011 | 0.004 | 0.001 | 0.004 | 193 | 4.1 |
| 3.6 | 0.002 | 0.426 | 0.000 | 0.003 | 0.000 | 0.011 | 0.007 | 0.032 | 0.114 | 0.011 | 0.003 | 0.002 | 0.004 | 213 | 4.31 |
| 3.8 | 0.002 | 0.433 | 0.000 | 0.004 | 0.000 | 0.012 | 0.008 | 0.027 | 0.133 | 0.010 | 0.002 | 0.003 | 0.004 | 224 | 4.38 |
| 4.0 | 0.002 | 0.415 | 0.001 | 0.004 | 0.001 | 0.011 | 0.011 | 0.023 | 0.134 | 0.009 | 0.002 | 0.003 | 0.004 | 219 | 4.27 |
| 4.2 | 0.002 | 0.355 | 0.001 | 0.004 | 0.001 | 0.008 | 0.012 | 0.018 | 0.118 | 0.008 | 0.003 | 0.004 | 0.003 | 206 | 4.09 |
| 4.4 | 0.003 | 0.323 | 0.001 | 0.003 | 0.001 | 0.007 | 0.014 | 0.017 | 0.113 | 0.007 | 0.004 | 0.004 | 0.003 | 199 | 4.01 |
| 4.6 | 0.003 | 0.351 | 0.001 | 0.004 | 0.001 | 0.007 | 0.017 | 0.019 | 0.131 | 0.007 | 0.003 | 0.004 | 0.002 | 195 | 3.93 |
| 4.8 | 0.002 | 0.314 | 0.001 | 0.003 | 0.001 | 0.007 | 0.013 | 0.015 | 0.127 | 0.006 | 0.002 | 0.004 | 0.002 | 176 | 3.54 |
| 5.0 | 0.002 | 0.201 | 0.001 | 0.002 | 0.001 | 0.004 | 0.012 | 0.008 | 0.081 | 0.003 | 0.002 | 0.003 | 0.001 | 148 | 3.08 |
| 5.2 | 0.002 | 0.167 | 0.000 | 0.001 | 0.000 | 0.002 | 0.018 | 0.006 | 0.070 | 0.003 | 0.006 | 0.001 | 0.001 | 142 | 3.12 |
| 5.4 | 0.003 | 0.254 | 0.000 | 0.001 | 0.000 | 0.002 | 0.024 | 0.009 | 0.126 | 0.004 | 0.011 | 0.001 | 0.001 | 165 | 3.62 |
| 5.6 | 0.003 | 0.264 | 0.000 | 0.001 | 0.000 | 0.002 | 0.019 | 0.008 | 0.148 | 0.004 | 0.016 | 0.001 | 0.001 | 186 | 4 |
| 5.8 | 0.002 | 0.240 | 0.000 | 0.001 | 0.000 | 0.002 | 0.013 | 0.005 | 0.146 | 0.003 | 0.025 | 0.000 | 0.001 | 189 | 4.1 |
| 6.0 | 0.002 | 0.244 | 0.000 | 0.001 | 0.000 | 0.002 | 0.011 | 0.003 | 0.159 | 0.002 | 0.033 | 0.000 | 0.001 | 169 | 3.8 |
| 6.2 | 0.001 | 0.146 | 0.000 | 0.000 | 0.000 | 0.002 | 0.005 | 0.001 | 0.095 | 0.002 | 0.028 | 0.000 | 0.001 | 119 | 2.83 |
| 6.4 | 0.000 | 0.038 | 0.000 | 0.000 | 0.000 | 0.000 | 0.001 | 0.000 | 0.023 | 0.000 | 0.012 | 0.000 | 0.000 | 58.3 | 1.5 |
| 6.6 | 0.000 | 0.004 | 0.000 | 0.000 | 0.000 | 0.000 | 0.000 | 0.000 | 0.002 | 0.000 | 0.002 | 0.000 | 0.000 | 18.8 | 0.531 |
| 8.8 | 0.000 | 0.000 | 0.000 | 0.000 | 0.000 | 0.019 | 0.000 | 0.000 | 0.000 | 0.000 | 0.000 | 0.000 | 0.001 | 194 | 6.06 |
| 9.0 | 0.002 | 0.004 | 0.000 | 0.000 | 0.000 | 0.228 | 0.000 | 0.000 | 0.001 | 0.000 | 0.000 | 0.000 | 0.010 | 663 | 21.7 |
| 9.2 | 0.006 | 0.014 | 0.000 | 0.000 | 0.000 | 0.655 | 0.000 | 0.000 | 0.004 | 0.000 | 0.000 | 0.000 | 0.086 | 1640 | 57.1 |
| 9.4 | 0.006 | 0.015 | 0.000 | 0.001 | 0.000 | 0.514 | 0.000 | 0.000 | 0.005 | 0.000 | 0.000 | 0.000 | 0.627 | 2980 | 109 |
| 9.6 | 0.004 | 0.013 | 0.000 | 0.001 | 0.000 | 0.166 | 0.000 | 0.000 | 0.004 | 0.000 | 0.000 | 0.000 | 1.537 | 3630 | 137 |
| 9.8 | 0.001 | 0.006 | 0.000 | 0.000 | 0.000 | 0.039 | 0.000 | 0.000 | 0.002 | 0.000 | 0.000 | 0.000 | 0.787 | 2670 | 102 |
| 10.0 | 0.000 | 0.001 | 0.000 | 0.000 | 0.000 | 0.004 | 0.000 | 0.000 | 0.000 | 0.000 | 0.000 | 0.000 | 0.079 | 1120 | 43.2 |
| 10.2 | 0.000 | 0.000 | 0.000 | 0.000 | 0.000 | 0.000 | 0.000 | 0.000 | 0.000 | 0.000 | 0.000 | 0.000 | 0.001 | 264 | 10.2 |
| 11.6 | 0.000 | 0.000 | 0.000 | 0.002 | 0.000 | 0.000 | 0.000 | 0.000 | 0.000 | 0.000 | 0.000 | 0.000 | 0.000 | 48 | 0.566 |
| 11.8 | 0.001 | 0.000 | 0.000 | 0.074 | 0.000 | 0.000 | 0.000 | 0.000 | 0.000 | 0.000 | 0.000 | 0.000 | 0.000 | 186 | 2.19 |
| 12.0 | 0.004 | 0.003 | 0.000 | 0.586 | 0.000 | 0.000 | 0.000 | 0.000 | 0.001 | 0.000 | 0.000 | 0.000 | 0.000 | 393 | 4.63 |
| 12.2 | 0.006 | 0.004 | 0.000 | 0.884 | 0.000 | 0.000 | 0.000 | 0.000 | 0.001 | 0.000 | 0.000 | 0.000 | 0.000 | 457 | 5.39 |
| 12.4 | 0.002 | 0.001 | 0.000 | 0.258 | 0.000 | 0.000 | 0.000 | 0.000 | 0.000 | 0.000 | 0.000 | 0.000 | 0.000 | 292 | 3.44 |
| 12.6 | 0.000 | 0.000 | 0.000 | 0.015 | 0.000 | 0.000 | 0.000 | 0.000 | 0.000 | 0.000 | 0.000 | 0.000 | 0.000 | 102 | 1.21 |
| 17.4 | 0.013 | 0.000 | 0.000 | 0.000 | 0.000 | 0.000 | 0.000 | 0.001 | 0.000 | 0.000 | 0.000 | 0.000 | 0.000 | 105 | 2.21 |
| 17.6 | 0.163 | 0.000 | 0.000 | 0.000 | 0.000 | 0.000 | 0.001 | 0.014 | 0.003 | 0.004 | 0.000 | 0.000 | 0.000 | 326 | 6.85 |
| 17.8 | 0.592 | 0.001 | 0.000 | 0.001 | 0.000 | 0.001 | 0.004 | 0.050 | 0.015 | 0.015 | 0.000 | 0.000 | 0.000 | 635 | 13.3 |
| 18.0 | 0.800 | 0.001 | 0.000 | 0.002 | 0.000 | 0.001 | 0.006 | 0.060 | 0.031 | 0.018 | 0.000 | 0.000 | 0.001 | 838 | 17.4 |
| 18.2 | 0.679 | 0.001 | 0.000 | 0.001 | 0.000 | 0.001 | 0.006 | 0.038 | 0.045 | 0.011 | 0.000 | 0.000 | 0.000 | 867 | 17.8 |
| 18.4 | 0.680 | 0.001 | 0.000 | 0.001 | 0.000 | 0.001 | 0.009 | 0.026 | 0.059 | 0.008 | 0.000 | 0.000 | 0.000 | 814 | 16.5 |
| 18.6 | 0.607 | 0.001 | 0.000 | 0.001 | 0.000 | 0.001 | 0.016 | 0.016 | 0.050 | 0.005 | 0.000 | 0.000 | 0.000 | 711 | 14.6 |
| 18.8 | 0.481 | 0.000 | 0.000 | 0.002 | 0.001 | 0.001 | 0.024 | 0.009 | 0.028 | 0.004 | 0.000 | 0.000 | 0.000 | 537 | 11.2 |
| 19.0 | 0.229 | 0.000 | 0.000 | 0.001 | 0.001 | 0.001 | 0.015 | 0.003 | 0.009 | 0.002 | 0.000 | 0.000 | 0.000 | 313 | 6.7 |
| 19.2 | 0.040 | 0.000 | 0.000 | 0.000 | 0.000 | 0.000 | 0.003 | 0.000 | 0.001 | 0.000 | 0.000 | 0.000 | 0.000 | 126 | 2.75 |
| 19.4 | 0.002 | 0.000 | 0.000 | 0.000 | 0.000 | 0.000 | 0.000 | 0.000 | 0.000 | 0.000 | 0.000 | 0.000 | 0.000 | 32.6 | 0.717 |
| 25.0 | 0.000 | 0.000 | 0.000 | 0.000 | 0.001 | 0.000 | 0.000 | 0.000 | 0.000 | 0.000 | 0.000 | 0.000 | 0.000 | 49.3 | 3.06 |
| 25.2 | 0.000 | 0.000 | 0.000 | 0.000 | 0.046 | 0.000 | 0.000 | 0.000 | 0.000 | 0.000 | 0.000 | 0.000 | 0.000 | 167 | 10.3 |
| 25.4 | 0.000 | 0.000 | 0.000 | 0.000 | 0.261 | 0.000 | 0.000 | 0.000 | 0.000 | 0.000 | 0.000 | 0.000 | 0.000 | 307 | 19 |
| 25.6 | 0.000 | 0.000 | 0.000 | 0.000 | 0.260 | 0.000 | 0.000 | 0.000 | 0.000 | 0.000 | 0.000 | 0.000 | 0.000 | 306 | 19 |
| 25.8 | 0.000 | 0.000 | 0.000 | 0.000 | 0.045 | 0.000 | 0.000 | 0.000 | 0.000 | 0.000 | 0.000 | 0.000 | 0.000 | 166 | 10.3 |
| 26.0 | 0.000 | 0.000 | 0.000 | 0.000 | 0.001 | 0.000 | 0.000 | 0.000 | 0.000 | 0.000 | 0.000 | 0.000 | 0.000 | 48.7 | 3.02 |
| 29.0 | 0.000 | 0.000 | 0.022 | 0.000 | 0.000 | 0.000 | 0.000 | 0.000 | 0.000 | 0.000 | 0.000 | 0.000 | 0.000 | 144 | 5.71 |
| 29.2 | 0.000 | 0.000 | 0.198 | 0.000 | 0.000 | 0.000 | 0.000 | 0.000 | 0.000 | 0.000 | 0.000 | 0.000 | 0.000 | 312 | 12.4 |
| 29.4 | 0.000 | 0.000 | 0.315 | 0.000 | 0.000 | 0.000 | 0.000 | 0.000 | 0.000 | 0.000 | 0.000 | 0.000 | 0.000 | 368 | 14.6 |
| 29.6 | 0.000 | 0.000 | 0.089 | 0.000 | 0.000 | 0.000 | 0.000 | 0.000 | 0.000 | 0.000 | 0.000 | 0.000 | 0.000 | 235 | 9.36 |
| 29.8 | 0.000 | 0.000 | 0.004 | 0.000 | 0.000 | 0.000 | 0.000 | 0.000 | 0.000 | 0.000 | 0.000 | 0.000 | 0.000 | 81.9 | 3.26 |
| 32.4 | 0.000 | 0.000 | 0.000 | 0.000 | 0.000 | 0.000 | 0.000 | 0.020 | 0.000 | 0.000 | 0.000 | 0.000 | 0.000 | 605 | 20.7 |
| 32.6 | 0.004 | 0.003 | 0.000 | 0.000 | 0.000 | 0.000 | 0.000 | 0.401 | 0.000 | 0.000 | 0.000 | 0.000 | 0.000 | 2030 | 69.3 |
| 32.8 | 0.025 | 0.014 | 0.000 | 0.000 | 0.000 | 0.000 | 0.000 | 1.967 | 0.000 | 0.000 | 0.000 | 0.000 | 0.000 | 3870 | 132 |
| 33.0 | 0.040 | 0.016 | 0.000 | 0.000 | 0.000 | 0.000 | 0.000 | 2.450 | 0.001 | 0.001 | 0.000 | 0.000 | 0.000 | 4220 | 144 |
| 33.2 | 0.014 | 0.005 | 0.000 | 0.000 | 0.000 | 0.000 | 0.000 | 0.741 | 0.000 | 0.000 | 0.000 | 0.000 | 0.000 | 2610 | 89.3 |
| 33.4 | 0.001 | 0.000 | 0.000 | 0.000 | 0.000 | 0.000 | 0.000 | 0.050 | 0.000 | 0.000 | 0.000 | 0.000 | 0.000 | 916 | 31.3 |
| 33.6 | 0.000 | 0.000 | 0.000 | 0.000 | 0.000 | 0.000 | 0.000 | 0.001 | 0.000 | 0.000 | 0.000 | 0.000 | 0.000 | 181 | 6.18 |

The peaks at 1.5 keV are below. A peak's place in LAK is the energy that has the same share of the electrons above it.

| Phase | Binding energy (eV) | In LAK (eV) | Height (b/eV per atom) | Made of |
| --- | --- | --- | --- | --- |
| F2-230 | 0.6 ± <0.1 | 0.6 | 55.9 | Tl s 74%, Nb d 11% |
| F2-230 | 3.8 ± <0.1 | 3.8 | 224 | Nb d 45%, Nb p 17%, O p 15% |
| F2-230 | 5.7 ± <0.1 | 5.7 | 190 | Nb d 62%, O p 11% |
| F2-230 | 9.6 ± 0.1 | 9.7 | 3630 | Tl d 90% |
| F2-230 | 12.2 ± 0.2 | 12.4 | 457 | K p 99% |
| F2-230 | 18.1 ± 0.5 | 18.6 | 870 | O s 88% |
| F2-230 | 25.5 ± 0.1 | 25.6 | 331 | Rb s 100% |
| F2-230 | 29.4 ± 0.5 | 29.9 | 368 | K s 100% |
| F2-230 | 32.9 ± 0.3 | 33.2 | 4330 | Nb p 99% |

### KNbO3, a competing phase

In r²SCAN, on a 7×7×7 mesh, the highest filled level is at 4.4753 eV. The settings and the last cycles are below, and then, as a sample of VASP's projections, those of the highest filled band at the first k-point. The atoms are 3 O, 1 K, 1 Nb, in that order.

```
ENCUT = 500
ISMEAR = 0
SIGMA = 0.03
METAGGA = R2SCAN
LORBIT = 1
RWIGS = 0.85 1.45 1.45

       N       E                     dE             d eps       ncg     rms          rms(c)
DAV:   6    -0.665893472004E+02    0.77356E-04   -0.44024E-04  3832   0.195E-01    0.774E-02
DAV:   7    -0.665893478485E+02   -0.64805E-06   -0.22916E-05  3568   0.542E-02
   1 F= -.66589348E+02 E0= -.66589348E+02  d E =-.330235E-18

band    20 # energy    3.58385300 # occ.  2.00000000
ion      s     py     pz     px    dxy    dyz    dz2    dxz  x2-y2  fy3x2   fxyz   fyz2    fz3   fxz2   fzx2    fx3    tot
    1  0.002  0.015  0.000  0.277  0.000  0.000  0.000  0.000  0.000  0.000  0.000  0.000  0.000  0.000  0.000  0.000  0.294
    2  0.002  0.015  0.000  0.277  0.000  0.000  0.000  0.000  0.000  0.000  0.000  0.000  0.000  0.000  0.000  0.000  0.294
    3  0.000  0.000  0.000  0.098  0.000  0.000  0.000  0.000  0.000  0.000  0.000  0.000  0.000  0.000  0.000  0.000  0.099
    4  0.000  0.000  0.000  0.008  0.000  0.000  0.000  0.000  0.000  0.000  0.000  0.000  0.000  0.000  0.000  0.000  0.009
    5  0.000  0.000  0.000  0.022  0.058  0.000  0.000  0.008  0.000  0.000  0.049  0.000  0.000  0.018  0.000  0.000  0.155
tot    0.004  0.030  0.000  0.682  0.058  0.000  0.000  0.009  0.000  0.000  0.049  0.000  0.000  0.018  0.000  0.000  0.852
```

In LAK, on a 7×7×7 mesh, the highest filled level is at 4.6274 eV. The settings and the last cycles are below, and then, as a sample of VASP's projections, those of the highest filled band at the first k-point. The atoms are 3 O, 1 K, 1 Nb, in that order.

```
ENCUT = 500
ISMEAR = 0
SIGMA = 0.03
METAGGA = LAK
LORBIT = 1
RWIGS = 0.85 1.45 1.45

       N       E                     dE             d eps       ncg     rms          rms(c)
DAV:   8    -0.146204754512E+02    0.59464E-05   -0.51607E-05  3812   0.736E-02    0.115E-02
DAV:   9    -0.146204732892E+02    0.21620E-05   -0.15353E-06  2096   0.162E-02
   1 F= -.14620473E+02 E0= -.14620473E+02  d E =-.410113E-16

band    20 # energy    3.70257202 # occ.  2.00000000
ion      s     py     pz     px    dxy    dyz    dz2    dxz  x2-y2  fy3x2   fxyz   fyz2    fz3   fxz2   fzx2    fx3    tot
    1  0.002  0.013  0.000  0.273  0.000  0.000  0.000  0.000  0.000  0.000  0.000  0.000  0.000  0.000  0.000  0.000  0.290
    2  0.002  0.013  0.000  0.273  0.000  0.000  0.000  0.000  0.000  0.000  0.000  0.000  0.000  0.000  0.000  0.000  0.290
    3  0.000  0.000  0.000  0.104  0.000  0.000  0.000  0.000  0.000  0.000  0.000  0.000  0.000  0.000  0.000  0.000  0.105
    4  0.000  0.000  0.000  0.009  0.000  0.000  0.000  0.000  0.000  0.000  0.000  0.000  0.000  0.000  0.000  0.000  0.009
    5  0.000  0.000  0.000  0.020  0.057  0.000  0.000  0.009  0.000  0.000  0.049  0.000  0.000  0.018  0.000  0.000  0.152
tot    0.004  0.027  0.001  0.680  0.057  0.000  0.000  0.010  0.000  0.000  0.049  0.000  0.000  0.018  0.000  0.000  0.846
```

The filled states of r²SCAN, per eV and atom, summed from VASP's projections with a Gaussian of standard deviation 0.15 eV, and the two spectra in barns per eV and atom, are below. Rows with next to no filled states are left out.

| Binding energy (eV) | O s | O p | K s | K p | K d | Nb s | Nb p | Nb d | Nb f | At 1.5 keV | At 6 keV |
| --- | --- | --- | --- | --- | --- | --- | --- | --- | --- | --- | --- |
| -0.4 | 0.000 | 0.002 | 0.000 | 0.000 | 0.000 | 0.000 | 0.000 | 0.000 | 0.000 | 2.22 | 0.0122 |
| -0.2 | 0.000 | 0.048 | 0.000 | 0.000 | 0.000 | 0.000 | 0.000 | 0.000 | 0.001 | 7.69 | 0.0441 |
| 0.0 | 0.000 | 0.200 | 0.000 | 0.000 | 0.001 | 0.000 | 0.000 | 0.000 | 0.002 | 17.5 | 0.108 |
| 0.2 | 0.000 | 0.319 | 0.000 | 0.001 | 0.002 | 0.000 | 0.001 | 0.002 | 0.005 | 29.3 | 0.201 |
| 0.4 | 0.001 | 0.463 | 0.000 | 0.001 | 0.003 | 0.000 | 0.002 | 0.003 | 0.009 | 40.5 | 0.326 |
| 0.6 | 0.001 | 0.356 | 0.000 | 0.001 | 0.003 | 0.000 | 0.002 | 0.004 | 0.010 | 57.5 | 0.584 |
| 0.8 | 0.002 | 0.611 | 0.000 | 0.005 | 0.005 | 0.002 | 0.009 | 0.016 | 0.030 | 90.2 | 1.09 |
| 1.0 | 0.004 | 1.034 | 0.001 | 0.010 | 0.009 | 0.003 | 0.020 | 0.034 | 0.054 | 120 | 1.6 |
| 1.2 | 0.003 | 0.687 | 0.001 | 0.009 | 0.005 | 0.003 | 0.022 | 0.029 | 0.037 | 121 | 1.78 |
| 1.4 | 0.002 | 0.454 | 0.001 | 0.007 | 0.003 | 0.003 | 0.020 | 0.024 | 0.023 | 107 | 1.78 |
| 1.6 | 0.003 | 0.391 | 0.002 | 0.005 | 0.004 | 0.005 | 0.019 | 0.028 | 0.018 | 104 | 1.96 |
| 1.8 | 0.002 | 0.353 | 0.001 | 0.003 | 0.003 | 0.010 | 0.027 | 0.037 | 0.016 | 116 | 2.38 |
| 2.0 | 0.002 | 0.383 | 0.001 | 0.003 | 0.003 | 0.011 | 0.039 | 0.048 | 0.016 | 131 | 2.73 |
| 2.2 | 0.001 | 0.330 | 0.000 | 0.005 | 0.003 | 0.005 | 0.036 | 0.055 | 0.010 | 147 | 2.85 |
| 2.4 | 0.001 | 0.390 | 0.001 | 0.007 | 0.005 | 0.004 | 0.038 | 0.089 | 0.010 | 168 | 2.96 |
| 2.6 | 0.001 | 0.435 | 0.001 | 0.009 | 0.006 | 0.005 | 0.034 | 0.123 | 0.010 | 190 | 3.09 |
| 2.8 | 0.002 | 0.433 | 0.001 | 0.012 | 0.005 | 0.008 | 0.028 | 0.136 | 0.009 | 204 | 3.16 |
| 3.0 | 0.002 | 0.447 | 0.002 | 0.015 | 0.005 | 0.011 | 0.025 | 0.149 | 0.010 | 205 | 3.11 |
| 3.2 | 0.002 | 0.404 | 0.002 | 0.015 | 0.004 | 0.012 | 0.017 | 0.142 | 0.008 | 188 | 2.84 |
| 3.4 | 0.002 | 0.281 | 0.002 | 0.012 | 0.002 | 0.010 | 0.010 | 0.103 | 0.005 | 166 | 2.6 |
| 3.6 | 0.002 | 0.267 | 0.002 | 0.010 | 0.002 | 0.015 | 0.011 | 0.099 | 0.005 | 166 | 2.79 |
| 3.8 | 0.003 | 0.335 | 0.003 | 0.010 | 0.002 | 0.024 | 0.017 | 0.129 | 0.006 | 186 | 3.24 |
| 4.0 | 0.003 | 0.385 | 0.003 | 0.008 | 0.002 | 0.023 | 0.021 | 0.172 | 0.007 | 189 | 3.24 |
| 4.2 | 0.002 | 0.251 | 0.002 | 0.004 | 0.001 | 0.012 | 0.012 | 0.122 | 0.005 | 150 | 2.52 |
| 4.4 | 0.001 | 0.097 | 0.001 | 0.001 | 0.000 | 0.007 | 0.004 | 0.049 | 0.002 | 107 | 1.85 |
| 4.6 | 0.000 | 0.113 | 0.000 | 0.001 | 0.000 | 0.018 | 0.002 | 0.055 | 0.001 | 111 | 1.93 |
| 4.8 | 0.001 | 0.243 | 0.000 | 0.001 | 0.000 | 0.024 | 0.004 | 0.152 | 0.002 | 152 | 2.38 |
| 5.0 | 0.001 | 0.308 | 0.000 | 0.001 | 0.000 | 0.018 | 0.005 | 0.220 | 0.003 | 162 | 2.25 |
| 5.2 | 0.001 | 0.133 | 0.000 | 0.000 | 0.000 | 0.004 | 0.002 | 0.104 | 0.001 | 109 | 1.37 |
| 5.4 | 0.000 | 0.016 | 0.000 | 0.000 | 0.000 | 0.000 | 0.000 | 0.013 | 0.000 | 44.3 | 0.512 |
| 5.6 | 0.000 | 0.000 | 0.000 | 0.000 | 0.000 | 0.000 | 0.000 | 0.000 | 0.000 | 10.5 | 0.113 |
| 10.6 | 0.000 | 0.000 | 0.000 | 0.027 | 0.000 | 0.000 | 0.000 | 0.000 | 0.000 | 239 | 2.82 |
| 10.8 | 0.005 | 0.002 | 0.000 | 0.546 | 0.000 | 0.000 | 0.000 | 0.001 | 0.000 | 741 | 8.73 |
| 11.0 | 0.019 | 0.010 | 0.000 | 2.267 | 0.000 | 0.000 | 0.001 | 0.004 | 0.001 | 1290 | 15.1 |
| 11.2 | 0.015 | 0.012 | 0.000 | 2.101 | 0.000 | 0.000 | 0.000 | 0.004 | 0.001 | 1260 | 14.8 |
| 11.4 | 0.003 | 0.004 | 0.000 | 0.485 | 0.000 | 0.000 | 0.000 | 0.001 | 0.000 | 696 | 8.19 |
| 11.6 | 0.000 | 0.000 | 0.000 | 0.030 | 0.000 | 0.000 | 0.000 | 0.000 | 0.000 | 220 | 2.59 |
| 16.2 | 0.001 | 0.000 | 0.000 | 0.000 | 0.000 | 0.000 | 0.000 | 0.000 | 0.000 | 53.6 | 1.13 |
| 16.4 | 0.053 | 0.000 | 0.000 | 0.000 | 0.000 | 0.000 | 0.005 | 0.001 | 0.002 | 213 | 4.47 |
| 16.6 | 0.432 | 0.000 | 0.000 | 0.003 | 0.000 | 0.002 | 0.040 | 0.007 | 0.012 | 488 | 10.2 |
| 16.8 | 0.691 | 0.001 | 0.001 | 0.005 | 0.001 | 0.003 | 0.062 | 0.016 | 0.019 | 713 | 14.8 |
| 17.0 | 0.641 | 0.001 | 0.000 | 0.004 | 0.000 | 0.005 | 0.043 | 0.034 | 0.013 | 782 | 16.1 |
| 17.2 | 0.616 | 0.001 | 0.000 | 0.003 | 0.000 | 0.007 | 0.033 | 0.043 | 0.010 | 755 | 15.3 |
| 17.4 | 0.542 | 0.001 | 0.000 | 0.002 | 0.000 | 0.007 | 0.016 | 0.054 | 0.005 | 711 | 14.3 |
| 17.6 | 0.596 | 0.001 | 0.000 | 0.004 | 0.001 | 0.018 | 0.012 | 0.053 | 0.004 | 651 | 13.3 |
| 17.8 | 0.465 | 0.000 | 0.001 | 0.005 | 0.000 | 0.026 | 0.007 | 0.027 | 0.003 | 508 | 10.6 |
| 18.0 | 0.210 | 0.000 | 0.001 | 0.003 | 0.000 | 0.015 | 0.002 | 0.009 | 0.001 | 295 | 6.27 |
| 18.2 | 0.031 | 0.000 | 0.000 | 0.000 | 0.000 | 0.002 | 0.000 | 0.001 | 0.000 | 115 | 2.49 |
| 18.4 | 0.001 | 0.000 | 0.000 | 0.000 | 0.000 | 0.000 | 0.000 | 0.000 | 0.000 | 28.2 | 0.615 |
| 27.8 | 0.000 | 0.000 | 0.004 | 0.000 | 0.000 | 0.000 | 0.000 | 0.000 | 0.000 | 171 | 6.79 |
| 28.0 | 0.000 | 0.000 | 0.146 | 0.000 | 0.000 | 0.000 | 0.000 | 0.000 | 0.000 | 576 | 22.9 |
| 28.2 | 0.000 | 0.000 | 0.819 | 0.000 | 0.000 | 0.000 | 0.001 | 0.000 | 0.000 | 1050 | 41.8 |
| 28.4 | 0.000 | 0.000 | 0.785 | 0.000 | 0.000 | 0.000 | 0.001 | 0.000 | 0.000 | 1040 | 41.2 |
| 28.6 | 0.000 | 0.000 | 0.128 | 0.000 | 0.000 | 0.000 | 0.000 | 0.000 | 0.000 | 551 | 21.9 |
| 28.8 | 0.000 | 0.000 | 0.004 | 0.000 | 0.000 | 0.000 | 0.000 | 0.000 | 0.000 | 159 | 6.31 |
| 31.2 | 0.000 | 0.000 | 0.000 | 0.000 | 0.000 | 0.000 | 0.002 | 0.000 | 0.000 | 283 | 9.68 |
| 31.4 | 0.001 | 0.001 | 0.000 | 0.000 | 0.000 | 0.000 | 0.102 | 0.000 | 0.000 | 1270 | 43.6 |
| 31.6 | 0.013 | 0.010 | 0.000 | 0.000 | 0.000 | 0.000 | 1.166 | 0.000 | 0.000 | 3190 | 109 |
| 31.8 | 0.041 | 0.020 | 0.000 | 0.000 | 0.000 | 0.000 | 2.778 | 0.001 | 0.001 | 4440 | 152 |
| 32.0 | 0.026 | 0.008 | 0.000 | 0.000 | 0.000 | 0.000 | 1.424 | 0.000 | 0.001 | 3440 | 118 |
| 32.2 | 0.003 | 0.001 | 0.000 | 0.000 | 0.000 | 0.000 | 0.152 | 0.000 | 0.000 | 1490 | 50.8 |
| 32.4 | 0.000 | 0.000 | 0.000 | 0.000 | 0.000 | 0.000 | 0.003 | 0.000 | 0.000 | 356 | 12.2 |

The peaks at 1.5 keV are below. A peak's place in LAK is the energy that has the same share of the electrons above it.

| Phase | Binding energy (eV) | In LAK (eV) | Height (b/eV per atom) | Made of |
| --- | --- | --- | --- | --- |
| KNbO3 | 1.1 ± <0.1 | 1.1 | 124 | O p 50%, Nb p 21%, Nb d 18% |
| KNbO3 | 2.9 ± <0.1 | 2.9 | 206 | Nb d 54%, Nb p 18%, O p 17% |
| KNbO3 | 3.9 ± <0.1 | 3.9 | 192 | Nb d 58%, O p 14%, Nb p 12% |
| KNbO3 | 4.9 ± <0.1 | 4.9 | 165 | Nb d 75%, O p 11% |
| KNbO3 | 11.1 ± 0.3 | 11.4 | 1360 | K p 99% |
| KNbO3 | 17.0 ± 0.5 | 17.5 | 782 | O s 88% |
| KNbO3 | 28.3 ± 0.6 | 28.9 | 1130 | K s 100% |
| KNbO3 | 31.8 ± 0.3 | 32.1 | 4440 | Nb p 99% |

### RbNbO3, a competing phase

In r²SCAN, on a 6×4×4 mesh, the highest filled level is at 1.7942 eV. The settings and the last cycles are below, and then, as a sample of VASP's projections, those of the highest filled band at the first k-point. The atoms are 12 O, 4 Rb, 4 Nb, in that order.

```
ENCUT = 500
ISMEAR = 0
SIGMA = 0.03
METAGGA = R2SCAN
LORBIT = 1
RWIGS = 0.85 1.45 1.45

       N       E                     dE             d eps       ncg     rms          rms(c)
DAV:   8    -0.296117536828E+03   -0.35452E-04   -0.28510E-04 15000   0.106E-01    0.281E-01
DAV:   9    -0.296117530048E+03    0.67808E-05   -0.71323E-05  9744   0.532E-02
   1 F= -.29611753E+03 E0= -.29611753E+03  d E =-.441528E-12

band    80 # energy    1.78856607 # occ.  2.00000000
ion      s     py     pz     px    dxy    dyz    dz2    dxz  x2-y2  fy3x2   fxyz   fyz2    fz3   fxz2   fzx2    fx3    tot
    1  0.000  0.000  0.000  0.016  0.000  0.000  0.000  0.000  0.000  0.000  0.000  0.000  0.000  0.000  0.000  0.000  0.016
    2  0.000  0.000  0.000  0.016  0.000  0.000  0.000  0.000  0.000  0.000  0.000  0.000  0.000  0.000  0.000  0.000  0.016
    3  0.000  0.000  0.000  0.010  0.000  0.000  0.000  0.000  0.000  0.000  0.000  0.000  0.000  0.000  0.000  0.000  0.010
    4  0.000  0.000  0.000  0.010  0.000  0.000  0.000  0.000  0.000  0.000  0.000  0.000  0.000  0.000  0.000  0.000  0.010
    5  0.000  0.001  0.016  0.035  0.000  0.000  0.000  0.000  0.000  0.000  0.000  0.000  0.000  0.000  0.000  0.000  0.053
    6  0.000  0.001  0.016  0.035  0.000  0.000  0.000  0.000  0.000  0.000  0.000  0.000  0.000  0.000  0.000  0.000  0.053
    7  0.000  0.041  0.001  0.076  0.000  0.000  0.000  0.000  0.000  0.000  0.000  0.000  0.000  0.000  0.000  0.000  0.119
    8  0.000  0.041  0.001  0.076  0.000  0.000  0.000  0.000  0.000  0.000  0.000  0.000  0.000  0.000  0.000  0.000  0.119
    9  0.000  0.040  0.002  0.083  0.000  0.000  0.000  0.000  0.000  0.000  0.000  0.000  0.000  0.000  0.000  0.000  0.126
   10  0.000  0.040  0.002  0.083  0.000  0.000  0.000  0.000  0.000  0.000  0.000  0.000  0.000  0.000  0.000  0.000  0.126
   11  0.000  0.001  0.024  0.000  0.000  0.000  0.000  0.000  0.000  0.000  0.000  0.000  0.000  0.000  0.000  0.000  0.025
   12  0.000  0.001  0.024  0.000  0.000  0.000  0.000  0.000  0.000  0.000  0.000  0.000  0.000  0.000  0.000  0.000  0.025
   13 -0.000  0.000  0.000  0.001  0.000  0.000  0.000  0.000  0.000  0.000  0.000  0.000  0.000  0.000  0.000  0.000  0.002
   14 -0.000  0.000  0.003  0.001  0.000  0.000  0.000  0.000  0.000  0.000  0.000  0.000  0.000  0.000  0.000  0.000  0.004
   15  0.000  0.000  0.000  0.000  0.000  0.000  0.000  0.000  0.000  0.000  0.000  0.000  0.000  0.000  0.000  0.000  0.001
   16  0.000  0.000  0.000  0.000  0.000  0.000  0.000  0.000  0.000  0.000  0.000  0.000  0.000  0.000  0.000  0.000  0.001
   17  0.001  0.000  0.004  0.002  0.002  0.000  0.000  0.000  0.001  0.002  0.001  0.000  0.000  0.000  0.000  0.000  0.013
   18  0.001  0.000  0.004  0.002  0.002  0.000  0.000  0.000  0.001  0.002  0.001  0.000  0.000  0.000  0.000  0.000  0.013
   19  0.000  0.000  0.003  0.001  0.001  0.001  0.000  0.000  0.000  0.002  0.001  0.000  0.000  0.000  0.000  0.000  0.011
   20  0.000  0.000  0.003  0.001  0.001  0.001  0.000  0.000  0.000  0.002  0.001  0.000  0.000  0.000  0.000  0.000  0.011
tot    0.003  0.169  0.103  0.450  0.006  0.003  0.001  0.001  0.003  0.007  0.003  0.001  0.001  0.000  0.001  0.000  0.753
```

In LAK, on a 6×4×4 mesh, the highest filled level is at 1.8654 eV. The settings and the last cycles are below, and then, as a sample of VASP's projections, those of the highest filled band at the first k-point. The atoms are 12 O, 4 Rb, 4 Nb, in that order.

```
ENCUT = 500
ISMEAR = 0
SIGMA = 0.03
METAGGA = LAK
LORBIT = 1
RWIGS = 0.85 1.45 1.45

       N       E                     dE             d eps       ncg     rms          rms(c)
DAV:   9     0.131704411726E+02   -0.37944E-04   -0.11311E-04  8976   0.618E-02    0.427E-02
DAV:  10     0.131704516820E+02    0.10509E-04   -0.91211E-05 11408   0.406E-02
   1 F= 0.13170452E+02 E0= 0.13170452E+02  d E =-.195012E-47

band    80 # energy    1.85991993 # occ.  2.00000000
ion      s     py     pz     px    dxy    dyz    dz2    dxz  x2-y2  fy3x2   fxyz   fyz2    fz3   fxz2   fzx2    fx3    tot
    1  0.000  0.000  0.000  0.014  0.000  0.000  0.000  0.000  0.000  0.000  0.000  0.000  0.000  0.000  0.000  0.000  0.015
    2  0.000  0.000  0.000  0.014  0.000  0.000  0.000  0.000  0.000  0.000  0.000  0.000  0.000  0.000  0.000  0.000  0.015
    3  0.000  0.000  0.000  0.010  0.000  0.000  0.000  0.000  0.000  0.000  0.000  0.000  0.000  0.000  0.000  0.000  0.010
    4  0.000  0.000  0.000  0.010  0.000  0.000  0.000  0.000  0.000  0.000  0.000  0.000  0.000  0.000  0.000  0.000  0.010
    5  0.000  0.002  0.018  0.039  0.000  0.000  0.000  0.000  0.000  0.000  0.000  0.000  0.000  0.000  0.000  0.000  0.058
    6  0.000  0.002  0.018  0.039  0.000  0.000  0.000  0.000  0.000  0.000  0.000  0.000  0.000  0.000  0.000  0.000  0.058
    7  0.000  0.041  0.001  0.074  0.000  0.000  0.000  0.000  0.000  0.000  0.000  0.000  0.000  0.000  0.000  0.000  0.116
    8  0.000  0.041  0.001  0.074  0.000  0.000  0.000  0.000  0.000  0.000  0.000  0.000  0.000  0.000  0.000  0.000  0.116
    9  0.000  0.041  0.002  0.080  0.000  0.000  0.000  0.000  0.000  0.000  0.000  0.000  0.000  0.000  0.000  0.000  0.124
   10  0.000  0.041  0.002  0.080  0.000  0.000  0.000  0.000  0.000  0.000  0.000  0.000  0.000  0.000  0.000  0.000  0.124
   11  0.000  0.001  0.024  0.000  0.000  0.000  0.000  0.000  0.000  0.000  0.000  0.000  0.000  0.000  0.000  0.000  0.025
   12  0.000  0.001  0.024  0.000  0.000  0.000  0.000  0.000  0.000  0.000  0.000  0.000  0.000  0.000  0.000  0.000  0.025
   13  0.000  0.000  0.000  0.001  0.000  0.000  0.000  0.000  0.000  0.000  0.000  0.000  0.000  0.000  0.000  0.000  0.002
   14  0.000  0.000  0.003  0.001  0.000  0.000  0.000  0.000  0.000  0.000  0.000  0.000  0.000  0.000  0.000  0.000  0.004
   15  0.000  0.000  0.000  0.000  0.000  0.000  0.000  0.000  0.000  0.000  0.000  0.000  0.000  0.000  0.000  0.000  0.001
   16  0.000  0.000  0.000  0.000  0.000  0.000  0.000  0.000  0.000  0.000  0.000  0.000  0.000  0.000  0.000  0.000  0.001
   17  0.001  0.000  0.003  0.002  0.002  0.000  0.000  0.000  0.001  0.002  0.001  0.000  0.000  0.000  0.000  0.000  0.012
   18  0.001  0.000  0.003  0.002  0.002  0.000  0.000  0.000  0.001  0.002  0.001  0.000  0.000  0.000  0.000  0.000  0.012
   19  0.000  0.000  0.003  0.001  0.001  0.001  0.000  0.000  0.000  0.002  0.001  0.000  0.001  0.000  0.000  0.000  0.011
   20  0.000  0.000  0.003  0.001  0.001  0.001  0.000  0.000  0.000  0.002  0.001  0.000  0.001  0.000  0.000  0.000  0.011
tot    0.003  0.173  0.104  0.442  0.006  0.003  0.002  0.001  0.003  0.006  0.003  0.001  0.001  0.000  0.001  0.000  0.749
```

The filled states of r²SCAN, per eV and atom, summed from VASP's projections with a Gaussian of standard deviation 0.15 eV, and the two spectra in barns per eV and atom, are below. Rows with next to no filled states are left out.

| Binding energy (eV) | O s | O p | Rb s | Rb p | Nb s | Nb p | Nb d | Nb f | At 1.5 keV | At 6 keV |
| --- | --- | --- | --- | --- | --- | --- | --- | --- | --- | --- |
| -0.4 | 0.000 | 0.001 | 0.000 | 0.000 | 0.000 | 0.000 | 0.000 | 0.000 | 4.15 | 0.0706 |
| -0.2 | 0.000 | 0.030 | 0.000 | 0.000 | 0.000 | 0.001 | 0.001 | 0.001 | 18.6 | 0.317 |
| 0.0 | 0.000 | 0.240 | 0.000 | 0.002 | 0.001 | 0.006 | 0.004 | 0.008 | 52.3 | 0.889 |
| 0.2 | 0.001 | 0.711 | 0.000 | 0.006 | 0.004 | 0.017 | 0.012 | 0.027 | 95.9 | 1.63 |
| 0.4 | 0.002 | 0.864 | 0.001 | 0.008 | 0.004 | 0.022 | 0.017 | 0.035 | 126 | 2.18 |
| 0.6 | 0.002 | 0.736 | 0.001 | 0.007 | 0.004 | 0.024 | 0.021 | 0.033 | 138 | 2.49 |
| 0.8 | 0.002 | 0.687 | 0.001 | 0.007 | 0.005 | 0.028 | 0.031 | 0.032 | 147 | 2.78 |
| 1.0 | 0.003 | 0.610 | 0.001 | 0.006 | 0.009 | 0.032 | 0.044 | 0.027 | 157 | 3.17 |
| 1.2 | 0.004 | 0.542 | 0.001 | 0.006 | 0.014 | 0.035 | 0.052 | 0.022 | 167 | 3.54 |
| 1.4 | 0.003 | 0.463 | 0.001 | 0.007 | 0.016 | 0.036 | 0.056 | 0.015 | 180 | 3.85 |
| 1.6 | 0.004 | 0.474 | 0.001 | 0.009 | 0.017 | 0.030 | 0.087 | 0.014 | 207 | 4.16 |
| 1.8 | 0.005 | 0.594 | 0.001 | 0.012 | 0.022 | 0.024 | 0.147 | 0.018 | 239 | 4.45 |
| 2.0 | 0.006 | 0.590 | 0.001 | 0.012 | 0.020 | 0.021 | 0.172 | 0.017 | 247 | 4.34 |
| 2.2 | 0.006 | 0.471 | 0.001 | 0.009 | 0.013 | 0.019 | 0.150 | 0.012 | 222 | 3.74 |
| 2.4 | 0.004 | 0.312 | 0.001 | 0.006 | 0.008 | 0.014 | 0.110 | 0.008 | 189 | 3.06 |
| 2.6 | 0.004 | 0.294 | 0.001 | 0.007 | 0.007 | 0.011 | 0.119 | 0.007 | 173 | 2.71 |
| 2.8 | 0.005 | 0.334 | 0.001 | 0.008 | 0.009 | 0.012 | 0.140 | 0.007 | 163 | 2.48 |
| 3.0 | 0.004 | 0.235 | 0.001 | 0.005 | 0.006 | 0.008 | 0.102 | 0.004 | 140 | 2.11 |
| 3.2 | 0.003 | 0.184 | 0.000 | 0.004 | 0.007 | 0.005 | 0.079 | 0.003 | 120 | 1.82 |
| 3.4 | 0.003 | 0.182 | 0.000 | 0.004 | 0.008 | 0.006 | 0.082 | 0.003 | 125 | 1.87 |
| 3.6 | 0.003 | 0.243 | 0.000 | 0.005 | 0.008 | 0.009 | 0.121 | 0.003 | 155 | 2.23 |
| 3.8 | 0.004 | 0.325 | 0.000 | 0.007 | 0.009 | 0.010 | 0.170 | 0.004 | 191 | 2.66 |
| 4.0 | 0.004 | 0.362 | 0.001 | 0.007 | 0.011 | 0.009 | 0.197 | 0.003 | 207 | 2.87 |
| 4.2 | 0.003 | 0.325 | 0.000 | 0.004 | 0.015 | 0.008 | 0.184 | 0.003 | 187 | 2.66 |
| 4.4 | 0.001 | 0.214 | 0.000 | 0.002 | 0.014 | 0.006 | 0.121 | 0.002 | 130 | 1.93 |
| 4.6 | 0.000 | 0.054 | 0.000 | 0.000 | 0.004 | 0.002 | 0.029 | 0.000 | 62.5 | 0.971 |
| 4.8 | 0.000 | 0.003 | 0.000 | 0.000 | 0.000 | 0.000 | 0.002 | 0.000 | 19.1 | 0.307 |
| 7.8 | 0.000 | 0.000 | 0.000 | 0.002 | 0.000 | 0.000 | 0.000 | 0.000 | 43.1 | 1.27 |
| 8.0 | 0.000 | 0.000 | 0.000 | 0.042 | 0.000 | 0.000 | 0.000 | 0.000 | 182 | 5.35 |
| 8.2 | 0.000 | 0.002 | 0.000 | 0.246 | 0.000 | 0.000 | 0.000 | 0.000 | 531 | 15.6 |
| 8.4 | 0.002 | 0.005 | 0.000 | 0.668 | 0.000 | 0.000 | 0.002 | 0.000 | 1120 | 32.9 |
| 8.6 | 0.006 | 0.013 | 0.000 | 1.455 | 0.000 | 0.001 | 0.004 | 0.000 | 1680 | 49.2 |
| 8.8 | 0.005 | 0.012 | 0.000 | 1.429 | 0.000 | 0.001 | 0.004 | 0.000 | 1730 | 50.9 |
| 9.0 | 0.003 | 0.006 | 0.000 | 0.870 | 0.000 | 0.000 | 0.002 | 0.000 | 1270 | 37.3 |
| 9.2 | 0.002 | 0.003 | 0.000 | 0.360 | 0.000 | 0.000 | 0.001 | 0.000 | 671 | 19.7 |
| 9.4 | 0.000 | 0.001 | 0.000 | 0.057 | 0.000 | 0.000 | 0.000 | 0.000 | 249 | 7.31 |
| 9.6 | 0.000 | 0.000 | 0.000 | 0.002 | 0.000 | 0.000 | 0.000 | 0.000 | 60.2 | 1.77 |
| 15.8 | 0.020 | 0.000 | 0.000 | 0.000 | 0.000 | 0.002 | 0.001 | 0.000 | 134 | 2.8 |
| 16.0 | 0.220 | 0.001 | 0.000 | 0.001 | 0.003 | 0.019 | 0.016 | 0.005 | 383 | 8.03 |
| 16.2 | 0.627 | 0.002 | 0.001 | 0.002 | 0.009 | 0.053 | 0.044 | 0.015 | 700 | 14.7 |
| 16.4 | 0.854 | 0.003 | 0.001 | 0.003 | 0.012 | 0.070 | 0.053 | 0.020 | 859 | 18 |
| 16.6 | 0.601 | 0.002 | 0.000 | 0.002 | 0.009 | 0.046 | 0.035 | 0.014 | 769 | 16.1 |
| 16.8 | 0.422 | 0.002 | 0.000 | 0.001 | 0.007 | 0.026 | 0.027 | 0.008 | 595 | 12.4 |
| 17.0 | 0.344 | 0.002 | 0.000 | 0.001 | 0.008 | 0.015 | 0.025 | 0.005 | 492 | 10.1 |
| 17.2 | 0.400 | 0.002 | 0.000 | 0.001 | 0.012 | 0.012 | 0.032 | 0.005 | 449 | 9.2 |
| 17.4 | 0.344 | 0.001 | 0.000 | 0.000 | 0.009 | 0.006 | 0.029 | 0.004 | 384 | 7.85 |
| 17.6 | 0.213 | 0.001 | 0.000 | 0.000 | 0.008 | 0.003 | 0.014 | 0.002 | 280 | 5.82 |
| 17.8 | 0.141 | 0.001 | 0.000 | 0.000 | 0.011 | 0.002 | 0.003 | 0.001 | 179 | 3.85 |
| 18.0 | 0.073 | 0.000 | 0.000 | 0.000 | 0.007 | 0.001 | 0.001 | 0.001 | 96.7 | 2.16 |
| 18.2 | 0.011 | 0.000 | 0.000 | 0.000 | 0.001 | 0.000 | 0.000 | 0.000 | 38.2 | 0.867 |
| 24.6 | 0.000 | 0.000 | 0.006 | 0.000 | 0.000 | 0.000 | 0.000 | 0.000 | 132 | 8.18 |
| 24.8 | 0.000 | 0.000 | 0.131 | 0.000 | 0.000 | 0.000 | 0.000 | 0.000 | 443 | 27.5 |
| 25.0 | 0.000 | 0.000 | 0.645 | 0.000 | 0.000 | 0.000 | 0.000 | 0.000 | 849 | 52.7 |
| 25.2 | 0.000 | 0.000 | 0.814 | 0.000 | 0.000 | 0.000 | 0.000 | 0.000 | 927 | 57.6 |
| 25.4 | 0.000 | 0.000 | 0.244 | 0.000 | 0.000 | 0.000 | 0.000 | 0.000 | 574 | 35.6 |
| 25.6 | 0.000 | 0.000 | 0.015 | 0.000 | 0.000 | 0.000 | 0.000 | 0.000 | 200 | 12.4 |
| 30.4 | 0.000 | 0.000 | 0.000 | 0.000 | 0.000 | 0.001 | 0.000 | 0.000 | 112 | 3.84 |
| 30.6 | 0.000 | 0.000 | 0.000 | 0.000 | 0.000 | 0.036 | 0.000 | 0.000 | 558 | 19.1 |
| 30.8 | 0.002 | 0.004 | 0.000 | 0.000 | 0.000 | 0.451 | 0.000 | 0.000 | 1660 | 56.6 |
| 31.0 | 0.015 | 0.011 | 0.000 | 0.000 | 0.000 | 1.412 | 0.000 | 0.000 | 3070 | 105 |
| 31.2 | 0.036 | 0.015 | 0.000 | 0.000 | 0.000 | 1.842 | 0.001 | 0.000 | 3740 | 128 |
| 31.4 | 0.036 | 0.014 | 0.000 | 0.000 | 0.000 | 1.394 | 0.001 | 0.001 | 3060 | 104 |
| 31.6 | 0.012 | 0.005 | 0.000 | 0.000 | 0.000 | 0.439 | 0.001 | 0.000 | 1640 | 56 |
| 31.8 | 0.001 | 0.000 | 0.000 | 0.000 | 0.000 | 0.036 | 0.000 | 0.000 | 552 | 18.8 |
| 32.0 | 0.000 | 0.000 | 0.000 | 0.000 | 0.000 | 0.001 | 0.000 | 0.000 | 111 | 3.79 |

The peaks at 1.5 keV are below. A peak's place in LAK is the energy that has the same share of the electrons above it.

| Phase | Binding energy (eV) | In LAK (eV) | Height (b/eV per atom) | Made of |
| --- | --- | --- | --- | --- |
| RbNbO3 | 1.9 ± <0.1 | 1.9 | 247 | Nb d 48%, O p 18%, Nb p 13%, Rb p 10% |
| RbNbO3 | 4.0 ± <0.1 | 4.0 | 207 | Nb d 70%, O p 13% |
| RbNbO3 | 8.7 ± 0.1 | 8.8 | 1780 | Rb p 99% |
| RbNbO3 | 16.4 ± 0.5 | 16.9 | 859 | O s 85% |
| RbNbO3 | 25.1 ± 0.1 | 25.2 | 952 | Rb s 100% |
| RbNbO3 | 31.2 ± 0.3 | 31.5 | 3740 | Nb p 99% |

### NbTlO3, a competing phase

In r²SCAN, on a 7×6×4 mesh, the highest filled level is at 2.9981 eV. The settings and the last cycles are below, and then, as a sample of VASP's projections, those of the highest filled band at the first k-point. The atoms are 6 O, 2 Nb, 2 Tl, in that order.

```
ENCUT = 500
ISMEAR = 0
SIGMA = 0.03
METAGGA = R2SCAN
LORBIT = 1
RWIGS = 0.85 1.45 1.45

       N       E                     dE             d eps       ncg     rms          rms(c)
DAV:   8    -0.217870385606E+03    0.10901E-04   -0.70502E-06  8360   0.305E-02    0.250E-02
DAV:   9    -0.217870387496E+03   -0.18905E-05   -0.42769E-06  8026   0.238E-02
   1 F= -.21787039E+03 E0= -.21787039E+03  d E =-.224274E-86

band    46 # energy    2.99809128 # occ.  2.00000000
ion      s     py     pz     px    dxy    dyz    dz2    dxz  x2-y2  fy3x2   fxyz   fyz2    fz3   fxz2   fzx2    fx3    tot
    1  0.001  0.000  0.010  0.051  0.000  0.000  0.000  0.000  0.000  0.000  0.000  0.000  0.000  0.000  0.000  0.000  0.062
    2  0.001  0.039  0.010  0.012  0.000  0.000  0.000  0.000  0.000  0.000  0.000  0.000  0.000  0.000  0.000  0.000  0.062
    3  0.001  0.000  0.010  0.050  0.000  0.000  0.000  0.000  0.000  0.000  0.000  0.000  0.000  0.000  0.000  0.000  0.062
    4  0.001  0.037  0.010  0.014  0.000  0.000  0.000  0.000  0.000  0.000  0.000  0.000  0.000  0.000  0.000  0.000  0.062
    5  0.001  0.039  0.010  0.012  0.000  0.000  0.000  0.000  0.000  0.000  0.000  0.000  0.000  0.000  0.000  0.000  0.062
    6  0.001  0.037  0.010  0.014  0.000  0.000  0.000  0.000  0.000  0.000  0.000  0.000  0.000  0.000  0.000  0.000  0.062
    7  0.000  0.000  0.005  0.000  0.000  0.000  0.013  0.000  0.000  0.001  0.000  0.000  0.002  0.000  0.000  0.000  0.022
    8  0.000  0.000  0.005  0.000  0.000  0.000  0.013  0.000  0.000  0.001  0.000  0.000  0.002  0.000  0.000  0.000  0.022
    9  0.186  0.000  0.004  0.000  0.000  0.000  0.000  0.000  0.000  0.000  0.000  0.000  0.000  0.000  0.000  0.000  0.192
   10  0.186  0.000  0.004  0.000  0.000  0.000  0.000  0.000  0.000  0.000  0.000  0.000  0.000  0.000  0.000  0.000  0.192
tot    0.378  0.152  0.081  0.152  0.000  0.000  0.027  0.000  0.000  0.002  0.000  0.000  0.005  0.000  0.000  0.001  0.799
```

In LAK, on a 7×6×4 mesh, the highest filled level is at 3.1315 eV. The settings and the last cycles are below, and then, as a sample of VASP's projections, those of the highest filled band at the first k-point. The atoms are 6 O, 2 Nb, 2 Tl, in that order.

```
ENCUT = 500
ISMEAR = 0
SIGMA = 0.03
METAGGA = LAK
LORBIT = 1
RWIGS = 0.85 1.45 1.45

       N       E                     dE             d eps       ncg     rms          rms(c)
DAV:   9     0.869319434201E+02   -0.10604E-04   -0.19888E-05  8597   0.631E-02    0.207E-02
DAV:  10     0.869319531199E+02    0.96998E-05   -0.10431E-05  7896   0.335E-02
   1 F= 0.86931953E+02 E0= 0.86931953E+02  d E =-.757756E-12

band    46 # energy    3.13152264 # occ.  2.00000000
ion      s     py     pz     px    dxy    dyz    dz2    dxz  x2-y2  fy3x2   fxyz   fyz2    fz3   fxz2   fzx2    fx3    tot
    1  0.001  0.000  0.010  0.050  0.000  0.000  0.000  0.000  0.000  0.000  0.000  0.000  0.000  0.000  0.000  0.000  0.062
    2  0.001  0.039  0.010  0.012  0.000  0.000  0.000  0.000  0.000  0.000  0.000  0.000  0.000  0.000  0.000  0.000  0.062
    3  0.001  0.000  0.010  0.050  0.000  0.000  0.000  0.000  0.000  0.000  0.000  0.000  0.000  0.000  0.000  0.000  0.062
    4  0.001  0.037  0.010  0.014  0.000  0.000  0.000  0.000  0.000  0.000  0.000  0.000  0.000  0.000  0.000  0.000  0.062
    5  0.001  0.039  0.010  0.012  0.000  0.000  0.000  0.000  0.000  0.000  0.000  0.000  0.000  0.000  0.000  0.000  0.062
    6  0.001  0.037  0.010  0.014  0.000  0.000  0.000  0.000  0.000  0.000  0.000  0.000  0.000  0.000  0.000  0.000  0.062
    7  0.000  0.000  0.005  0.000  0.000  0.000  0.013  0.000  0.000  0.001  0.000  0.000  0.002  0.000  0.000  0.000  0.021
    8  0.000  0.000  0.005  0.000  0.000  0.000  0.013  0.000  0.000  0.001  0.000  0.000  0.002  0.000  0.000  0.000  0.021
    9  0.187  0.000  0.004  0.000  0.000  0.000  0.000  0.000  0.000  0.000  0.000  0.000  0.000  0.000  0.000  0.000  0.193
   10  0.187  0.000  0.004  0.000  0.000  0.000  0.000  0.000  0.000  0.000  0.000  0.000  0.000  0.000  0.000  0.000  0.193
tot    0.380  0.151  0.079  0.151  0.000  0.000  0.026  0.000  0.000  0.002  0.000  0.000  0.005  0.000  0.000  0.001  0.797
```

The filled states of r²SCAN, per eV and atom, summed from VASP's projections with a Gaussian of standard deviation 0.15 eV, and the two spectra in barns per eV and atom, are below. Rows with next to no filled states are left out.

| Binding energy (eV) | O s | O p | Nb s | Nb p | Nb d | Nb f | Tl s | Tl p | Tl d | At 1.5 keV | At 6 keV |
| --- | --- | --- | --- | --- | --- | --- | --- | --- | --- | --- | --- |
| -0.2 | 0.000 | 0.001 | 0.000 | 0.000 | 0.000 | 0.000 | 0.001 | 0.000 | 0.000 | 3.31 | 0.216 |
| 0.0 | 0.000 | 0.006 | 0.000 | 0.000 | 0.000 | 0.000 | 0.006 | 0.000 | 0.000 | 10.1 | 0.657 |
| 0.2 | 0.000 | 0.019 | 0.000 | 0.001 | 0.002 | 0.001 | 0.020 | 0.001 | 0.000 | 21.5 | 1.38 |
| 0.4 | 0.001 | 0.031 | 0.000 | 0.001 | 0.003 | 0.001 | 0.032 | 0.001 | 0.000 | 35.3 | 2.21 |
| 0.6 | 0.001 | 0.043 | 0.000 | 0.001 | 0.005 | 0.001 | 0.040 | 0.002 | 0.000 | 53.7 | 3.21 |
| 0.8 | 0.002 | 0.090 | 0.000 | 0.002 | 0.011 | 0.003 | 0.062 | 0.004 | 0.001 | 78.8 | 4.47 |
| 1.0 | 0.004 | 0.158 | 0.000 | 0.004 | 0.018 | 0.006 | 0.082 | 0.005 | 0.002 | 102 | 5.48 |
| 1.2 | 0.004 | 0.190 | 0.001 | 0.006 | 0.020 | 0.008 | 0.078 | 0.006 | 0.002 | 111 | 5.59 |
| 1.4 | 0.004 | 0.211 | 0.001 | 0.008 | 0.018 | 0.008 | 0.056 | 0.006 | 0.002 | 109 | 4.87 |
| 1.6 | 0.003 | 0.294 | 0.001 | 0.012 | 0.015 | 0.013 | 0.031 | 0.006 | 0.003 | 114 | 4.14 |
| 1.8 | 0.002 | 0.569 | 0.002 | 0.024 | 0.018 | 0.028 | 0.014 | 0.008 | 0.005 | 136 | 4.01 |
| 2.0 | 0.002 | 0.765 | 0.003 | 0.032 | 0.028 | 0.038 | 0.014 | 0.010 | 0.006 | 163 | 4.4 |
| 2.2 | 0.003 | 0.766 | 0.005 | 0.029 | 0.036 | 0.036 | 0.020 | 0.009 | 0.006 | 179 | 4.8 |
| 2.4 | 0.003 | 0.706 | 0.006 | 0.026 | 0.044 | 0.031 | 0.023 | 0.009 | 0.006 | 181 | 4.93 |
| 2.6 | 0.004 | 0.587 | 0.009 | 0.026 | 0.048 | 0.026 | 0.020 | 0.007 | 0.005 | 174 | 4.83 |
| 2.8 | 0.006 | 0.462 | 0.013 | 0.023 | 0.049 | 0.020 | 0.021 | 0.005 | 0.004 | 163 | 4.73 |
| 3.0 | 0.005 | 0.346 | 0.012 | 0.017 | 0.047 | 0.013 | 0.027 | 0.003 | 0.003 | 161 | 4.96 |
| 3.2 | 0.006 | 0.355 | 0.012 | 0.017 | 0.065 | 0.010 | 0.042 | 0.004 | 0.004 | 172 | 5.52 |
| 3.4 | 0.006 | 0.356 | 0.012 | 0.017 | 0.078 | 0.009 | 0.049 | 0.004 | 0.005 | 183 | 5.93 |
| 3.6 | 0.006 | 0.298 | 0.009 | 0.017 | 0.070 | 0.007 | 0.041 | 0.004 | 0.005 | 190 | 6.02 |
| 3.8 | 0.006 | 0.354 | 0.009 | 0.026 | 0.090 | 0.008 | 0.040 | 0.005 | 0.006 | 198 | 6.05 |
| 4.0 | 0.006 | 0.333 | 0.009 | 0.025 | 0.092 | 0.007 | 0.038 | 0.005 | 0.006 | 197 | 5.87 |
| 4.2 | 0.005 | 0.252 | 0.010 | 0.015 | 0.078 | 0.005 | 0.030 | 0.004 | 0.005 | 196 | 5.65 |
| 4.4 | 0.006 | 0.330 | 0.021 | 0.015 | 0.111 | 0.005 | 0.026 | 0.005 | 0.007 | 211 | 5.77 |
| 4.6 | 0.006 | 0.381 | 0.026 | 0.016 | 0.136 | 0.005 | 0.020 | 0.005 | 0.008 | 228 | 5.91 |
| 4.8 | 0.006 | 0.339 | 0.020 | 0.014 | 0.133 | 0.004 | 0.017 | 0.006 | 0.008 | 234 | 5.75 |
| 5.0 | 0.005 | 0.327 | 0.014 | 0.013 | 0.146 | 0.003 | 0.024 | 0.006 | 0.007 | 242 | 5.58 |
| 5.2 | 0.005 | 0.370 | 0.009 | 0.011 | 0.198 | 0.004 | 0.029 | 0.005 | 0.006 | 253 | 5.4 |
| 5.4 | 0.004 | 0.371 | 0.007 | 0.006 | 0.223 | 0.004 | 0.027 | 0.004 | 0.005 | 241 | 4.97 |
| 5.6 | 0.002 | 0.254 | 0.005 | 0.003 | 0.154 | 0.003 | 0.031 | 0.003 | 0.003 | 194 | 4.43 |
| 5.8 | 0.001 | 0.141 | 0.003 | 0.002 | 0.076 | 0.002 | 0.040 | 0.003 | 0.002 | 143 | 4.19 |
| 6.0 | 0.001 | 0.090 | 0.002 | 0.001 | 0.042 | 0.002 | 0.049 | 0.002 | 0.002 | 118 | 4.61 |
| 6.2 | 0.001 | 0.112 | 0.004 | 0.001 | 0.052 | 0.002 | 0.079 | 0.002 | 0.002 | 117 | 5.24 |
| 6.4 | 0.001 | 0.112 | 0.004 | 0.002 | 0.052 | 0.002 | 0.081 | 0.001 | 0.003 | 100 | 4.67 |
| 6.6 | 0.000 | 0.035 | 0.001 | 0.000 | 0.016 | 0.001 | 0.026 | 0.000 | 0.001 | 57.7 | 2.72 |
| 6.8 | 0.000 | 0.003 | 0.000 | 0.000 | 0.001 | 0.000 | 0.002 | 0.000 | 0.000 | 20.1 | 0.955 |
| 9.6 | 0.000 | 0.000 | 0.000 | 0.000 | 0.000 | 0.000 | 0.000 | 0.000 | 0.009 | 759 | 29.4 |
| 9.8 | 0.000 | 0.001 | 0.000 | 0.000 | 0.000 | 0.000 | 0.000 | 0.000 | 0.295 | 2990 | 116 |
| 10.0 | 0.002 | 0.009 | 0.000 | 0.000 | 0.002 | 0.000 | 0.001 | 0.000 | 2.076 | 6850 | 265 |
| 10.2 | 0.004 | 0.016 | 0.001 | 0.001 | 0.003 | 0.000 | 0.002 | 0.000 | 3.936 | 9310 | 361 |
| 10.4 | 0.003 | 0.010 | 0.000 | 0.001 | 0.002 | 0.000 | 0.001 | 0.000 | 2.542 | 7600 | 294 |
| 10.6 | 0.001 | 0.002 | 0.000 | 0.000 | 0.001 | 0.000 | 0.000 | 0.000 | 0.554 | 3740 | 145 |
| 10.8 | 0.000 | 0.000 | 0.000 | 0.000 | 0.000 | 0.000 | 0.000 | 0.000 | 0.031 | 1100 | 42.6 |
| 17.4 | 0.009 | 0.000 | 0.000 | 0.001 | 0.000 | 0.000 | 0.000 | 0.000 | 0.000 | 91.7 | 1.96 |
| 17.6 | 0.146 | 0.000 | 0.000 | 0.015 | 0.003 | 0.004 | 0.000 | 0.000 | 0.000 | 286 | 6.1 |
| 17.8 | 0.483 | 0.001 | 0.002 | 0.048 | 0.011 | 0.013 | 0.001 | 0.001 | 0.002 | 571 | 12.1 |
| 18.0 | 0.770 | 0.003 | 0.006 | 0.064 | 0.029 | 0.018 | 0.001 | 0.001 | 0.002 | 770 | 16.2 |
| 18.2 | 0.647 | 0.003 | 0.007 | 0.049 | 0.029 | 0.015 | 0.001 | 0.001 | 0.002 | 763 | 15.9 |
| 18.4 | 0.388 | 0.002 | 0.003 | 0.017 | 0.036 | 0.006 | 0.000 | 0.000 | 0.001 | 703 | 14.4 |
| 18.6 | 0.698 | 0.005 | 0.010 | 0.021 | 0.076 | 0.008 | 0.001 | 0.001 | 0.002 | 711 | 14.4 |
| 18.8 | 0.578 | 0.004 | 0.019 | 0.016 | 0.054 | 0.005 | 0.001 | 0.001 | 0.001 | 638 | 13.2 |
| 19.0 | 0.331 | 0.003 | 0.022 | 0.007 | 0.019 | 0.003 | 0.000 | 0.000 | 0.001 | 444 | 9.46 |
| 19.2 | 0.172 | 0.001 | 0.017 | 0.002 | 0.005 | 0.002 | 0.000 | 0.000 | 0.000 | 243 | 5.37 |
| 19.4 | 0.044 | 0.000 | 0.005 | 0.000 | 0.001 | 0.000 | 0.000 | 0.000 | 0.000 | 102 | 2.32 |
| 19.6 | 0.003 | 0.000 | 0.000 | 0.000 | 0.000 | 0.000 | 0.000 | 0.000 | 0.000 | 29.5 | 0.684 |
| 32.0 | 0.000 | 0.000 | 0.000 | 0.001 | 0.000 | 0.000 | 0.000 | 0.000 | 0.000 | 159 | 5.44 |
| 32.2 | 0.000 | 0.000 | 0.000 | 0.057 | 0.000 | 0.000 | 0.000 | 0.000 | 0.000 | 737 | 25.2 |
| 32.4 | 0.004 | 0.005 | 0.000 | 0.644 | 0.000 | 0.000 | 0.000 | 0.000 | 0.000 | 1980 | 67.7 |
| 32.6 | 0.015 | 0.012 | 0.000 | 1.693 | 0.000 | 0.000 | 0.000 | 0.000 | 0.000 | 3200 | 110 |
| 32.8 | 0.023 | 0.010 | 0.000 | 1.487 | 0.000 | 0.000 | 0.000 | 0.000 | 0.000 | 3410 | 117 |
| 33.0 | 0.026 | 0.008 | 0.000 | 1.074 | 0.001 | 0.000 | 0.000 | 0.000 | 0.000 | 2650 | 90.7 |
| 33.2 | 0.016 | 0.005 | 0.000 | 0.581 | 0.000 | 0.000 | 0.000 | 0.000 | 0.000 | 1560 | 53.4 |
| 33.4 | 0.002 | 0.001 | 0.000 | 0.082 | 0.000 | 0.000 | 0.000 | 0.000 | 0.000 | 636 | 21.7 |
| 33.6 | 0.000 | 0.000 | 0.000 | 0.002 | 0.000 | 0.000 | 0.000 | 0.000 | 0.000 | 159 | 5.43 |

The peaks at 1.5 keV are below. A peak's place in LAK is the energy that has the same share of the electrons above it.

| Phase | Binding energy (eV) | In LAK (eV) | Height (b/eV per atom) | Made of |
| --- | --- | --- | --- | --- |
| NbTlO3 | 2.3 ± <0.1 | 2.3 | 182 | O p 32%, Nb p 22%, Nb d 18%, Tl d 11% |
| NbTlO3 | 5.2 ± <0.1 | 5.2 | 253 | Nb d 59%, O p 11% |
| NbTlO3 | 10.2 ± 0.1 | 10.3 | 9310 | Tl d 100% |
| NbTlO3 | 18.1 ± 0.5 | 18.6 | 789 | O s 87% |
| NbTlO3 | 32.7 ± 0.3 | 33.0 | 3460 | Nb p 99% |

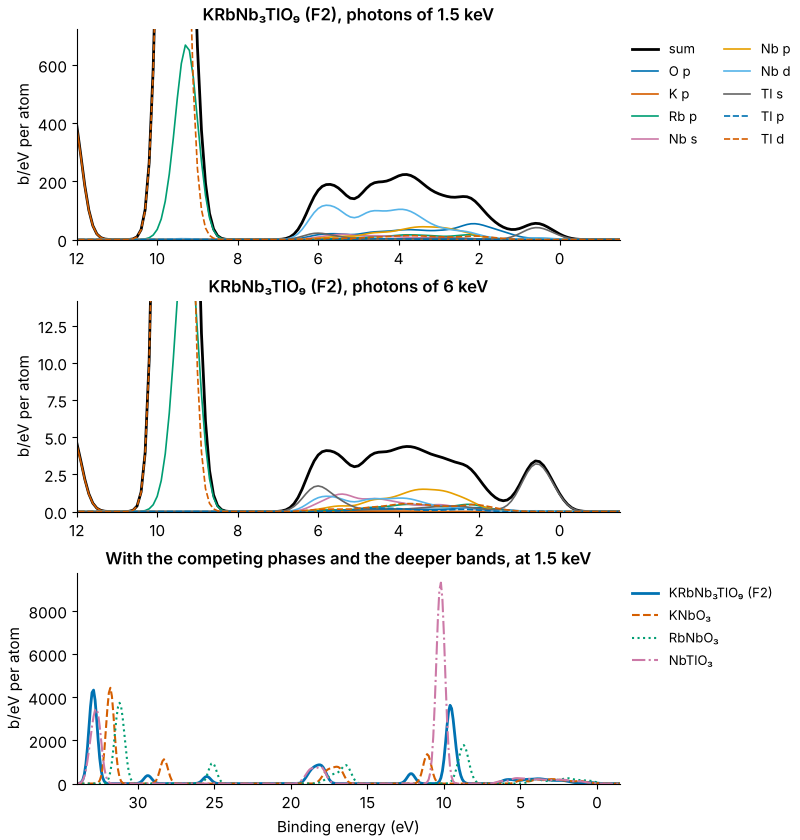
The valence photoemission of KRbNb3TlO9 (F2) in r²SCAN without spin–orbit coupling, by orbital at two photon energies, and beside its competing phases. Each crystal's energies are counted from its own valence top, or Fermi level if it has no gap, and lines are drawn 0.6 eV wide. The first two panels are scaled to the upper band, so a deeper peak may run off them.

### Wall times

Each is the whole time from the start to the converged result. Like runs can differ several times over from one machine to another.

```
VASP, r²SCAN, valence states, KRbNb3TlO9 (F2-230), 60 atoms, 500 eV, 4×4×3 k-points: 113.6 min on 60 virtual CPU cores (Intel(R) Xeon(R) Processor)
VASP, LAK, valence states, KRbNb3TlO9 (F2-230), 60 atoms, 500 eV, 4×4×3 k-points: 56.0 min on 60 virtual CPU cores (Intel(R) Xeon(R) Processor)
VASP, r²SCAN, valence states, KNbO3, 5 atoms, 500 eV, 7×7×7 k-points: 0.38 min on 16 virtual CPU cores (AMD EPYC)
VASP, LAK, valence states, KNbO3, 5 atoms, 500 eV, 7×7×7 k-points: 0.73 min on 16 virtual CPU cores (AMD EPYC)
VASP, r²SCAN, valence states, RbNbO3, 20 atoms, 500 eV, 6×4×4 k-points: 5.5 min on 16 virtual CPU cores (AMD EPYC)
VASP, LAK, valence states, RbNbO3, 20 atoms, 500 eV, 6×4×4 k-points: 6.1 min on 16 virtual CPU cores (AMD EPYC)
VASP, r²SCAN, valence states, NbTlO3, 10 atoms, 500 eV, 7×6×4 k-points: 2.3 min on 16 virtual CPU cores (AMD EPYC)
VASP, LAK, valence states, NbTlO3, 10 atoms, 500 eV, 7×6×4 k-points: 2.7 min on 16 virtual CPU cores (Intel(R) Xeon(R) Processor @ 2.80GHz)
```

## X-ray absorption at the K edges of KRbNb3TlO9, polymorph F2

At a K edge an X-ray lifts a 1s electron into the empty states that have p character at the same atom. The edge's place follows the atom's charge, and its shape the neighbours' arrangement, so it is a fingerprint of the site that needs no long-range order. An electron-loss spectrum at small angles has the same shape.

The hole pulls those states down, so it is put in. For each absorbing site a supercell is converged in r²SCAN at a cutoff of 450 eV, with the atoms held and one electron taken from that atom's 1s shell. With that density held, many more bands are found on a mesh at least as fine, and VASP sums the dipole transitions into the imaginary permittivity ε₂. It prints that multiplied by the factor CH_AMPLIFICATION, and the cross-section is σ = ωε₂V/c, with V the supercell's volume.

A transition's energy is the cost of making the hole, plus the empty level's own energy, which in a metal is counted from the Fermi level. That holds a constant of the absorber's PAW file, so only differences between crystals have meaning. The absorbing atom can have a fuller PAW file than the others, with its hole or without, so one supercell's energy and count of electrons can differ from one absorbing element to the next. The holes are made on sites that are picked to differ in the ground state's core levels and in neighbours, and each stands for the sites that are most like it in both. Quadrupole transitions, spin–orbit coupling, vibrations, multiplets and the hole's lifetime are left out.

Ordering of polymorph F2: F2-230, P1, 60 atoms, standing for orderings with 71% of the polymorph's weight at 300 K.

For reference, KNbO3, RbNbO3 and NbTlO3 are relaxed in the same way and put through the same calculation. They made up the lowest mixture of competing phases at 0 K in the learned potential of the structure search. DFT may favour another mixture, so a sample that split could hold other phases, with other spectra.

### KRbNb3TlO9, polymorph F2, ordering F2-230

Within 0.02 Å its space group is P1, and its cell of 60 atoms has these vectors in Å, which fix x, y and z: a₁ = (8.1853, -0.0059, -0.0003); a₂ = (0.0546, 8.2067, -0.0004); a₃ = (-0.0002, 0.0005, 11.9338). Each atom's number in VASP's tables for this cell (a supercell has its own), its site and its fractional coordinates are:

(This output is printed above, under “Field gradients at the nuclei of KRbNb3TlO9, polymorph F2”.)

(This table is printed above, under “NMR shieldings of KRbNb3TlO9, polymorph F2”.)

Its holes are made in a supercell of 120 atoms, in which a hole's images lie at least 11.6 Å away. The electron leaves the cell, whose charge a uniform background cancels.

With this electronic permittivity, from r²SCAN for independent particles, the images' energy is 0.314 eV.

```
  frequency dependent      REAL DIELECTRIC FUNCTION (independent particle, no local field effects) density-density
     E(ev)        X           Y           Z
  ------------------------------------------------
    0.000000    5.490157    5.490183    5.887092
```

Only the diagonal is shown and used.

A hole in O20's 1s shell, on a 2×2×2 mesh. The settings with the hole are below, and then the last cycles without it and with it.

(This output is printed above, under “Core-level photoemission of KRbNb3TlO9, polymorph F2”.)

The transitions use 1320 bands on a 3×3×2 mesh, and are amplified 10000 times. These are VASP's rows round the strongest, with the energy in eV on its own scale and ε₂ along xx, yy and zz, cut of the off-diagonal columns, which aren't used:

```
    517.990099688023      0.060862274749      0.504348325722      0.613423713334
    518.012367493618      0.089753641556      0.752881449074      0.213443270411
    518.034635299214      0.097978386769      0.836736246841      0.061451936625
    518.056903104810      0.095720618606      0.860969503686      0.031382330568
    518.079170910405      0.110208670185      1.092050935912      0.040661836885
    518.101438716001      0.142264747140      1.543257299265      0.053856424275
    518.123706521597      0.159822802931      1.852672677060      0.057804367535
    518.145974327192      0.137370469147      1.670007281580      0.058045724932
    518.168242132788      0.086289043155      1.082714890261      0.068581275612
    518.190509938383      0.038972406018      0.497194660319      0.094538196229
    518.212777743979      0.013021391605      0.165133680676      0.121898792994
    518.235045549575      0.003879305303      0.046090035007      0.126312128120
    518.257313355170      0.001657628197      0.017328715978      0.100959230259
```

In the strongest row the mean of xx, yy and zz is 0.69, so before any further broadening σ = 518.1 eV × (0.69/10000) × 1603 Å³/(ħc = 1973.3 eV Å) = 2.91 Mb, as 1 Å² is 100 Mb. The table's scale differs from the bands' by a constant, and on theirs that row is at 3.42 eV.

With the PAW file's arbitrary constant, the hole changes the energy by (-2035.174) − (-1905.724) = -129.449 eV, and the lowest empty level is at 3.077 eV. So on the scale with that constant, which isn't the photon's energy, the transitions begin at -126.372 eV. This site stands for O11, O20, O32.

A hole in O21's 1s shell, on a 2×2×2 mesh. The settings with the hole are below, and then the last cycles without it and with it.

(This output is printed above, under “Core-level photoemission of KRbNb3TlO9, polymorph F2”.)

The transitions use 1320 bands on a 3×3×2 mesh, and are amplified 10000 times. These are VASP's rows round the strongest, with the energy in eV on its own scale and ε₂ along xx, yy and zz, cut of the off-diagonal columns, which aren't used:

```
    517.723186548474      0.000049699843      0.000002187415      0.144302431522
    517.745490936857      0.000210299658      0.000008614224      0.263666644272
    517.767795325241      0.000702783114      0.000029812299      0.541723483874
    517.790099713624      0.002045504978      0.000089343283      1.107147555349
    517.812404102007      0.006722818842      0.000303845225      1.893609074110
    517.834708490390      0.028028034206      0.001337820559      2.494875956804
    517.857012878773      0.110551230572      0.005479522390      2.444024647404
    517.879317267156      0.326589116352      0.016534539829      1.745315336649
    517.901621655540      0.676744164928      0.034784537895      0.896930115755
    517.923926043923      1.001771225936      0.052068998168      0.330489333924
    517.946230432306      1.187830558881      0.061440424171      0.091318616727
    517.968534820689      1.421798450314      0.070283836466      0.031450572862
    517.990839209072      1.877164802360      0.086430409540      0.041705073272
```

In the strongest row the mean of xx, yy and zz is 0.853, so before any further broadening σ = 517.9 eV × (0.853/10000) × 1603 Å³/(ħc = 1973.3 eV Å) = 3.59 Mb, as 1 Å² is 100 Mb. The table's scale differs from the bands' by a constant, and on theirs that row is at 3.15 eV.

With the PAW file's arbitrary constant, the hole changes the energy by (-2035.014) − (-1905.724) = -129.290 eV, and the lowest empty level is at 3.032 eV. So on the scale with that constant, which isn't the photon's energy, the transitions begin at -126.258 eV. This site stands for O6, O12, O17, O18, O21, O26, O27, O33.

A hole in O28's 1s shell, on a 2×2×2 mesh. The settings with the hole are below, and then the last cycles without it and with it.

(This output is printed above, under “Core-level photoemission of KRbNb3TlO9, polymorph F2”.)

The transitions use 1320 bands on a 3×3×2 mesh, and are amplified 10000 times. These are VASP's rows round the strongest, with the energy in eV on its own scale and ε₂ along xx, yy and zz, cut of the off-diagonal columns, which aren't used:

```
    521.804726240141      0.139337914836      0.033024324107      0.858548630304
    521.826895490903      0.158228378604      0.029589172581      0.928803095379
    521.849064741664      0.177780700360      0.033959707832      0.922694141344
    521.871233992426      0.184346352264      0.045199351175      0.916622871713
    521.893403243187      0.170019144194      0.058282262970      0.956323592737
    521.915572493949      0.142901043610      0.067075369590      1.016721862935
    521.937741744710      0.110746058074      0.067384236729      1.048677592260
    521.959910995472      0.076842217901      0.061710719475      1.062951598531
    521.982080246233      0.050021629850      0.057785017747      1.077608104549
    522.004249496994      0.038987484125      0.057735882714      1.021375323171
    522.026418747756      0.042077066903      0.057551753030      0.850172521768
    522.048587998517      0.050587964355      0.057175513155      0.645786822329
    522.070757249279      0.057986509823      0.061589567085      0.488349685175
```

In the strongest row the mean of xx, yy and zz is 0.409, so before any further broadening σ = 521.9 eV × (0.409/10000) × 1603 Å³/(ħc = 1973.3 eV Å) = 1.73 Mb, as 1 Å² is 100 Mb. The table's scale differs from the bands' by a constant, and on theirs that row is at 7.23 eV.

With the PAW file's arbitrary constant, the hole changes the energy by (-2035.313) − (-1905.720) = -129.593 eV, and the lowest empty level is at 3.151 eV. So on the scale with that constant, which isn't the photon's energy, the transitions begin at -126.442 eV. This site stands for O1, O3, O4, O5, O7, O9, O10, O13, O15, O16, O19, O24, O25, O28, O30, O34, O36.

A hole in O29's 1s shell, on a 2×2×2 mesh. The settings with the hole are below, and then the last cycles without it and with it.

(This output is printed above, under “Core-level photoemission of KRbNb3TlO9, polymorph F2”.)

The transitions use 1320 bands on a 3×3×2 mesh, and are amplified 10000 times. These are VASP's rows round the strongest, with the energy in eV on its own scale and ε₂ along xx, yy and zz, cut of the off-diagonal columns, which aren't used:

```
    517.749663860453      0.000014628928      0.000030152226      0.200315302158
    517.771951717417      0.000027832094      0.000166023308      0.318632414196
    517.794239574380      0.000065317146      0.000740796382      0.488093923063
    517.816527431343      0.000229508200      0.003014984315      0.795501154136
    517.838815288306      0.001087659917      0.012805559124      1.327133587065
    517.861103145270      0.004940608252      0.053121194380      1.946479296316
    517.883391002233      0.017215514906      0.179490075906      2.240393373655
    517.905678859196      0.042565577803      0.442973201502      1.915877460307
    517.927966716159      0.073902607290      0.776969129418      1.184158700923
    517.950254573122      0.094238802365      1.013839714736      0.522254096045
    517.972542430086      0.102120010693      1.159243274433      0.167585647398
    517.994830287049      0.116453500606      1.442869421951      0.050103688449
    518.017118144012      0.139993181475      1.875073749829      0.035352143419
```

In the strongest row the mean of xx, yy and zz is 0.812, so before any further broadening σ = 517.9 eV × (0.812/10000) × 1603 Å³/(ħc = 1973.3 eV Å) = 3.42 Mb, as 1 Å² is 100 Mb. The table's scale differs from the bands' by a constant, and on theirs that row is at 3.18 eV.

With the PAW file's arbitrary constant, the hole changes the energy by (-2035.050) − (-1905.724) = -129.326 eV, and the lowest empty level is at 3.049 eV. So on the scale with that constant, which isn't the photon's energy, the transitions begin at -126.277 eV. This site stands for O2, O8, O14, O22, O23, O29, O31, O35.

A hole in K1's 1s shell, on a 2×2×2 mesh. The settings with the hole are below, and then the last cycles without it and with it.

```
ENCUT = 450
LREAL = Auto
NBANDS = 435
ISMEAR = 0
SIGMA = 0.03
NELECT = 834.0
METAGGA = R2SCAN
ICORELEVEL = 2
CLNT = 2
CLN = 1
CLL = 0
CLZ = 1

       N       E                     dE             d eps       ncg     rms          rms(c)
DAV:   7    -0.190831642655E+04    0.57327E-04   -0.22488E-03  8955   0.101E-01    0.798E-02
DAV:   8    -0.190831646314E+04   -0.36593E-04   -0.21701E-04  4635   0.513E-02
   1 F= -.19083165E+04 E0= -.19083165E+04  d E =-.315706E-22
the core state eigenenergies are
  73-  1s  -3551.4695  2s   -356.0041  2p   -282.9549

       N       E                     dE             d eps       ncg     rms          rms(c)
DAV:  28    -0.192760028973E+04    0.20716E-03   -0.17239E-03  9240   0.855E-02    0.113E-01
DAV:  29    -0.192760030415E+04   -0.14420E-04   -0.13796E-04  4215   0.374E-02
   1 F= -.19276003E+04 E0= -.19276003E+04  d E =-.978606E-22
```

The transitions use 1320 bands on a 3×3×2 mesh, and are amplified 500000 times. These are VASP's rows round the strongest, with the energy in eV on its own scale and ε₂ along xx, yy and zz, cut of the off-diagonal columns, which aren't used:

```
   3537.285201276080      0.123206766371      0.512711376003      0.301740690524
   3537.309639307709      0.136038429979      0.540509724892      0.291413834373
   3537.334077339338      0.147438876078      0.608892655367      0.324161439707
   3537.358515370967      0.145627708134      0.676734359541      0.403572972376
   3537.382953402596      0.139194710038      0.702897318764      0.523433641450
   3537.407391434225      0.145283028393      0.697859523939      0.637584520873
   3537.431829465854      0.152239833778      0.666918790802      0.670004325332
   3537.456267497483      0.135734897131      0.598336220016      0.586585096046
   3537.480705529112      0.101713765806      0.526570006611      0.433723108658
   3537.505143560741      0.075127435080      0.492992390362      0.288179378962
   3537.529581592370      0.071040526651      0.484046363240      0.197337907376
   3537.554019623999      0.093446052345      0.462265111043      0.169035564269
   3537.578457655628      0.138674260873      0.435559734889      0.185733124943
```

In the strongest row the mean of xx, yy and zz is 0.496, so before any further broadening σ = 3537.4 eV × (0.496/500000) × 1603 Å³/(ħc = 1973.3 eV Å) = 0.285 Mb, as 1 Å² is 100 Mb. The table's scale differs from the bands' by a constant, and on theirs that row is at 13.22 eV.

With the PAW file's arbitrary constant, the hole changes the energy by (-1927.600) − (-1908.316) = -19.284 eV, and the lowest empty level is at 3.346 eV. So on the scale with that constant, which isn't the photon's energy, the transitions begin at -15.938 eV. This site stands for K1.

A hole in K2's 1s shell, on a 2×2×2 mesh. The settings with the hole are below, and then the last cycles without it and with it.

```
ENCUT = 450
LREAL = Auto
NBANDS = 435
ISMEAR = 0
SIGMA = 0.03
NELECT = 834.0
METAGGA = R2SCAN
ICORELEVEL = 2
CLNT = 2
CLN = 1
CLL = 0
CLZ = 1

       N       E                     dE             d eps       ncg     rms          rms(c)
DAV:   7    -0.190832013836E+04    0.56738E-04   -0.23935E-03  8820   0.103E-01    0.821E-02
DAV:   8    -0.190832017180E+04   -0.33438E-04   -0.22385E-04  4575   0.532E-02
   1 F= -.19083202E+04 E0= -.19083202E+04  d E =-.382159E-20
the core state eigenenergies are
  73-  1s  -3551.4392  2s   -355.9750  2p   -282.9257

       N       E                     dE             d eps       ncg     rms          rms(c)
DAV:  14    -0.192764156030E+04    0.18463E-03   -0.11411E-03  8685   0.688E-02    0.210E-01
DAV:  15    -0.192764148869E+04    0.71613E-04   -0.75387E-04  6825   0.675E-02
   1 F= -.19276415E+04 E0= -.19276415E+04  d E =-.194027E-25
```

The transitions use 1320 bands on a 3×3×2 mesh, and are amplified 500000 times. These are VASP's rows round the strongest, with the energy in eV on its own scale and ε₂ along xx, yy and zz, cut of the off-diagonal columns, which aren't used:

```
   3538.803623746492      0.182261105465      0.330617421634      0.410482911731
   3538.828057114677      0.253319983088      0.454578683810      0.456755248691
   3538.852490482863      0.274609332282      0.668618613039      0.499141790951
   3538.876923851048      0.232354740859      0.923168625578      0.520759493875
   3538.901357219233      0.173303972279      1.160244107845      0.516995496885
   3538.925790587419      0.133136056674      1.325158332356      0.530350408337
   3538.950223955604      0.108674557600      1.319755745604      0.596319320162
   3538.974657323790      0.093087905769      1.130139726747      0.716854505046
   3538.999090691975      0.086323649880      0.897744772720      0.840545226209
   3539.023524060161      0.084306556652      0.725070837809      0.886249879208
   3539.047957428346      0.086317035830      0.594929894420      0.833325825125
   3539.072390796531      0.096884863135      0.479569422967      0.717064920505
   3539.096824164717      0.112537421145      0.394424382928      0.588356219962
```

In the strongest row the mean of xx, yy and zz is 0.675, so before any further broadening σ = 3539.0 eV × (0.675/500000) × 1603 Å³/(ħc = 1973.3 eV Å) = 0.388 Mb, as 1 Å² is 100 Mb. The table's scale differs from the bands' by a constant, and on theirs that row is at 14.74 eV.

With the PAW file's arbitrary constant, the hole changes the energy by (-1927.641) − (-1908.320) = -19.321 eV, and the lowest empty level is at 3.343 eV. So on the scale with that constant, which isn't the photon's energy, the transitions begin at -15.978 eV. This site stands for K2.

A hole in K4's 1s shell, on a 2×2×2 mesh. The settings with the hole are below, and then the last cycles without it and with it.

```
ENCUT = 450
LREAL = Auto
NBANDS = 435
ISMEAR = 0
SIGMA = 0.03
NELECT = 834.0
METAGGA = R2SCAN
ICORELEVEL = 2
CLNT = 2
CLN = 1
CLL = 0
CLZ = 1

       N       E                     dE             d eps       ncg     rms          rms(c)
DAV:   7    -0.190832465485E+04    0.41658E-04   -0.28836E-03  8820   0.110E-01    0.844E-02
DAV:   8    -0.190832468478E+04   -0.29930E-04   -0.24997E-04  4770   0.555E-02
   1 F= -.19083247E+04 E0= -.19083247E+04  d E =-.174919E-20
the core state eigenenergies are
  73-  1s  -3551.3976  2s   -355.9345  2p   -282.8850

       N       E                     dE             d eps       ncg     rms          rms(c)
DAV:  14    -0.192769582065E+04    0.64235E-04   -0.12006E-03  8490   0.717E-02    0.186E-01
DAV:  15    -0.192769581257E+04    0.80780E-05   -0.25025E-04  4710   0.454E-02
   1 F= -.19276958E+04 E0= -.19276958E+04  d E =-.100188E-27
```

The transitions use 1320 bands on a 3×3×2 mesh, and are amplified 500000 times. These are VASP's rows round the strongest, with the energy in eV on its own scale and ε₂ along xx, yy and zz, cut of the off-diagonal columns, which aren't used:

```
   3539.065580913392      0.359425105972      0.283918165162      0.763263480304
   3539.090015454053      0.349463937614      0.315381661247      0.701915956917
   3539.114449994714      0.331868228712      0.371476655600      0.684152754000
   3539.138884535375      0.335826384317      0.446530883122      0.738466256535
   3539.163319076037      0.365594419553      0.533798861757      0.777792024913
   3539.187753616698      0.412653247135      0.630309596994      0.736203769530
   3539.212188157359      0.443502909959      0.716548810188      0.648412454685
   3539.236622698021      0.427636437867      0.760636875766      0.570798519555
   3539.261057238682      0.392537827637      0.746618926263      0.524336256583
   3539.285491779343      0.394788656703      0.663893717978      0.491835316173
   3539.309926320004      0.439177207205      0.520289409373      0.442616440532
   3539.334360860666      0.457314330004      0.362955097303      0.367518864260
   3539.358795401327      0.411390386888      0.250955534394      0.293622918305
```

In the strongest row the mean of xx, yy and zz is 0.603, so before any further broadening σ = 3539.2 eV × (0.603/500000) × 1603 Å³/(ħc = 1973.3 eV Å) = 0.347 Mb, as 1 Å² is 100 Mb. The table's scale differs from the bands' by a constant, and on theirs that row is at 15.00 eV.

With the PAW file's arbitrary constant, the hole changes the energy by (-1927.696) − (-1908.325) = -19.371 eV, and the lowest empty level is at 3.343 eV. So on the scale with that constant, which isn't the photon's energy, the transitions begin at -16.028 eV. This site stands for K3, K4.

A hole in Rb1's 1s shell, on a 2×2×2 mesh. The settings with the hole are below, and then the last cycles without it and with it.

```
ENCUT = 450
LREAL = Auto
NBANDS = 435
ISMEAR = 0
SIGMA = 0.03
NELECT = 834.0
METAGGA = R2SCAN
ICORELEVEL = 2
CLNT = 3
CLN = 1
CLL = 0
CLZ = 1

       N       E                     dE             d eps       ncg     rms          rms(c)
DAV:  28    -0.190813956636E+04    0.17688E-03   -0.11358E-03  7425   0.592E-02    0.462E-01
DAV:  29    -0.190813949935E+04    0.67008E-04   -0.17361E-04  4530   0.470E-02
   1 F= -.19081395E+04 E0= -.19081395E+04  d E =-.259511E-13
the core state eigenenergies are
  81-  1s -15105.2543  2s  -2027.3585  2p  -1801.0424  3s   -301.2978  3p   -227.4343
       3d   -104.8563

       N       E                     dE             d eps       ncg     rms          rms(c)
DAV:  25    -0.164058599837E+04    0.20460E-03   -0.28102E-03 10995   0.119E-01    0.413E-01
DAV:  26    -0.164058589946E+04    0.98909E-04   -0.17943E-04  4200   0.447E-02
   1 F= -.16405859E+04 E0= -.16405859E+04  d E =-.958496E-33
```

The transitions use 1320 bands on a 3×3×2 mesh, and are amplified 9e+06 times. These are VASP's rows round the strongest, with the energy in eV on its own scale and ε₂ along xx, yy and zz, cut of the off-diagonal columns, which aren't used:

```
  15046.460746202401      0.161546617715      0.311533782191      0.531955154290
  15046.485412019212      0.184883493330      0.386174725836      0.560697239271
  15046.510077836025      0.184213106879      0.475720164533      0.617468102126
  15046.534743652835      0.153535043654      0.538887333431      0.689527616121
  15046.559409469646      0.123396353389      0.573698338275      0.805910287496
  15046.584075286457      0.120035426065      0.605921260111      0.995712036984
  15046.608741103268      0.135106613692      0.650166227632      1.139238028673
  15046.633406920078      0.150890035532      0.718388031931      1.047607392257
  15046.658072736891      0.168014154754      0.794960375466      0.735723578628
  15046.682738553702      0.188107602342      0.805708417822      0.415411010439
  15046.707404370512      0.197624942732      0.721184846937      0.238217071820
  15046.732070187323      0.187069741541      0.624118836297      0.203311176735
  15046.756736004134      0.163373947913      0.597248976981      0.254024309793
```

In the strongest row the mean of xx, yy and zz is 0.642, so before any further broadening σ = 15046.6 eV × (0.642/9e+06) × 1603 Å³/(ħc = 1973.3 eV Å) = 0.0871 Mb, as 1 Å² is 100 Mb. The table's scale differs from the bands' by a constant, and on theirs that row is at 13.32 eV.

With the PAW file's arbitrary constant, the hole changes the energy by (-1640.586) − (-1908.139) = 267.554 eV, and the lowest empty level is at 3.337 eV. So on the scale with that constant, which isn't the photon's energy, the transitions begin at 270.890 eV. This site stands for Rb1.

A hole in Rb2's 1s shell, on a 2×2×2 mesh. The settings with the hole are below, and then the last cycles without it and with it.

```
ENCUT = 450
LREAL = Auto
NBANDS = 435
ISMEAR = 0
SIGMA = 0.03
NELECT = 834.0
METAGGA = R2SCAN
ICORELEVEL = 2
CLNT = 3
CLN = 1
CLL = 0
CLZ = 1

       N       E                     dE             d eps       ncg     rms          rms(c)
DAV:  11    -0.190814870767E+04    0.20689E-03   -0.11170E-03  8820   0.696E-02    0.183E-01
DAV:  12    -0.190814872016E+04   -0.12493E-04   -0.16875E-04  4725   0.339E-02
   1 F= -.19081487E+04 E0= -.19081487E+04  d E =-.495773E-13
the core state eigenenergies are
  81-  1s -15105.1961  2s  -2027.3032  2p  -1800.9866  3s   -301.2481  3p   -227.3847
       3d   -104.8068

       N       E                     dE             d eps       ncg     rms          rms(c)
DAV:   4    -0.164065731696E+04   -0.34895E-05   -0.26371E-05  4155   0.191E-02    0.440E-01
DAV:   5    -0.164065732108E+04   -0.41266E-05   -0.20110E-05  4110   0.130E-02
   1 F= -.16406573E+04 E0= -.16406573E+04  d E =-.141805E-27
```

The transitions use 1320 bands on a 3×3×2 mesh, and are amplified 9e+06 times. These are VASP's rows round the strongest, with the energy in eV on its own scale and ε₂ along xx, yy and zz, cut of the off-diagonal columns, which aren't used:

```
  15048.765995580219      0.323695679958      0.247563887897      0.310763757657
  15048.790660379311      0.336490549839      0.275262280519      0.395805056134
  15048.815325178404      0.282589490778      0.308044794352      0.433544246925
  15048.839989977498      0.195281990962      0.392624549745      0.434115560419
  15048.864654776591      0.132025555732      0.530247429017      0.415188780930
  15048.889319575685      0.116790663535      0.674380975996      0.378794023994
  15048.913984374776      0.128458951739      0.762472412214      0.345298178688
  15048.938649173870      0.129769074408      0.726871057599      0.341925927580
  15048.963313972963      0.115228544250      0.574407820354      0.382332054614
  15048.987978772057      0.118314463887      0.427815858385      0.464084222866
  15049.012643571150      0.154220243844      0.374157622475      0.525071398921
  15049.037308370242      0.197619393963      0.357529043182      0.507346735065
  15049.061973169335      0.226431155707      0.291482047574      0.443015642314
```

In the strongest row the mean of xx, yy and zz is 0.412, so before any further broadening σ = 15048.9 eV × (0.412/9e+06) × 1603 Å³/(ħc = 1973.3 eV Å) = 0.056 Mb, as 1 Å² is 100 Mb. The table's scale differs from the bands' by a constant, and on theirs that row is at 15.63 eV.

With the PAW file's arbitrary constant, the hole changes the energy by (-1640.657) − (-1908.149) = 267.491 eV, and the lowest empty level is at 3.333 eV. So on the scale with that constant, which isn't the photon's energy, the transitions begin at 270.825 eV. This site stands for Rb2.

A hole in Rb3's 1s shell, on a 2×2×2 mesh. The settings with the hole are below, and then the last cycles without it and with it.

```
ENCUT = 450
LREAL = Auto
NBANDS = 435
ISMEAR = 0
SIGMA = 0.03
NELECT = 834.0
METAGGA = R2SCAN
ICORELEVEL = 2
CLNT = 3
CLN = 1
CLL = 0
CLZ = 1

       N       E                     dE             d eps       ncg     rms          rms(c)
DAV:   9    -0.190814768180E+04   -0.17313E-03   -0.24618E-03  9000   0.115E-01    0.396E-01
DAV:  10    -0.190814768983E+04   -0.80277E-05   -0.89337E-05  4470   0.259E-02
   1 F= -.19081477E+04 E0= -.19081477E+04  d E =-.762717E-21
the core state eigenenergies are
  81-  1s -15105.2329  2s  -2027.3387  2p  -1801.0224  3s   -301.2813  3p   -227.4179
       3d   -104.8399

       N       E                     dE             d eps       ncg     rms          rms(c)
DAV:  27    -0.164062771376E+04    0.15415E-03   -0.17686E-04  4230   0.526E-02    0.105E-01
DAV:  28    -0.164062771051E+04    0.32513E-05   -0.33399E-04  5055   0.418E-02
   1 F= -.16406277E+04 E0= -.16406277E+04  d E =-.386561E-12
```

The transitions use 1320 bands on a 3×3×2 mesh, and are amplified 9e+06 times. These are VASP's rows round the strongest, with the energy in eV on its own scale and ε₂ along xx, yy and zz, cut of the off-diagonal columns, which aren't used:

```
  15047.052437594302      0.223753412643      0.216256005804      0.182849455904
  15047.077102604391      0.331747337529      0.238537162981      0.194779108019
  15047.101767614480      0.477488021140      0.231052230051      0.179183976530
  15047.126432624569      0.650272040696      0.239990963776      0.136047836174
  15047.151097634658      0.834926383101      0.270455959858      0.093236313242
  15047.175762644747      0.977545449695      0.286017444165      0.076418395975
  15047.200427654836      1.007018483571      0.268705594044      0.091635107733
  15047.225092664927      0.892269839237      0.225575567753      0.132811734975
  15047.249757675016      0.698212391325      0.178611059520      0.195327885976
  15047.274422685105      0.546333679465      0.142846379317      0.272491671506
  15047.299087695194      0.506761569131      0.106962292745      0.330109163649
  15047.323752705282      0.537440499736      0.068645636286      0.328179391144
  15047.348417715371      0.532197201480      0.046423409360      0.281700841184
```

In the strongest row the mean of xx, yy and zz is 0.456, so before any further broadening σ = 15047.2 eV × (0.456/9e+06) × 1603 Å³/(ħc = 1973.3 eV Å) = 0.0619 Mb, as 1 Å² is 100 Mb. The table's scale differs from the bands' by a constant, and on theirs that row is at 13.91 eV.

With the PAW file's arbitrary constant, the hole changes the energy by (-1640.628) − (-1908.148) = 267.520 eV, and the lowest empty level is at 3.334 eV. So on the scale with that constant, which isn't the photon's energy, the transitions begin at 270.854 eV. This site stands for Rb3, Rb4.

A hole in Nb1's 1s shell, on a 2×2×2 mesh. The settings with the hole are below, and then the last cycles without it and with it.

```
ENCUT = 450
LREAL = Auto
NBANDS = 435
ISMEAR = 0
SIGMA = 0.03
NELECT = 834.0
METAGGA = R2SCAN
ICORELEVEL = 2
CLNT = 4
CLN = 1
CLL = 0
CLZ = 1

       N       E                     dE             d eps       ncg     rms          rms(c)
DAV:   8    -0.190778767525E+04    0.40855E-03   -0.69468E-03  9900   0.175E-01    0.517E-01
DAV:   9    -0.190778765296E+04    0.22294E-04   -0.69856E-04  7350   0.709E-02
   1 F= -.19077877E+04 E0= -.19077877E+04  d E =-.312684E-25
the core state eigenenergies are
  89-  1s -18895.1734  2s  -2660.0861  2p  -2380.1586  3s   -450.1037  3p   -357.3186
       3d   -205.3870

       N       E                     dE             d eps       ncg     rms          rms(c)
DAV:  36    -0.170936617460E+04    0.15771E-03   -0.18994E-04  4335   0.458E-02    0.129E-01
DAV:  37    -0.170936615896E+04    0.15638E-04   -0.15427E-04  4440   0.307E-02
   1 F= -.17093662E+04 E0= -.17093662E+04  d E =-.138194E-17
```

The transitions use 1320 bands on a 3×3×2 mesh, and are amplified 1e+07 times. These are VASP's rows round the strongest, with the energy in eV on its own scale and ε₂ along xx, yy and zz, cut of the off-diagonal columns, which aren't used:

```
  18820.794757542069      0.142348048456      0.180235606382      0.206217471308
  18820.819893599368      0.131575116633      0.150244820752      0.188017804031
  18820.845029656666      0.119374177405      0.134164704523      0.191221807479
  18820.870165713965      0.121179312205      0.159208601038      0.211988802900
  18820.895301771263      0.137711559385      0.212673741102      0.229573366252
  18820.920437828565      0.165579148621      0.251660733718      0.230641546148
  18820.945573885863      0.197191318635      0.257227966472      0.211223837809
  18820.970709943162      0.214223544640      0.252600695224      0.181531857931
  18820.995846000460      0.201601877135      0.251986783438      0.156730057027
  18821.020982057758      0.168993325256      0.238453171741      0.145776781856
  18821.046118115057      0.145801969604      0.201308108802      0.151890533007
  18821.071254172355      0.147482134543      0.161361803950      0.164047175690
  18821.096390229657      0.162416587633      0.144499877869      0.158805816827
```

In the strongest row the mean of xx, yy and zz is 0.222, so before any further broadening σ = 18820.9 eV × (0.222/1e+07) × 1603 Å³/(ħc = 1973.3 eV Å) = 0.0339 Mb, as 1 Å² is 100 Mb. The table's scale differs from the bands' by a constant, and on theirs that row is at 17.17 eV.

With the PAW file's arbitrary constant, the hole changes the energy by (-1709.366) − (-1907.788) = 198.421 eV, and the lowest empty level is at 2.159 eV. So on the scale with that constant, which isn't the photon's energy, the transitions begin at 200.581 eV. This site stands for Nb1.

A hole in Nb3's 1s shell, on a 2×2×2 mesh. The settings with the hole are below, and then the last cycles without it and with it.

```
ENCUT = 450
LREAL = Auto
NBANDS = 435
ISMEAR = 0
SIGMA = 0.03
NELECT = 834.0
METAGGA = R2SCAN
ICORELEVEL = 2
CLNT = 4
CLN = 1
CLL = 0
CLZ = 1

       N       E                     dE             d eps       ncg     rms          rms(c)
DAV:   8    -0.190779260154E+04    0.67877E-03   -0.83474E-03 10065   0.192E-01    0.530E-01
DAV:   9    -0.190779259977E+04    0.17767E-05   -0.86223E-04  7770   0.758E-02
   1 F= -.19077926E+04 E0= -.19077926E+04  d E =-.101474E-23
the core state eigenenergies are
  89-  1s -18895.1493  2s  -2660.0631  2p  -2380.1355  3s   -450.0819  3p   -357.2968
       3d   -205.3652

       N       E                     dE             d eps       ncg     rms          rms(c)
DAV:  18    -0.170938485726E+04    0.17560E-03   -0.96861E-04  7965   0.662E-02    0.512E-01
DAV:  19    -0.170938490891E+04   -0.51651E-04   -0.96742E-04  6840   0.670E-02
   1 F= -.17093849E+04 E0= -.17093849E+04  d E =-.110257E-27
```

The transitions use 1320 bands on a 3×3×2 mesh, and are amplified 1e+07 times. These are VASP's rows round the strongest, with the energy in eV on its own scale and ε₂ along xx, yy and zz, cut of the off-diagonal columns, which aren't used:

```
  18820.868729795999      0.124044498631      0.190440766875      0.236235465771
  18820.893865168331      0.139757096237      0.196436808787      0.224782754272
  18820.919000540667      0.149504306026      0.187238243933      0.210653518408
  18820.944135913000      0.156766994129      0.172678785905      0.201751794909
  18820.969271285332      0.179803703485      0.166031432450      0.195872182718
  18820.994406657668      0.216277359410      0.162492897312      0.188981473301
  18821.019542030001      0.234228726265      0.151605726012      0.185061123468
  18821.044677402333      0.223942715917      0.134920645125      0.182591586921
  18821.069812774665      0.213195006040      0.119941761157      0.169870645779
  18821.094948147002      0.212975449936      0.109110700505      0.147510273620
  18821.120083519334      0.208665053365      0.108469017728      0.130853937986
  18821.145218891666      0.200252958842      0.119693033750      0.121567447607
  18821.170354264003      0.194766330963      0.128099959123      0.106244993834
```

In the strongest row the mean of xx, yy and zz is 0.19, so before any further broadening σ = 18821.0 eV × (0.19/1e+07) × 1603 Å³/(ħc = 1973.3 eV Å) = 0.0291 Mb, as 1 Å² is 100 Mb. The table's scale differs from the bands' by a constant, and on theirs that row is at 17.24 eV.

With the PAW file's arbitrary constant, the hole changes the energy by (-1709.385) − (-1907.793) = 198.408 eV, and the lowest empty level is at 2.180 eV. So on the scale with that constant, which isn't the photon's energy, the transitions begin at 200.588 eV. This site stands for Nb3, Nb5.

A hole in Nb4's 1s shell, on a 2×2×2 mesh. The settings with the hole are below, and then the last cycles without it and with it.

```
ENCUT = 450
LREAL = Auto
NBANDS = 435
ISMEAR = 0
SIGMA = 0.03
NELECT = 834.0
METAGGA = R2SCAN
ICORELEVEL = 2
CLNT = 4
CLN = 1
CLL = 0
CLZ = 1

       N       E                     dE             d eps       ncg     rms          rms(c)
DAV:   8    -0.190778207210E+04    0.16384E-03   -0.68425E-03  9810   0.172E-01    0.482E-01
DAV:   9    -0.190778204438E+04    0.27718E-04   -0.60987E-04  6795   0.665E-02
   1 F= -.19077820E+04 E0= -.19077820E+04  d E =-.819121E-23
the core state eigenenergies are
  89-  1s -18895.1494  2s  -2660.0617  2p  -2380.1344  3s   -450.0765  3p   -357.2915
       3d   -205.3600

       N       E                     dE             d eps       ncg     rms          rms(c)
DAV:   4    -0.170937721054E+04   -0.16768E-05   -0.13775E-05  3840   0.122E-02    0.132E-01
DAV:   5    -0.170937721728E+04   -0.67423E-05   -0.33288E-05  3840   0.204E-02
   1 F= -.17093772E+04 E0= -.17093772E+04  d E =-.647396E-17
```

The transitions use 1320 bands on a 3×3×2 mesh, and are amplified 1e+07 times. These are VASP's rows round the strongest, with the energy in eV on its own scale and ε₂ along xx, yy and zz, cut of the off-diagonal columns, which aren't used:

```
  18820.805442741046      0.173508673273      0.198887873526      0.191926934386
  18820.830579272901      0.169415757885      0.202548101175      0.182922314878
  18820.855715804755      0.184154144399      0.208334146668      0.199163885456
  18820.880852336606      0.210397278333      0.227784287418      0.219097038955
  18820.905988868461      0.235359129550      0.259845988806      0.220910096115
  18820.931125400315      0.262156859526      0.292518313104      0.209865627754
  18820.956261932166      0.289094038821      0.300340909223      0.190679201045
  18820.981398464020      0.295960770137      0.269890953812      0.170372430786
  18821.006534995875      0.270822473962      0.219506840159      0.161686162338
  18821.031671527726      0.227658463180      0.177937353319      0.156169370447
  18821.056808059580      0.189801802320      0.161811351950      0.141341060702
  18821.081944591431      0.173718690995      0.165938568030      0.123289612205
  18821.107081123286      0.184743948208      0.173510503178      0.106854797568
```

In the strongest row the mean of xx, yy and zz is 0.26, so before any further broadening σ = 18821.0 eV × (0.26/1e+07) × 1603 Å³/(ħc = 1973.3 eV Å) = 0.0398 Mb, as 1 Å² is 100 Mb. The table's scale differs from the bands' by a constant, and on theirs that row is at 17.18 eV.

With the PAW file's arbitrary constant, the hole changes the energy by (-1709.377) − (-1907.782) = 198.405 eV, and the lowest empty level is at 2.150 eV. So on the scale with that constant, which isn't the photon's energy, the transitions begin at 200.555 eV. This site stands for Nb2, Nb4, Nb6, Nb7, Nb9, Nb11.

A hole in Nb10's 1s shell, on a 2×2×2 mesh. The settings with the hole are below, and then the last cycles without it and with it.

```
ENCUT = 450
LREAL = Auto
NBANDS = 435
ISMEAR = 0
SIGMA = 0.03
NELECT = 834.0
METAGGA = R2SCAN
ICORELEVEL = 2
CLNT = 4
CLN = 1
CLL = 0
CLZ = 1

       N       E                     dE             d eps       ncg     rms          rms(c)
DAV:   8    -0.190778983232E+04    0.69666E-03   -0.78321E-03 10080   0.188E-01    0.534E-01
DAV:   9    -0.190778983125E+04    0.10776E-05   -0.87195E-04  7995   0.754E-02
   1 F= -.19077898E+04 E0= -.19077898E+04  d E =-.102870E-19
the core state eigenenergies are
  89-  1s -18895.1256  2s  -2660.0405  2p  -2380.1128  3s   -450.0589  3p   -357.2738
       3d   -205.3423

       N       E                     dE             d eps       ncg     rms          rms(c)
DAV:  27    -0.170940973946E+04    0.17019E-03   -0.13338E-03  9495   0.717E-02    0.329E-01
DAV:  28    -0.170940969362E+04    0.45838E-04   -0.23560E-04  5115   0.398E-02
   1 F= -.17094097E+04 E0= -.17094097E+04  d E =-.781139E-15
```

The transitions use 1320 bands on a 3×3×2 mesh, and are amplified 1e+07 times. These are VASP's rows round the strongest, with the energy in eV on its own scale and ε₂ along xx, yy and zz, cut of the off-diagonal columns, which aren't used:

```
  18823.431277013671      0.082736898209      0.128078660163      0.111272835162
  18823.456412369327      0.076191805311      0.131544891822      0.131174093918
  18823.481547724983      0.074862979361      0.142158042408      0.134119263125
  18823.506683080639      0.091888050690      0.167481496990      0.140825221765
  18823.531818436295      0.133191325669      0.217592486695      0.183429990479
  18823.556953791947      0.177172590596      0.264171206860      0.234687461763
  18823.582089147603      0.194581158119      0.262282402596      0.238889142418
  18823.607224503259      0.176194681751      0.208336458248      0.197534450915
  18823.632359858915      0.141999244739      0.143978113267      0.156158327819
  18823.657495214567      0.121924499442      0.108726970194      0.144237869193
  18823.682630570223      0.119720196542      0.101233047319      0.154992430128
  18823.707765925879      0.115444491896      0.104724175002      0.166121030186
  18823.732901281535      0.101325954749      0.119906845650      0.171619802887
```

In the strongest row the mean of xx, yy and zz is 0.232, so before any further broadening σ = 18823.6 eV × (0.232/1e+07) × 1603 Å³/(ħc = 1973.3 eV Å) = 0.0355 Mb, as 1 Å² is 100 Mb. The table's scale differs from the bands' by a constant, and on theirs that row is at 19.80 eV.

With the PAW file's arbitrary constant, the hole changes the energy by (-1709.410) − (-1907.790) = 198.380 eV, and the lowest empty level is at 2.188 eV. So on the scale with that constant, which isn't the photon's energy, the transitions begin at 200.568 eV. This site stands for Nb8, Nb10, Nb12.

### KNbO3, a competing phase

Within 0.02 Å its space group is R3m, and its cell of 5 atoms has these vectors in Å, which fix x, y and z: a₁ = (2.8305, 1.6342, 2.3186); a₂ = (-2.8305, 1.6342, 2.3186); a₃ = (0.0000, -3.2684, 2.3186). Each atom's number in VASP's tables for this cell (a supercell has its own), its site and its fractional coordinates are:

```
  1 O1    0.96912 0.47102 0.47102
  2 O1    0.47102 0.96912 0.47102
  3 O1    0.47102 0.47102 0.96912
  4 K1    0.98536 0.98536 0.98537
  5 Nb1   0.49697 0.49697 0.49697
```

(This table is printed above, under “NMR shieldings of KRbNb3TlO9, polymorph F2”.)

Its holes are made in a supercell of 45 atoms, in which a hole's images lie at least 9.0 Å away. The electron leaves the cell, whose charge a uniform background cancels.

With this electronic permittivity, from r²SCAN for independent particles, the images' energy is 0.473 eV.

```
  frequency dependent      REAL DIELECTRIC FUNCTION (independent particle, no local field effects) density-density
     E(ev)        X           Y           Z
  ------------------------------------------------
    0.000000    5.415229    5.415229    4.982078
```

Only the diagonal is shown and used.

A hole in O1's 1s shell, on a 2×2×2 mesh. The settings with the hole are below, and then the last cycles without it and with it.

(This output is printed above, under “Core-level photoemission of KRbNb3TlO9, polymorph F2”.)

The transitions use 496 bands on a 3×3×3 mesh, and are amplified 10000 times. These are VASP's rows round the strongest, with the energy in eV on its own scale and ε₂ along xx, yy and zz, cut of the off-diagonal columns, which aren't used:

```
    517.405202134239      0.030126770775      0.031055376114      0.127082090718
    517.427633453661      0.032449120235      0.026380219285      0.135120223101
    517.450064773084      0.086180021932      0.071060566682      0.289741768525
    517.472496092507      0.237862563934      0.214818223422      0.770275944565
    517.494927411930      0.504967015346      0.500028608894      1.628324303577
    517.517358731352      0.812454075230      0.890853450408      2.542469471760
    517.539790050775      1.009632479256      1.266939923753      2.938001410396
    517.562221370198      0.994025230573      1.526661853742      2.588344624936
    517.584652689620      0.802399097405      1.624756320005      1.859924984032
    517.607084009043      0.552098571857      1.505343417754      1.194565660784
    517.629515328466      0.331023864980      1.163443171890      0.716138303018
    517.651946647889      0.174652848763      0.755373441943      0.399611664674
    517.674377967311      0.092137072609      0.482745602993      0.238909408781
```

In the strongest row the mean of xx, yy and zz is 1.74, so before any further broadening σ = 517.5 eV × (1.74/10000) × 579 Å³/(ħc = 1973.3 eV Å) = 2.64 Mb, as 1 Å² is 100 Mb. The table's scale differs from the bands' by a constant, and on theirs that row is at 2.84 eV.

With the PAW file's arbitrary constant, the hole changes the energy by (-685.733) − (-556.913) = -128.820 eV, and the lowest empty level is at 2.416 eV. So on the scale with that constant, which isn't the photon's energy, the transitions begin at -126.404 eV. This site stands for O1.

A hole in K1's 1s shell, on a 2×2×2 mesh. The settings with the hole are below, and then the last cycles without it and with it.

```
ENCUT = 450
LREAL = Auto
NBANDS = 171
ISMEAR = 0
SIGMA = 0.03
NELECT = 326.0
METAGGA = R2SCAN
ICORELEVEL = 2
CLNT = 2
CLN = 1
CLL = 0
CLZ = 1

       N       E                     dE             d eps       ncg     rms          rms(c)
DAV:   7    -0.559519705344E+03    0.12279E-04   -0.68030E-04  1536   0.839E-02    0.532E-02
DAV:   8    -0.559519740553E+03   -0.35209E-04   -0.88318E-05   840   0.555E-02
   1 F= -.55951974E+03 E0= -.55951974E+03  d E =-.460893E-11
the core state eigenenergies are
  28-  1s  -3551.9739  2s   -356.5126  2p   -283.4630

       N       E                     dE             d eps       ncg     rms          rms(c)
DAV:  18    -0.578483629137E+03    0.17766E-04   -0.54194E-04  1512   0.649E-02    0.212E-01
DAV:  19    -0.578483611701E+03    0.17436E-04   -0.40057E-05   832   0.375E-02
   1 F= -.57848361E+03 E0= -.57848361E+03  d E =-.140920E-23
```

The transitions use 496 bands on a 3×3×3 mesh, and are amplified 500000 times. These are VASP's rows round the strongest, with the energy in eV on its own scale and ε₂ along xx, yy and zz, cut of the off-diagonal columns, which aren't used:

```
   3538.280048410429      0.935336057574      0.935336057567      2.150930976277
   3538.304521869406      1.200748329792      1.200748329783      1.924199975003
   3538.328995328382      1.303667491600      1.303667491590      1.278749446849
   3538.353468787359      1.203539119178      1.203539119168      0.772972736370
   3538.377942246336      1.294937917295      1.294937917285      0.946078051357
   3538.402415705313      1.897501139684      1.897501139669      1.857826558254
   3538.426889164289      2.475749450869      2.475749450850      2.760428146806
   3538.451362623266      2.252972011637      2.252972011620      2.758396685025
   3538.475836082242      1.511548541978      1.511548541966      2.163097065740
   3538.500309541219      1.017989432287      1.017989432279      1.809766816168
   3538.524783000196      0.805490190013      0.805490190007      1.579380618280
   3538.549256459173      0.600141381904      0.600141381899      1.076647790264
   3538.573729918150      0.537710952714      0.537710952710      0.566851289930
```

In the strongest row the mean of xx, yy and zz is 2.57, so before any further broadening σ = 3538.4 eV × (2.57/500000) × 579 Å³/(ħc = 1973.3 eV Å) = 0.534 Mb, as 1 Å² is 100 Mb. The table's scale differs from the bands' by a constant, and on theirs that row is at 14.22 eV.

With the PAW file's arbitrary constant, the hole changes the energy by (-578.484) − (-559.520) = -18.964 eV, and the lowest empty level is at 2.894 eV. So on the scale with that constant, which isn't the photon's energy, the transitions begin at -16.070 eV. This site stands for K1.

A hole in Nb1's 1s shell, on a 2×2×2 mesh. The settings with the hole are below, and then the last cycles without it and with it.

```
ENCUT = 450
LREAL = Auto
NBANDS = 171
ISMEAR = 0
SIGMA = 0.03
NELECT = 326.0
METAGGA = R2SCAN
ICORELEVEL = 2
CLNT = 3
CLN = 1
CLL = 0
CLZ = 1

       N       E                     dE             d eps       ncg     rms          rms(c)
DAV:   8    -0.559019466979E+03    0.12637E-03   -0.86017E-04  1408   0.122E-01    0.225E-01
DAV:   9    -0.559019496024E+03   -0.29045E-04   -0.29088E-04  1408   0.609E-02
   1 F= -.55901950E+03 E0= -.55901950E+03  d E =-.300989E-14
the core state eigenenergies are
  37-  1s -18895.6116  2s  -2660.5503  2p  -2380.6208  3s   -450.5771  3p   -357.7924
       3d   -205.8618

       N       E                     dE             d eps       ncg     rms          rms(c)
DAV:  34    -0.360076118974E+03    0.92349E-04   -0.20575E-04  1120   0.658E-02    0.318E-01
DAV:  35    -0.360076135029E+03   -0.16055E-04   -0.72841E-05   872   0.532E-02
   1 F= -.36007614E+03 E0= -.36007614E+03  d E =-.106340E-57
```

The transitions use 496 bands on a 3×3×3 mesh, and are amplified 1e+07 times. These are VASP's rows round the strongest, with the energy in eV on its own scale and ε₂ along xx, yy and zz, cut of the off-diagonal columns, which aren't used:

```
  18820.722472538826      0.649792461307      0.649792461302      1.205463563782
  18820.747623298394      0.544126758947      0.544126758943      1.253323174479
  18820.772774057961      0.559304374215      0.559304374211      1.180574039440
  18820.797924817529      0.660912615306      0.660912615301      1.077227262479
  18820.823075577093      0.834776022485      0.834776022479      0.990171607940
  18820.848226336660      1.044630529179      1.044630529171      0.905795460534
  18820.873377096228      1.171420702566      1.171420702557      0.852078472976
  18820.898527855796      1.056650025627      1.056650025619      0.871590117810
  18820.923678615363      0.728228150707      0.728228150701      0.894727989752
  18820.948829374927      0.437714875874      0.437714875870      0.818595606903
  18820.973980134495      0.348614001346      0.348614001343      0.740563983427
  18820.999130894063      0.395104027253      0.395104027250      0.797581290371
  18821.024281653630      0.434863152844      0.434863152841      0.887933556383
```

In the strongest row the mean of xx, yy and zz is 1.06, so before any further broadening σ = 18820.9 eV × (1.06/1e+07) × 579 Å³/(ħc = 1973.3 eV Å) = 0.0588 Mb, as 1 Å² is 100 Mb. The table's scale differs from the bands' by a constant, and on theirs that row is at 17.10 eV.

With the PAW file's arbitrary constant, the hole changes the energy by (-360.076) − (-559.019) = 198.943 eV, and the lowest empty level is at 1.541 eV. So on the scale with that constant, which isn't the photon's energy, the transitions begin at 200.484 eV. This site stands for Nb1.

### RbNbO3, a competing phase

Within 0.02 Å its space group is P-1, and its cell of 20 atoms has these vectors in Å, which fix x, y and z: a₁ = (5.1024, 0.0030, 0.0023); a₂ = (-0.7433, 8.3041, 0.0301); a₃ = (-0.5426, -3.6296, 8.0477). Each atom's number in VASP's tables for this cell (a supercell has its own), its site and its fractional coordinates are:

(This output is printed above, under “Field gradients at the nuclei of KRbNb3TlO9, polymorph F2”.)

(This table is printed above, under “NMR shieldings of KRbNb3TlO9, polymorph F2”.)

Its holes are made in a supercell of 40 atoms, in which a hole's images lie at least 9.4 Å away. The electron leaves the cell, whose charge a uniform background cancels.

With this electronic permittivity, from r²SCAN for independent particles, the images' energy is 0.603 eV.

(This output is printed above, under “Core-level photoemission of KRbNb3TlO9, polymorph F2”.)

A hole in O1's 1s shell, on a 2×3×2 mesh. The settings with the hole are below, and then the last cycles without it and with it.

(This output is printed above, under “Core-level photoemission of KRbNb3TlO9, polymorph F2”.)

The transitions use 544 bands on a 3×4×3 mesh, and are amplified 10000 times. These are VASP's rows round the strongest, with the energy in eV on its own scale and ε₂ along xx, yy and zz, cut of the off-diagonal columns, which aren't used:

```
    516.495187556891      0.002389847842      0.000944162807      0.001036745069
    516.518036815504      0.025590428465      0.010090516358      0.011078580957
    516.540886074118      0.182701459729      0.071879447873      0.078895287858
    516.563735332732      0.870160529368      0.341494715826      0.374753604186
    516.586584591345      2.765976669041      1.082808146561      1.189501917072
    516.609433849959      5.870540235514      2.294581733996      2.539150720473
    516.632283108573      8.325791267013      3.265086807302      3.741093255295
    516.655132367186      7.912729568942      3.180738017641      4.188021925252
    516.677981625800      5.102899018520      2.284350484753      4.474908440252
    516.700830884414      2.352543952972      1.476765181631      5.263225107573
    516.723680143028      0.916190252283      1.042331614992      5.602379479170
    516.746529401641      0.384706566432      0.701544006683      4.387412441303
    516.769378660255      0.166008339849      0.358524120565      2.340401244429
```

In the strongest row the mean of xx, yy and zz is 5.11, so before any further broadening σ = 516.6 eV × (5.11/10000) × 683 Å³/(ħc = 1973.3 eV Å) = 9.14 Mb, as 1 Å² is 100 Mb. The table's scale differs from the bands' by a constant, and on theirs that row is at 1.93 eV.

With the PAW file's arbitrary constant, the hole changes the energy by (-684.062) − (-556.485) = -127.577 eV, and the lowest empty level is at 1.925 eV. So on the scale with that constant, which isn't the photon's energy, the transitions begin at -125.651 eV. This site stands for O1.

A hole in O4's 1s shell, on a 2×3×2 mesh. The settings with the hole are below, and then the last cycles without it and with it.

(This output is printed above, under “Core-level photoemission of KRbNb3TlO9, polymorph F2”.)

The transitions use 544 bands on a 3×4×3 mesh, and are amplified 10000 times. These are VASP's rows round the strongest, with the energy in eV on its own scale and ε₂ along xx, yy and zz, cut of the off-diagonal columns, which aren't used:

```
    516.570856829187      0.004959701127      0.001431847107      0.005728436584
    516.593553548804      0.038425236432      0.011129036451      0.044171933208
    516.616250268422      0.200509313557      0.058281099860      0.229416070048
    516.638946988039      0.704252228409      0.205492420754      0.802049969514
    516.661643707656      1.663722860788      0.487430941841      1.886133888867
    516.684340427274      2.641553847810      0.777166547498      2.981329777133
    516.707037146891      2.816615436134      0.832208073881      3.165055467035
    516.729733866508      2.015373450639      0.598010068905      2.255062286209
    516.752430586126      0.966997091223      0.288137816419      1.077517698927
    516.775127305743      0.310907823783      0.093020893461      0.345044360474
    516.797824025360      0.066939672184      0.020106644262      0.073997962882
    516.820520744978      0.009645264744      0.002908162216      0.010621860756
    516.843217464595      0.000936805302      0.000287537646      0.001032674474
```

In the strongest row the mean of xx, yy and zz is 2.27, so before any further broadening σ = 516.7 eV × (2.27/10000) × 683 Å³/(ħc = 1973.3 eV Å) = 4.06 Mb, as 1 Å² is 100 Mb. The table's scale differs from the bands' by a constant, and on theirs that row is at 2.00 eV.

With the PAW file's arbitrary constant, the hole changes the energy by (-684.100) − (-556.480) = -127.620 eV, and the lowest empty level is at 1.978 eV. So on the scale with that constant, which isn't the photon's energy, the transitions begin at -125.643 eV. This site stands for O3, O4.

A hole in O5's 1s shell, on a 2×3×2 mesh. The settings with the hole are below, and then the last cycles without it and with it.

(This output is printed above, under “Core-level photoemission of KRbNb3TlO9, polymorph F2”.)

The transitions use 544 bands on a 3×4×3 mesh, and are amplified 10000 times. These are VASP's rows round the strongest, with the energy in eV on its own scale and ε₂ along xx, yy and zz, cut of the off-diagonal columns, which aren't used:

```
    516.527594260484      0.002058071136      0.001649777808      0.001594102183
    516.550272570497      0.018355412288      0.014762115404      0.014174435390
    516.572950880511      0.110133970462      0.088856192342      0.084804156162
    516.595629190525      0.444270593734      0.359540482934      0.341171525395
    516.618307500538      1.203985298928      0.977236271788      0.922261908406
    516.640985810552      2.190279426449      1.782771579221      1.673861727763
    516.663664120566      2.672593028138      2.181142379140      2.038062385553
    516.686342430579      2.185619532064      1.788205264552      1.663407183891
    516.709020740593      1.196984543766      0.981658139100      0.909333217380
    516.731699050606      0.438685636981      0.360572787796      0.332709757120
    516.754377360620      0.107514007136      0.088555068270      0.081417496023
    516.777055670634      0.017609113306      0.014532430639      0.013316485674
    516.799733980647      0.001926207168      0.001592584361      0.001454820800
```

In the strongest row the mean of xx, yy and zz is 2.3, so before any further broadening σ = 516.7 eV × (2.3/10000) × 683 Å³/(ħc = 1973.3 eV Å) = 4.11 Mb, as 1 Å² is 100 Mb. The table's scale differs from the bands' by a constant, and on theirs that row is at 1.96 eV.

With the PAW file's arbitrary constant, the hole changes the energy by (-684.237) − (-556.480) = -127.757 eV, and the lowest empty level is at 1.943 eV. So on the scale with that constant, which isn't the photon's energy, the transitions begin at -125.814 eV. This site stands for O2, O5.

A hole in O6's 1s shell, on a 2×3×2 mesh. The settings with the hole are below, and then the last cycles without it and with it.

(This output is printed above, under “Core-level photoemission of KRbNb3TlO9, polymorph F2”.)

The transitions use 544 bands on a 3×4×3 mesh, and are amplified 10000 times. These are VASP's rows round the strongest, with the energy in eV on its own scale and ε₂ along xx, yy and zz, cut of the off-diagonal columns, which aren't used:

```
    517.968432976456      0.122056713919      0.173763053909      0.163741661242
    517.991022686422      0.297352715101      0.177476350185      0.175113124697
    518.013612396388      0.881348707889      0.149956681730      0.223325830333
    518.036202106354      2.330492709424      0.105457803830      0.331586448245
    518.058791816320      4.734159071374      0.076007116249      0.484428968660
    518.081381526286      7.030807257258      0.068804904910      0.594634202474
    518.103971236253      7.530970132473      0.070661094534      0.566981993573
    518.126560946219      5.852227237815      0.072217763093      0.409394936800
    518.149150656185      3.393599810040      0.076001005185      0.228788806482
    518.171740366151      1.555422071199      0.087704121511      0.109496693763
    518.194330076117      0.618403802414      0.103960670562      0.057072086892
    518.216919786084      0.255065538906      0.110599870493      0.041457031127
    518.239509496050      0.147622633734      0.096685593303      0.036808691345
```

In the strongest row the mean of xx, yy and zz is 2.72, so before any further broadening σ = 518.1 eV × (2.72/10000) × 683 Å³/(ħc = 1973.3 eV Å) = 4.88 Mb, as 1 Å² is 100 Mb. The table's scale differs from the bands' by a constant, and on theirs that row is at 3.40 eV.

With the PAW file's arbitrary constant, the hole changes the energy by (-683.906) − (-556.472) = -127.433 eV, and the lowest empty level is at 2.221 eV. So on the scale with that constant, which isn't the photon's energy, the transitions begin at -125.213 eV. This site stands for O6.

A hole in Rb1's 1s shell, on a 2×3×2 mesh. The settings with the hole are below, and then the last cycles without it and with it.

```
ENCUT = 450
LREAL = Auto
NBANDS = 153
ISMEAR = 0
SIGMA = 0.03
NELECT = 290.0
METAGGA = R2SCAN
ICORELEVEL = 2
CLNT = 2
CLN = 1
CLL = 0
CLZ = 1

       N       E                     dE             d eps       ncg     rms          rms(c)
DAV:  10    -0.558801887421E+03   -0.70161E-05   -0.41619E-04  2768   0.733E-02    0.459E-02
DAV:  11    -0.558801884363E+03    0.30576E-05   -0.55289E-05  1504   0.411E-02
   1 F= -.55880188E+03 E0= -.55880188E+03  d E =-.563732E-11
the core state eigenenergies are
  25-  1s -15108.3120  2s  -2030.3847  2p  -1804.0732  3s   -304.2595  3p   -230.3945
       3d   -107.8153

       N       E                     dE             d eps       ncg     rms          rms(c)
DAV:  43    -0.288013697653E+03    0.46068E-04   -0.23536E-04  2296   0.499E-02    0.504E-01
DAV:  44    -0.288013694309E+03    0.33441E-05   -0.93548E-05  1664   0.418E-02
   1 F= -.28801369E+03 E0= -.28801369E+03  d E =-.872818E-35
```

The transitions use 544 bands on a 3×4×3 mesh, and are amplified 9e+06 times. These are VASP's rows round the strongest, with the energy in eV on its own scale and ε₂ along xx, yy and zz, cut of the off-diagonal columns, which aren't used:

```
  15045.886734267975      0.437542319613      0.436567717289      0.437459080395
  15045.911473235896      0.375184525001      0.435376664807      0.452761647164
  15045.936212203816      0.346109404381      0.395923027097      0.430251765620
  15045.960951171735      0.394530129348      0.362475579752      0.423269890107
  15045.985690139656      0.494650484063      0.403430844937      0.543888725378
  15046.010429107577      0.528060583893      0.482876377981      0.787683409727
  15046.035168075496      0.434762028020      0.485529144290      1.058006297225
  15046.059907043416      0.301957539600      0.394894976624      1.243180401040
  15046.084646011337      0.235935302892      0.290857545851      1.285431133571
  15046.109384979256      0.252398444211      0.209992580747      1.302241534701
  15046.134123947177      0.311868741572      0.148698241644      1.396424360187
  15046.158862915097      0.341375870776      0.113910340385      1.414984553205
  15046.183601883016      0.297023963687      0.102741541576      1.275494610163
```

In the strongest row the mean of xx, yy and zz is 0.659, so before any further broadening σ = 15046.0 eV × (0.659/9e+06) × 683 Å³/(ħc = 1973.3 eV Å) = 0.0382 Mb, as 1 Å² is 100 Mb. The table's scale differs from the bands' by a constant, and on theirs that row is at 12.75 eV.

With the PAW file's arbitrary constant, the hole changes the energy by (-288.014) − (-558.802) = 270.788 eV, and the lowest empty level is at 2.761 eV. So on the scale with that constant, which isn't the photon's energy, the transitions begin at 273.550 eV. This site stands for Rb1.

A hole in Rb2's 1s shell, on a 2×3×2 mesh. The settings with the hole are below, and then the last cycles without it and with it.

```
ENCUT = 450
LREAL = Auto
NBANDS = 153
ISMEAR = 0
SIGMA = 0.03
NELECT = 290.0
METAGGA = R2SCAN
ICORELEVEL = 2
CLNT = 2
CLN = 1
CLL = 0
CLZ = 1

       N       E                     dE             d eps       ncg     rms          rms(c)
DAV:   8    -0.558835952562E+03   -0.32161E-04   -0.46524E-04  2928   0.808E-02    0.113E-01
DAV:   9    -0.558835948723E+03    0.38384E-05   -0.31696E-05  1472   0.363E-02
   1 F= -.55883595E+03 E0= -.55883595E+03  d E =-.136185E-11
the core state eigenenergies are
  25-  1s -15108.2488  2s  -2030.3283  2p  -1804.0157  3s   -304.2181  3p   -230.3535
       3d   -107.7745

       N       E                     dE             d eps       ncg     rms          rms(c)
DAV:   4    -0.288200992596E+03    0.22347E-04   -0.21121E-05  1472   0.288E-02    0.127E-01
DAV:   5    -0.288200990264E+03    0.23324E-05   -0.11116E-05  1472   0.183E-02
   1 F= -.28820099E+03 E0= -.28820099E+03  d E =-.301615E-27
```

The transitions use 544 bands on a 3×4×3 mesh, and are amplified 9e+06 times. These are VASP's rows round the strongest, with the energy in eV on its own scale and ε₂ along xx, yy and zz, cut of the off-diagonal columns, which aren't used:

```
  15038.241189160968      0.439117740768      0.384451533003      0.178398882346
  15038.265920807446      0.472309321448      0.425755035173      0.155419728632
  15038.290652453925      0.498411339455      0.462249939407      0.162456129017
  15038.315384100402      0.624660068797      0.599472512956      0.230365680330
  15038.340115746882      0.897294626585      0.884611242781      0.358080930851
  15038.364847393359      1.164018895808      1.147976683739      0.473151985589
  15038.389579039838      1.185606190069      1.141853406421      0.483345962504
  15038.414310686318      0.889903870089      0.829557057210      0.371072388444
  15038.439042332795      0.475399204032      0.436229419293      0.216528141222
  15038.463773979274      0.184647818649      0.187677880229      0.113995330964
  15038.488505625752      0.078108475274      0.123693851063      0.095818033032
  15038.513237272231      0.098078847500      0.164827064380      0.130571720904
  15038.537968918708      0.200277181169      0.241258434371      0.172479214051
```

In the strongest row the mean of xx, yy and zz is 0.937, so before any further broadening σ = 15038.4 eV × (0.937/9e+06) × 683 Å³/(ħc = 1973.3 eV Å) = 0.0542 Mb, as 1 Å² is 100 Mb. The table's scale differs from the bands' by a constant, and on theirs that row is at 5.10 eV.

With the PAW file's arbitrary constant, the hole changes the energy by (-288.201) − (-558.836) = 270.635 eV, and the lowest empty level is at 2.704 eV. So on the scale with that constant, which isn't the photon's energy, the transitions begin at 273.339 eV. This site stands for Rb2.

A hole in Rb3's 1s shell, on a 2×3×2 mesh. The settings with the hole are below, and then the last cycles without it and with it.

```
ENCUT = 450
LREAL = Auto
NBANDS = 153
ISMEAR = 0
SIGMA = 0.03
NELECT = 290.0
METAGGA = R2SCAN
ICORELEVEL = 2
CLNT = 2
CLN = 1
CLL = 0
CLZ = 1

       N       E                     dE             d eps       ncg     rms          rms(c)
DAV:   8    -0.558807345861E+03    0.87017E-04   -0.52166E-03  3616   0.226E-01    0.191E-01
DAV:   9    -0.558807351989E+03   -0.61281E-05   -0.34318E-04  2616   0.842E-02
   1 F= -.55880735E+03 E0= -.55880735E+03  d E =-.533908E-14
the core state eigenenergies are
  25-  1s -15108.1587  2s  -2030.2337  2p  -1803.9218  3s   -304.1142  3p   -230.2494
       3d   -107.6702

       N       E                     dE             d eps       ncg     rms          rms(c)
DAV:   4    -0.288262530541E+03    0.42399E-04   -0.12579E-05  1488   0.207E-02    0.451E-02
DAV:   5    -0.288262530092E+03    0.44841E-06   -0.59065E-06  1472   0.145E-02
   1 F= -.28826253E+03 E0= -.28826253E+03  d E =-.126450E-24
```

The transitions use 544 bands on a 3×4×3 mesh, and are amplified 9e+06 times. These are VASP's rows round the strongest, with the energy in eV on its own scale and ε₂ along xx, yy and zz, cut of the off-diagonal columns, which aren't used:

```
  15046.263550661020      0.386011050288      0.217668498703      0.748240289102
  15046.288281249208      0.349740848719      0.214414641331      0.672937911866
  15046.313011837397      0.347795335206      0.202943537832      0.590541663843
  15046.337742425587      0.410479513285      0.201559581441      0.528475208002
  15046.362473013776      0.571627511544      0.254938759362      0.538214824178
  15046.387203601964      0.747429407613      0.339285351283      0.593533811118
  15046.411934190153      0.793362322670      0.386266851249      0.588090044482
  15046.436664778343      0.722926920165      0.397593299586      0.540331457603
  15046.461395366532      0.661070842484      0.406404538500      0.538559016028
  15046.486125954722      0.657964083850      0.402558289469      0.559954227941
  15046.510856542909      0.686612859036      0.376943711611      0.536026023596
  15046.535587131099      0.711574690577      0.354266424012      0.461999815650
  15046.560317719288      0.737191839735      0.368989305210      0.399634043407
```

In the strongest row the mean of xx, yy and zz is 0.589, so before any further broadening σ = 15046.4 eV × (0.589/9e+06) × 683 Å³/(ħc = 1973.3 eV Å) = 0.0341 Mb, as 1 Å² is 100 Mb. The table's scale differs from the bands' by a constant, and on theirs that row is at 13.13 eV.

With the PAW file's arbitrary constant, the hole changes the energy by (-288.263) − (-558.807) = 270.545 eV, and the lowest empty level is at 2.749 eV. So on the scale with that constant, which isn't the photon's energy, the transitions begin at 273.294 eV. This site stands for Rb3.

A hole in Nb2's 1s shell, on a 2×3×2 mesh. The settings with the hole are below, and then the last cycles without it and with it.

```
ENCUT = 450
LREAL = Auto
NBANDS = 153
ISMEAR = 0
SIGMA = 0.03
NELECT = 290.0
METAGGA = R2SCAN
ICORELEVEL = 2
CLNT = 3
CLN = 1
CLL = 0
CLZ = 1

       N       E                     dE             d eps       ncg     rms          rms(c)
DAV:   8    -0.558585622369E+03   -0.47638E-05   -0.17061E-03  3048   0.165E-01    0.693E-02
DAV:   9    -0.558585621577E+03    0.79249E-06   -0.23063E-04  2336   0.598E-02
   1 F= -.55858562E+03 E0= -.55858562E+03  d E =-.865479E-11
the core state eigenenergies are
  33-  1s -18896.1732  2s  -2661.0910  2p  -2381.1608  3s   -451.1606  3p   -358.3757
       3d   -206.4408

       N       E                     dE             d eps       ncg     rms          rms(c)
DAV:  15    -0.358949412790E+03   -0.32065E-04   -0.16586E-03  3672   0.151E-01    0.478E-01
DAV:  16    -0.358949396787E+03    0.16002E-04   -0.27742E-04  2728   0.699E-02
   1 F= -.35894940E+03 E0= -.35894940E+03  d E =-.364380E-41
```

The transitions use 544 bands on a 3×4×3 mesh, and are amplified 1e+07 times. These are VASP's rows round the strongest, with the energy in eV on its own scale and ε₂ along xx, yy and zz, cut of the off-diagonal columns, which aren't used:

```
  18807.179246667616      0.019154856084      0.011251465531      0.007968173657
  18807.204422138366      0.040596183528      0.034625948957      0.020404375509
  18807.229597609115      0.070487203553      0.093739426619      0.051336017828
  18807.254773079865      0.118955405588      0.222652065514      0.128401484516
  18807.279948550615      0.203377938676      0.439295593096      0.276862937410
  18807.305124021364      0.312469691745      0.682483333336      0.463076477676
  18807.330299492114      0.393486778773      0.820895186510      0.580718111564
  18807.355474962864      0.404443880754      0.776974796904      0.546176725511
  18807.380650433617      0.362363340534      0.610096471790      0.395522462403
  18807.405825904367      0.303965685969      0.433262809751      0.241143748723
  18807.431001375116      0.235274168742      0.301305710795      0.151137257912
  18807.456176845866      0.166962849140      0.231193949059      0.113869382947
  18807.481352316616      0.126819774384      0.223936958238      0.093999305115
```

In the strongest row the mean of xx, yy and zz is 0.598, so before any further broadening σ = 18807.3 eV × (0.598/1e+07) × 683 Å³/(ħc = 1973.3 eV Å) = 0.039 Mb, as 1 Å² is 100 Mb. The table's scale differs from the bands' by a constant, and on theirs that row is at 3.55 eV.

With the PAW file's arbitrary constant, the hole changes the energy by (-358.949) − (-558.586) = 199.636 eV, and the lowest empty level is at 0.422 eV. So on the scale with that constant, which isn't the photon's energy, the transitions begin at 200.059 eV. This site stands for Nb1, Nb2.

### NbTlO3, a competing phase

Within 0.02 Å its space group is R-3, and its cell of 10 atoms has these vectors in Å, which fix x, y and z: a₁ = (-5.3830, 0.0000, 0.0000); a₂ = (2.6915, -4.6618, 0.0000); a₃ = (2.6915, 1.5539, 6.6048). Each atom's number in VASP's tables for this cell (a supercell has its own), its site and its fractional coordinates are:

(This output is printed above, under “NMR shieldings of KRbNb3TlO9, polymorph F2”.)

(This table is printed above, under “NMR shieldings of KRbNb3TlO9, polymorph F2”.)

Its holes are made in a supercell of 40 atoms, in which a hole's images lie at least 9.1 Å away. The electron leaves the cell, whose charge a uniform background cancels.

With this electronic permittivity, from r²SCAN for independent particles, the images' energy is 0.449 eV.

(This output is printed above, under “Core-level photoemission of KRbNb3TlO9, polymorph F2”.)

A hole in O1's 1s shell, on a 2×2×2 mesh. The settings with the hole are below, and then the last cycles without it and with it.

(This output is printed above, under “Core-level photoemission of KRbNb3TlO9, polymorph F2”.)

The transitions use 512 bands on a 3×3×3 mesh, and are amplified 10000 times. These are VASP's rows round the strongest, with the energy in eV on its own scale and ε₂ along xx, yy and zz, cut of the off-diagonal columns, which aren't used:

```
    518.697337464819      0.010494055096      0.000388654928      0.026636803752
    518.719701888907      0.054841557454      0.001946867546      0.143728324895
    518.742066312994      0.204536864490      0.006979002035      0.557380742355
    518.764430737081      0.555005273689      0.018460168500      1.586728679114
    518.786795161169      1.122071637916      0.037288856297      3.385716068228
    518.809159585256      1.736880353481      0.058873034275      5.483585365354
    518.831524009343      2.135233856033      0.072656333926      6.728261213466
    518.853888433430      2.260926515720      0.069505291543      6.177881871934
    518.876252857518      2.445589681044      0.053674814167      4.240792147626
    518.898617281605      3.058240229030      0.040314076678      2.341599114613
    518.920981705692      3.933830285743      0.037748548728      1.371973876537
    518.943346129779      4.443129404807      0.041714790881      1.135309553578
    518.965710553867      4.189947878582      0.045512968207      1.080003803827
```

In the strongest row the mean of xx, yy and zz is 2.98, so before any further broadening σ = 518.8 eV × (2.98/10000) × 663 Å³/(ħc = 1973.3 eV Å) = 5.19 Mb, as 1 Å² is 100 Mb. The table's scale differs from the bands' by a constant, and on theirs that row is at 4.13 eV.

With the PAW file's arbitrary constant, the hole changes the energy by (-985.690) − (-856.013) = -129.676 eV, and the lowest empty level is at 4.085 eV. So on the scale with that constant, which isn't the photon's energy, the transitions begin at -125.592 eV. This site stands for O1.

A hole in Nb1's 1s shell, on a 2×2×2 mesh. The settings with the hole are below, and then the last cycles without it and with it.

```
ENCUT = 450
LREAL = Auto
NBANDS = 137
ISMEAR = 0
SIGMA = 0.03
NELECT = 258.0
METAGGA = R2SCAN
ICORELEVEL = 2
CLNT = 2
CLN = 1
CLL = 0
CLZ = 1

       N       E                     dE             d eps       ncg     rms          rms(c)
DAV:  12    -0.858116589136E+03   -0.41638E-04   -0.16308E-04  1792   0.598E-02    0.240E-01
DAV:  13    -0.858116562111E+03    0.27024E-04   -0.31877E-05  1312   0.440E-02
   1 F= -.85811656E+03 E0= -.85811656E+03  d E =-.335054E-25
the core state eigenenergies are
  25-  1s -18894.5856  2s  -2659.5186  2p  -2379.5885  3s   -449.5643  3p   -356.7796
       3d   -204.8473

       N       E                     dE             d eps       ncg     rms          rms(c)
DAV:  49    -0.660324482933E+03    0.78435E-04   -0.43391E-05  1376   0.386E-02    0.336E-01
DAV:  50    -0.660324451083E+03    0.31849E-04   -0.23599E-05  1312   0.293E-02
   1 F= -.66032445E+03 E0= -.66032445E+03  d E =-.173722E-36
```

The transitions use 512 bands on a 3×3×3 mesh, and are amplified 1e+07 times. These are VASP's rows round the strongest, with the energy in eV on its own scale and ε₂ along xx, yy and zz, cut of the off-diagonal columns, which aren't used:

```
  18825.955442405051      0.444963755907      0.426661351901      0.248601263609
  18825.980586870395      0.408911495542      0.389429799606      0.245404074603
  18826.005731335736      0.357647070056      0.350001775014      0.227628271334
  18826.030875801076      0.339490058838      0.382819495278      0.240464247205
  18826.056020266420      0.388526102763      0.496945888456      0.339848898392
  18826.081164731761      0.454327999510      0.604687752964      0.476262656448
  18826.106309197101      0.467452050266      0.622920960211      0.518464151428
  18826.131453662445      0.428735311797      0.580819497587      0.436613348380
  18826.156598127785      0.397621563891      0.543200305689      0.327202462605
  18826.181742593126      0.411360816248      0.516812188917      0.266700087837
  18826.206887058470      0.427672902968      0.476572901917      0.257536583539
  18826.232031523810      0.392041819504      0.416690266530      0.272222819581
  18826.257175989151      0.321408110204      0.348043472254      0.271907501137
```

In the strongest row the mean of xx, yy and zz is 0.536, so before any further broadening σ = 18826.1 eV × (0.536/1e+07) × 663 Å³/(ħc = 1973.3 eV Å) = 0.0339 Mb, as 1 Å² is 100 Mb. The table's scale differs from the bands' by a constant, and on theirs that row is at 22.33 eV.

With the PAW file's arbitrary constant, the hole changes the energy by (-660.324) − (-858.117) = 197.792 eV, and the lowest empty level is at 2.739 eV. So on the scale with that constant, which isn't the photon's energy, the transitions begin at 200.532 eV. This site stands for Nb1.

### The spectra

Each is the mean over directions and sites, broadened by a Gaussian of 0.7 eV and a Lorentzian of 0.4 eV. Energies are counted from where the reference's curve first reaches half its greatest height. Two crystals' maxima need not be the same features. So the reference's whole curve is moved, in steps of 0.01 eV up to 4 either way, and scaled, until it fits the other best by least squares, leaving out the last 4 eV. The misfit is the root mean square of what is left, as a share of the curve's own, and the shift is given only where that is under 15%. Transitions are kept up to 20 eV above the lowest empty level, or until bands run out, so an edge with weak low states ends soon after its main peak. A charged cell's images would raise a tightly bound final state by their energy and lower a free one by as much, so they aren't corrected for. The error bar is the largest of the difference between two crystals' image energies, the fit's own uncertainty, taken as half the range of shifts whose misfit is within a tenth of the best, and the spectra's step of 0.05 eV. Tl's edge in KRbNb3TlO9 wasn't calculated. In F2-230 these sites' edges stand in for their element's other sites: O20, O21, O28 and O29 (of 36 sites); K1, K2 and K4 (of 4 sites); Rb1, Rb2 and Rb3 (of 4 sites); Nb1, Nb3, Nb4 and Nb10 (of 12 sites). Transitions were kept up to at most 20 eV above the lowest empty level, and these curves end within 1 eV of their highest point: Nb's in RbNbO3 and NbTlO3. So their main peak may be missing from the maxima, and a zero that one of them sets is only at half the height that it had reached.

#### O

The curves' zero, the half height of KNbO3's, lies at -125.97 eV on the scale with the file's constant. The cross-sections are in Mb per atom.

| Energy (eV) | KRbNb3TlO9 (F2) | KNbO3 | RbNbO3 | NbTlO3 |
| --- | --- | --- | --- | --- |
| -3.45 | 0.00699 | 0.00634 | 0.00593 | 0.00697 |
| -3.20 | 0.0081 | 0.00729 | 0.00691 | 0.00807 |
| -2.95 | 0.00969 | 0.00852 | 0.00802 | 0.00936 |
| -2.70 | 0.0116 | 0.0101 | 0.00935 | 0.0109 |
| -2.45 | 0.0142 | 0.0122 | 0.0111 | 0.0129 |
| -2.20 | 0.0177 | 0.0151 | 0.0133 | 0.0155 |
| -1.95 | 0.0226 | 0.0191 | 0.0164 | 0.019 |
| -1.70 | 0.0298 | 0.0249 | 0.0205 | 0.0237 |
| -1.45 | 0.0414 | 0.0343 | 0.0261 | 0.0303 |
| -1.20 | 0.0632 | 0.0519 | 0.0344 | 0.0398 |
| -0.95 | 0.111 | 0.09 | 0.0478 | 0.0548 |
| -0.70 | 0.218 | 0.169 | 0.074 | 0.0815 |
| -0.45 | 0.403 | 0.303 | 0.132 | 0.139 |
| -0.20 | 0.607 | 0.457 | 0.254 | 0.276 |
| +0.05 | 0.724 | 0.565 | 0.446 | 0.544 |
| +0.30 | 0.73 | 0.615 | 0.632 | 0.884 |
| +0.55 | 0.682 | 0.656 | 0.728 | 1.09 |
| +0.80 | 0.619 | 0.679 | 0.75 | 1.04 |
| +1.05 | 0.542 | 0.639 | 0.76 | 0.859 |
| +1.30 | 0.452 | 0.542 | 0.738 | 0.681 |
| +1.55 | 0.362 | 0.428 | 0.65 | 0.565 |
| +1.80 | 0.288 | 0.326 | 0.545 | 0.495 |
| +2.05 | 0.241 | 0.251 | 0.482 | 0.449 |
| +2.30 | 0.234 | 0.208 | 0.457 | 0.418 |
| +2.55 | 0.281 | 0.199 | 0.438 | 0.398 |
| +2.80 | 0.371 | 0.225 | 0.423 | 0.395 |
| +3.05 | 0.472 | 0.283 | 0.442 | 0.426 |
| +3.30 | 0.576 | 0.362 | 0.517 | 0.514 |
| +3.55 | 0.687 | 0.45 | 0.642 | 0.649 |
| +3.80 | 0.772 | 0.524 | 0.783 | 0.805 |
| +4.05 | 0.806 | 0.558 | 0.894 | 0.96 |
| +4.30 | 0.808 | 0.563 | 0.938 | 1.09 |
| +4.55 | 0.785 | 0.582 | 0.911 | 1.14 |
| +4.80 | 0.734 | 0.619 | 0.847 | 1.08 |
| +5.05 | 0.669 | 0.633 | 0.776 | 0.929 |
| +5.30 | 0.623 | 0.622 | 0.717 | 0.765 |
| +5.55 | 0.609 | 0.623 | 0.671 | 0.628 |
| +5.80 | 0.613 | 0.655 | 0.637 | 0.511 |
| +6.05 | 0.621 | 0.728 | 0.613 | 0.41 |
| +6.30 | 0.627 | 0.836 | 0.594 | 0.331 |
| +6.55 | 0.629 | 0.962 | 0.572 | 0.278 |
| +6.80 | 0.636 | 1.07 | 0.541 | 0.244 |
| +7.05 | 0.65 | 1.09 | 0.503 | 0.226 |
| +7.30 | 0.665 | 1 | 0.468 | 0.237 |
| +7.55 | 0.674 | 0.879 | 0.444 | 0.285 |
| +7.80 | 0.667 | 0.768 | 0.425 | 0.339 |
| +8.05 | 0.648 | 0.694 | 0.406 | 0.369 |
| +8.30 | 0.625 | 0.666 | 0.391 | 0.377 |
| +8.55 | 0.604 | 0.694 | 0.385 | 0.38 |
| +8.80 | 0.581 | 0.755 | 0.391 | 0.386 |
| +9.05 | 0.542 | 0.766 | 0.403 | 0.402 |
| +9.30 | 0.48 | 0.682 | 0.419 | 0.425 |
| +9.55 | 0.413 | 0.544 | 0.439 | 0.443 |
| +9.80 | 0.37 | 0.421 | 0.459 | 0.449 |
| +10.05 | 0.366 | 0.335 | 0.482 | 0.445 |
| +10.30 | 0.398 | 0.27 | 0.512 | 0.438 |
| +10.55 | 0.455 | 0.224 | 0.546 | 0.432 |
| +10.80 | 0.505 | 0.219 | 0.575 | 0.43 |
| +11.05 | 0.515 | 0.262 | 0.589 | 0.442 |
| +11.30 | 0.49 | 0.328 | 0.593 | 0.47 |
| +11.55 | 0.468 | 0.387 | 0.597 | 0.499 |
| +11.80 | 0.48 | 0.438 | 0.602 | 0.516 |
| +12.05 | 0.532 | 0.494 | 0.595 | 0.519 |
| +12.30 | 0.603 | 0.547 | 0.573 | 0.519 |
| +12.55 | 0.657 | 0.592 | 0.54 | 0.53 |
| +12.80 | 0.667 | 0.644 | 0.509 | 0.547 |
| +13.05 | 0.634 | 0.722 | 0.492 | 0.554 |
| +13.30 | 0.578 | 0.814 | 0.488 | 0.543 |
| +13.55 | 0.519 | 0.87 | 0.489 | 0.526 |
| +13.80 | 0.471 | 0.85 | 0.492 | 0.514 |
| +14.05 | 0.437 | 0.766 | 0.495 | 0.513 |
| +14.30 | 0.415 | 0.66 | 0.493 | 0.523 |
| +14.55 | 0.404 | 0.558 | 0.483 | 0.535 |
| +14.80 | 0.395 | 0.465 | 0.467 | 0.529 |
| +15.05 | 0.379 | 0.38 | 0.447 | 0.504 |
| +15.30 | 0.35 | 0.307 | 0.425 | 0.482 |
| +15.55 | 0.317 | 0.252 | 0.407 | 0.477 |
| +15.80 | 0.294 | 0.219 | 0.395 | 0.484 |
| +16.05 | 0.287 | 0.208 | 0.387 | 0.502 |
| +16.30 | 0.293 | 0.208 | 0.381 | 0.534 |
| +16.55 | 0.303 | 0.209 | 0.376 | 0.562 |
| +16.80 | 0.315 | 0.205 | 0.375 | 0.557 |
| +17.05 | 0.335 | 0.194 | 0.378 | 0.517 |
| +17.30 | 0.365 | 0.177 | 0.382 | 0.462 |
| +17.55 | 0.402 | 0.165 | 0.381 | 0.416 |
| +17.80 | 0.437 | 0.165 | 0.377 | 0.385 |
| +18.05 | 0.461 | 0.177 | 0.374 | 0.368 |
| +18.30 | 0.471 | 0.199 | 0.375 | 0.365 |
| +18.55 |  |  | 0.377 | 0.367 |
| +18.80 |  |  | 0.379 | 0.375 |
| +19.05 |  |  |  | 0.402 |

#### K

The curves' zero, the half height of KNbO3's, lies at -9.09 eV on the scale with the file's constant. The cross-sections are in Mb per atom.

| Energy (eV) | KRbNb3TlO9 (F2) | KNbO3 |
| --- | --- | --- |
| -10.00 | 0 | 0 |
| -9.75 | 0 | 0 |
| -9.50 | 0 | 0 |
| -9.25 | 0 | 0 |
| -9.00 | 0 | 0 |
| -8.75 | 0 | 0 |
| -8.50 | 0 | 0 |
| -8.25 | 0 | 0 |
| -8.00 | 0 | 0 |
| -7.75 | 0 | 0 |
| -7.50 | 0.000188 | 0 |
| -7.25 | 0.000248 | 0 |
| -7.00 | 0.000346 | 0.00026 |
| -6.75 | 0.000519 | 0.000408 |
| -6.50 | 0.000805 | 0.00063 |
| -6.25 | 0.00125 | 0.00091 |
| -6.00 | 0.00188 | 0.00132 |
| -5.75 | 0.0027 | 0.00193 |
| -5.50 | 0.00365 | 0.00266 |
| -5.25 | 0.00461 | 0.00342 |
| -5.00 | 0.0053 | 0.00418 |
| -4.75 | 0.0054 | 0.00479 |
| -4.50 | 0.00494 | 0.00491 |
| -4.25 | 0.00436 | 0.00451 |
| -4.00 | 0.00415 | 0.00388 |
| -3.75 | 0.00482 | 0.00338 |
| -3.50 | 0.00683 | 0.00335 |
| -3.25 | 0.00993 | 0.00399 |
| -3.00 | 0.0131 | 0.00497 |
| -2.75 | 0.0153 | 0.00586 |
| -2.50 | 0.0165 | 0.00686 |
| -2.25 | 0.017 | 0.00847 |
| -2.00 | 0.0177 | 0.0107 |
| -1.75 | 0.0188 | 0.0137 |
| -1.50 | 0.0201 | 0.0184 |
| -1.25 | 0.0214 | 0.0265 |
| -1.00 | 0.024 | 0.0387 |
| -0.75 | 0.0301 | 0.0535 |
| -0.50 | 0.0422 | 0.0686 |
| -0.25 | 0.0612 | 0.0845 |
| +0.00 | 0.0841 | 0.102 |
| +0.25 | 0.103 | 0.118 |
| +0.50 | 0.111 | 0.126 |
| +0.75 | 0.109 | 0.124 |
| +1.00 | 0.106 | 0.114 |
| +1.25 | 0.107 | 0.0995 |
| +1.50 | 0.113 | 0.0821 |
| +1.75 | 0.12 | 0.0697 |
| +2.00 | 0.126 | 0.0681 |
| +2.25 | 0.13 | 0.0756 |
| +2.50 | 0.137 | 0.0853 |
| +2.75 | 0.143 | 0.0922 |
| +3.00 | 0.144 | 0.0975 |
| +3.25 | 0.138 | 0.105 |
| +3.50 | 0.13 | 0.115 |
| +3.75 | 0.126 | 0.136 |
| +4.00 | 0.13 | 0.17 |
| +4.25 | 0.143 | 0.197 |
| +4.50 | 0.157 | 0.201 |
| +4.75 | 0.16 | 0.185 |
| +5.00 | 0.148 | 0.159 |
| +5.25 | 0.128 | 0.13 |
| +5.50 | 0.108 | 0.109 |
| +5.75 | 0.0917 | 0.0953 |
| +6.00 | 0.0799 | 0.0893 |
| +6.25 | 0.0711 | 0.0895 |
| +6.50 | 0.0649 | 0.0925 |
| +6.75 | 0.0603 | 0.0937 |
| +7.00 | 0.0561 | 0.0897 |
| +7.25 | 0.0517 | 0.0795 |
| +7.50 | 0.0471 | 0.0656 |
| +7.75 | 0.0419 | 0.0526 |
| +8.00 | 0.0363 | 0.0433 |
| +8.25 | 0.0307 | 0.037 |
| +8.50 | 0.0257 | 0.0319 |
| +8.75 | 0.0217 | 0.0272 |
| +9.00 | 0.0193 | 0.0229 |
| +9.25 | 0.0187 | 0.019 |
| +9.50 | 0.0194 | 0.0161 |
| +9.75 | 0.0207 | 0.0148 |
| +10.00 | 0.0219 | 0.0148 |
| +10.25 | 0.0225 | 0.0151 |
| +10.50 | 0.0229 | 0.0155 |
| +10.75 | 0.0239 | 0.0163 |
| +11.00 | 0.0258 | 0.0171 |
| +11.25 | 0.0276 | 0.0177 |
| +11.50 | 0.0284 | 0.0182 |
| +11.75 | 0.0278 | 0.0191 |

#### Rb

The curves' zero, the half height of RbNbO3's, lies at 276.62 eV on the scale with the file's constant. The cross-sections are in Mb per atom.

| Energy (eV) | KRbNb3TlO9 (F2) | RbNbO3 |
| --- | --- | --- |
| -8.80 | 0 | 0 |
| -8.55 | 0 | 0 |
| -8.30 | 0 | 0 |
| -8.05 | 0 | 0 |
| -7.80 | 0 | 0 |
| -7.55 | 0 | 0 |
| -7.30 | 0 | 0 |
| -7.05 | 0 | 0 |
| -6.80 | 0 | 0.0000292 |
| -6.55 | 0 | 0.0000381 |
| -6.30 | 0.0000437 | 0.0000487 |
| -6.05 | 0.0000589 | 0.0000585 |
| -5.80 | 0.0000861 | 0.0000709 |
| -5.55 | 0.000135 | 0.0000874 |
| -5.30 | 0.000215 | 0.000107 |
| -5.05 | 0.00033 | 0.00013 |
| -4.80 | 0.000482 | 0.000159 |
| -4.55 | 0.000664 | 0.000196 |
| -4.30 | 0.000861 | 0.000243 |
| -4.05 | 0.00104 | 0.000311 |
| -3.80 | 0.00113 | 0.000422 |
| -3.55 | 0.00109 | 0.00061 |
| -3.30 | 0.000944 | 0.000895 |
| -3.05 | 0.000788 | 0.00129 |
| -2.80 | 0.000703 | 0.0019 |
| -2.55 | 0.000768 | 0.00284 |
| -2.30 | 0.00108 | 0.00402 |
| -2.05 | 0.00169 | 0.00512 |
| -1.80 | 0.00247 | 0.00605 |
| -1.55 | 0.00315 | 0.00705 |
| -1.30 | 0.00353 | 0.00831 |
| -1.05 | 0.00365 | 0.0096 |
| -0.80 | 0.00362 | 0.0106 |
| -0.55 | 0.00353 | 0.011 |
| -0.30 | 0.00346 | 0.0112 |
| -0.05 | 0.00355 | 0.0119 |
| +0.20 | 0.0039 | 0.0132 |
| +0.45 | 0.00469 | 0.0145 |
| +0.70 | 0.00619 | 0.0156 |
| +0.95 | 0.00852 | 0.0162 |
| +1.20 | 0.0114 | 0.0163 |
| +1.45 | 0.0142 | 0.0158 |
| +1.70 | 0.0165 | 0.0153 |
| +1.95 | 0.0182 | 0.0151 |
| +2.20 | 0.0192 | 0.0153 |
| +2.45 | 0.0197 | 0.0156 |
| +2.70 | 0.0198 | 0.0158 |
| +2.95 | 0.0197 | 0.0157 |
| +3.20 | 0.0199 | 0.0152 |
| +3.45 | 0.0208 | 0.0146 |
| +3.70 | 0.0228 | 0.0142 |
| +3.95 | 0.0263 | 0.0139 |
| +4.20 | 0.0306 | 0.0136 |
| +4.45 | 0.0337 | 0.0133 |
| +4.70 | 0.0346 | 0.0133 |
| +4.95 | 0.0332 | 0.0138 |
| +5.20 | 0.031 | 0.0149 |
| +5.45 | 0.0299 | 0.0165 |
| +5.70 | 0.031 | 0.0187 |
| +5.95 | 0.0333 | 0.0209 |
| +6.20 | 0.0353 | 0.0226 |
| +6.45 | 0.0363 | 0.0234 |
| +6.70 | 0.0359 | 0.0237 |
| +6.95 | 0.034 | 0.0238 |
| +7.20 | 0.0316 | 0.0232 |
| +7.45 | 0.0299 | 0.0221 |
| +7.70 | 0.0289 | 0.0209 |
| +7.95 | 0.0277 | 0.02 |
| +8.20 | 0.0256 | 0.0194 |
| +8.45 | 0.0227 | 0.019 |
| +8.70 | 0.0195 | 0.0189 |
| +8.95 | 0.0166 | 0.0188 |
| +9.20 | 0.0141 | 0.0186 |
| +9.45 | 0.0119 | 0.0181 |
| +9.70 | 0.00996 | 0.0175 |
| +9.95 | 0.00834 | 0.0168 |
| +10.20 | 0.00719 | 0.0162 |
| +10.45 | 0.00655 | 0.016 |
| +10.70 | 0.00637 | 0.0162 |
| +10.95 | 0.00652 | 0.0165 |
| +11.20 | 0.00682 | 0.0168 |
| +11.45 | 0.0071 | 0.0171 |
| +11.70 | 0.00736 | 0.0171 |
| +11.95 | 0.00771 | 0.0167 |
| +12.20 | 0.0081 | 0.0161 |
| +12.45 | 0.00829 | 0.0157 |
| +12.70 | 0.00818 | 0.0153 |
| +12.95 | 0.00789 | 0.0149 |
| +13.20 |  | 0.0146 |
| +13.45 |  | 0.0145 |
| +13.70 |  | 0.0145 |
| +13.95 |  | 0.0145 |
| +14.20 |  | 0.0142 |
| +14.45 |  | 0.0136 |
| +14.70 |  | 0.0131 |
| +14.95 |  | 0.0126 |
| +15.20 |  | 0.0124 |
| +15.45 |  | 0.012 |

#### Nb

The curves' zero, the half height of KNbO3's, lies at 215.26 eV on the scale with the file's constant. The cross-sections are in Mb per atom.

| Energy (eV) | KRbNb3TlO9 (F2) | KNbO3 | RbNbO3 | NbTlO3 |
| --- | --- | --- | --- | --- |
| -18.20 | 0 | 0 | 0 | 0 |
| -17.95 | 0 | 0 | 0.0000194 | 0.0000186 |
| -17.70 | 0 | 0 | 0.0000273 | 0.0000229 |
| -17.45 | 0 | 0 | 0.0000356 | 0.0000278 |
| -17.20 | 0 | 0 | 0.0000458 | 0.000034 |
| -16.95 | 0.0000264 | 0 | 0.0000552 | 0.0000431 |
| -16.70 | 0.0000306 | 0 | 0.0000654 | 0.0000556 |
| -16.45 | 0.000035 | 0 | 0.0000777 | 0.0000729 |
| -16.20 | 0.0000405 | 0 | 0.0000952 | 0.0000962 |
| -15.95 | 0.0000483 | 0.0000301 | 0.000124 | 0.000134 |
| -15.70 | 0.0000609 | 0.0000381 | 0.000176 | 0.000204 |
| -15.45 | 0.0000824 | 0.0000539 | 0.00027 | 0.000363 |
| -15.20 | 0.000117 | 0.000084 | 0.000428 | 0.000736 |
| -14.95 | 0.000164 | 0.000127 | 0.000685 | 0.00139 |
| -14.70 | 0.000202 | 0.000158 | 0.001 | 0.002 |
| -14.45 | 0.000215 | 0.000161 | 0.00117 | 0.00198 |
| -14.20 | 0.000227 | 0.000155 | 0.00104 | 0.00137 |
| -13.95 | 0.000285 | 0.000181 | 0.00079 | 0.000779 |
| -13.70 | 0.000445 | 0.000271 | 0.000691 | 0.000495 |
| -13.45 | 0.000778 | 0.000442 | 0.000865 | 0.000471 |
| -13.20 | 0.0013 | 0.000688 | 0.00137 | 0.000665 |
| -12.95 | 0.0019 | 0.000979 | 0.00226 | 0.00111 |
| -12.70 | 0.00245 | 0.00126 | 0.00362 | 0.00172 |
| -12.45 | 0.00294 | 0.00153 | 0.00557 | 0.00226 |
| -12.20 | 0.00345 | 0.00184 | 0.00779 | 0.00257 |
| -11.95 | 0.00414 | 0.00229 | 0.00918 | 0.00272 |
| -11.70 | 0.00493 | 0.00286 | 0.00914 | 0.0029 |
| -11.45 | 0.00521 | 0.00335 | 0.00808 | 0.00333 |
| -11.20 | 0.00447 | 0.00332 | 0.00641 | 0.00399 |
| -10.95 | 0.00307 | 0.0026 | 0.00454 | 0.00443 |
| -10.70 | 0.00184 | 0.00165 | 0.003 | 0.00422 |
| -10.45 | 0.00122 | 0.00101 | 0.00205 | 0.00339 |
| -10.20 | 0.00119 | 0.000815 | 0.00164 | 0.0025 |
| -9.95 | 0.00159 | 0.000966 | 0.00163 | 0.00192 |
| -9.70 | 0.00222 | 0.00134 | 0.00186 | 0.00163 |
| -9.45 | 0.00277 | 0.00179 | 0.00217 | 0.0015 |
| -9.20 | 0.00311 | 0.0022 | 0.00242 | 0.00149 |
| -8.95 | 0.0033 | 0.00253 | 0.00257 | 0.0016 |
| -8.70 | 0.00344 | 0.00276 | 0.00261 | 0.00176 |
| -8.45 | 0.00348 | 0.00288 | 0.00252 | 0.00183 |
| -8.20 | 0.00343 | 0.003 | 0.00235 | 0.00176 |
| -7.95 | 0.00335 | 0.00316 | 0.00222 | 0.00158 |
| -7.70 | 0.00327 | 0.0033 | 0.00216 | 0.00136 |
| -7.45 | 0.00321 | 0.00346 | 0.00214 | 0.00115 |
| -7.20 | 0.00319 | 0.00377 | 0.0021 | 0.000985 |
| -6.95 | 0.00315 | 0.00418 | 0.00207 | 0.000893 |
| -6.70 | 0.00302 | 0.00459 | 0.00208 | 0.000877 |
| -6.45 | 0.00283 | 0.00475 | 0.00212 | 0.000976 |
| -6.20 | 0.00264 | 0.00453 | 0.00214 | 0.00121 |
| -5.95 | 0.00251 | 0.0041 | 0.00208 | 0.00151 |
| -5.70 | 0.00253 | 0.00373 | 0.00204 | 0.00179 |
| -5.45 | 0.00268 | 0.00343 | 0.00213 | 0.00205 |
| -5.20 | 0.0029 | 0.00314 | 0.00237 | 0.00236 |
| -4.95 | 0.00312 | 0.00288 | 0.00269 | 0.00276 |
| -4.70 | 0.00329 | 0.00284 | 0.00301 | 0.0033 |
| -4.45 | 0.00341 | 0.0031 | 0.00332 | 0.00392 |
| -4.20 | 0.00348 | 0.00341 | 0.00364 | 0.00447 |
| -3.95 | 0.00346 | 0.00339 | 0.00401 | 0.00488 |
| -3.70 | 0.00339 | 0.00295 | 0.00454 | 0.00523 |
| -3.45 | 0.00343 | 0.00238 | 0.00527 | 0.00571 |
| -3.20 | 0.00377 | 0.00192 | 0.00609 | 0.0064 |
| -2.95 | 0.00453 | 0.00162 | 0.00685 | 0.00716 |
| -2.70 | 0.00558 | 0.00153 | 0.00751 | 0.00779 |
| -2.45 | 0.0066 | 0.00179 | 0.00814 | 0.00834 |
| -2.20 | 0.00723 | 0.00243 | 0.00886 | 0.00895 |
| -1.95 | 0.00741 | 0.00325 | 0.0097 | 0.00952 |
| -1.70 | 0.00742 | 0.00401 | 0.0105 | 0.00987 |
| -1.45 | 0.00773 | 0.00481 | 0.0111 | 0.0102 |
| -1.20 | 0.00873 | 0.00582 | 0.0112 | 0.0108 |
| -0.95 | 0.0105 | 0.00688 | 0.0112 | 0.0117 |
| -0.70 | 0.0131 | 0.00788 | 0.0113 | 0.0126 |
| -0.45 | 0.0163 | 0.00914 | 0.0116 | 0.013 |
| -0.20 | 0.0196 | 0.0113 | 0.0119 | 0.0127 |
| +0.05 | 0.0221 | 0.0152 | 0.0124 | 0.012 |
| +0.30 | 0.0229 | 0.0208 | 0.0131 | 0.0111 |
| +0.55 | 0.0219 | 0.0261 | 0.0136 | 0.0106 |
| +0.80 | 0.0202 | 0.0281 | 0.014 | 0.0109 |
| +1.05 | 0.0187 | 0.0261 | 0.0143 | 0.0116 |
| +1.30 | 0.0179 | 0.0224 | 0.0148 | 0.0123 |
| +1.55 | 0.0176 | 0.0195 | 0.0153 | 0.0123 |
| +1.80 | 0.0173 | 0.0179 | 0.0159 | 0.012 |
| +2.05 | 0.0169 | 0.0168 | 0.0165 | 0.0118 |
| +2.30 | 0.0169 | 0.0162 | 0.0171 | 0.0123 |
| +2.55 | 0.0176 | 0.0166 | 0.0177 | 0.0136 |
| +2.80 | 0.0187 | 0.0183 | 0.0181 | 0.0154 |
| +3.05 | 0.0193 | 0.0205 | 0.0183 | 0.0169 |
| +3.30 | 0.0189 | 0.0214 | 0.0183 | 0.0176 |
| +3.55 | 0.0177 | 0.0203 | 0.0179 | 0.0177 |
| +3.80 | 0.0163 | 0.0177 |  | 0.0175 |
| +4.05 | 0.0149 | 0.015 |  | 0.0169 |

| Element | Phase | Reference | Up to five most prominent maxima, in eV (height in Mb) | Misfit to the reference (%) | Shift that aligns them (eV) |
| --- | --- | --- | --- | --- | --- |
| O | KRbNb3TlO9 (F2) | KNbO3 | +0.2 (0.737), +4.2 (0.81), +7.6 (0.674), +10.9 (0.516), +12.7 (0.669) | 26.1 | shapes differ |
| O | KNbO3 | KNbO3 | +0.8 (0.679), +6.9 (1.09), +8.9 (0.772), +13.6 (0.872) | the reference |  |
| O | RbNbO3 | KNbO3 | +1.1 (0.76), +4.3 (0.938), +11.8 (0.602) | 42.6 | shapes differ |
| O | NbTlO3 | KNbO3 | +0.6 (1.1), +4.5 (1.14), +13.0 (0.554), +16.6 (0.565) | 52.6 | shapes differ |
| K | KRbNb3TlO9 (F2) | KNbO3 | +2.9 (0.145), +4.6 (0.16) | 27.6 | shapes differ |
| K | KNbO3 | KNbO3 | +0.5 (0.126), +4.4 (0.202) | the reference |  |
| Rb | KRbNb3TlO9 (F2) | RbNbO3 | +4.6 (0.0346), +6.5 (0.0364) | 44.0 | shapes differ |
| Rb | RbNbO3 | RbNbO3 | +1.1 (0.0163), +6.8 (0.0238), +11.5 (0.0172) | the reference |  |
| Nb | KRbNb3TlO9 (F2) | KNbO3 | -11.5 (0.00523), -8.5 (0.00348), +0.2 (0.0229), +3.1 (0.0193) | 23.6 | shapes differ |
| Nb | KNbO3 | KNbO3 | -11.3 (0.00342), -6.4 (0.00475), +0.8 (0.0281), +3.3 (0.0214) | the reference |  |
| Nb | RbNbO3 | KNbO3 | -11.8 (0.00933), -8.7 (0.00262), +3.1 (0.0184) | none | a curve ends too soon |
| Nb | NbTlO3 | KNbO3 | -14.6 (0.00208), -10.9 (0.00445), -0.4 (0.013), +1.4 (0.0124), +3.5 (0.0177) | none | a curve ends too soon |

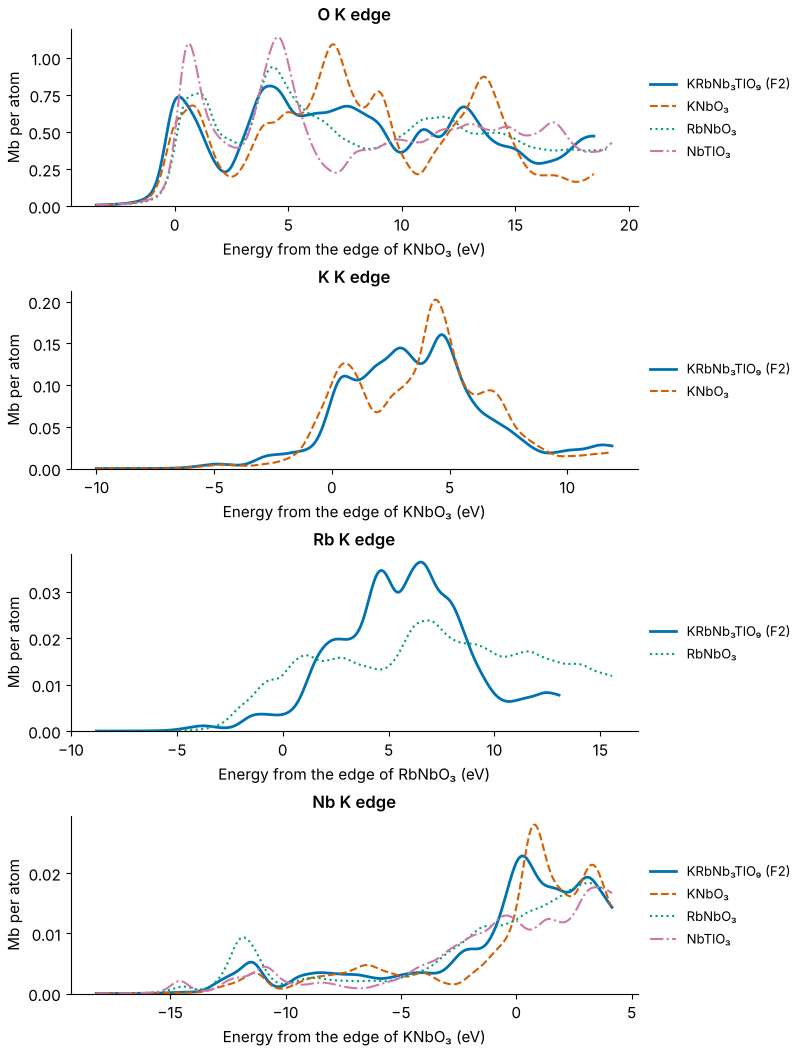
The K edges of a powder of KRbNb3TlO9 (F2) and of its competing phases, with a whole core hole, in r²SCAN. Lines are broadened by a Gaussian of 0.7 eV and a Lorentzian of 0.4 eV. The hole's lifetime isn't included, and would blur a heavy element's edge much more.

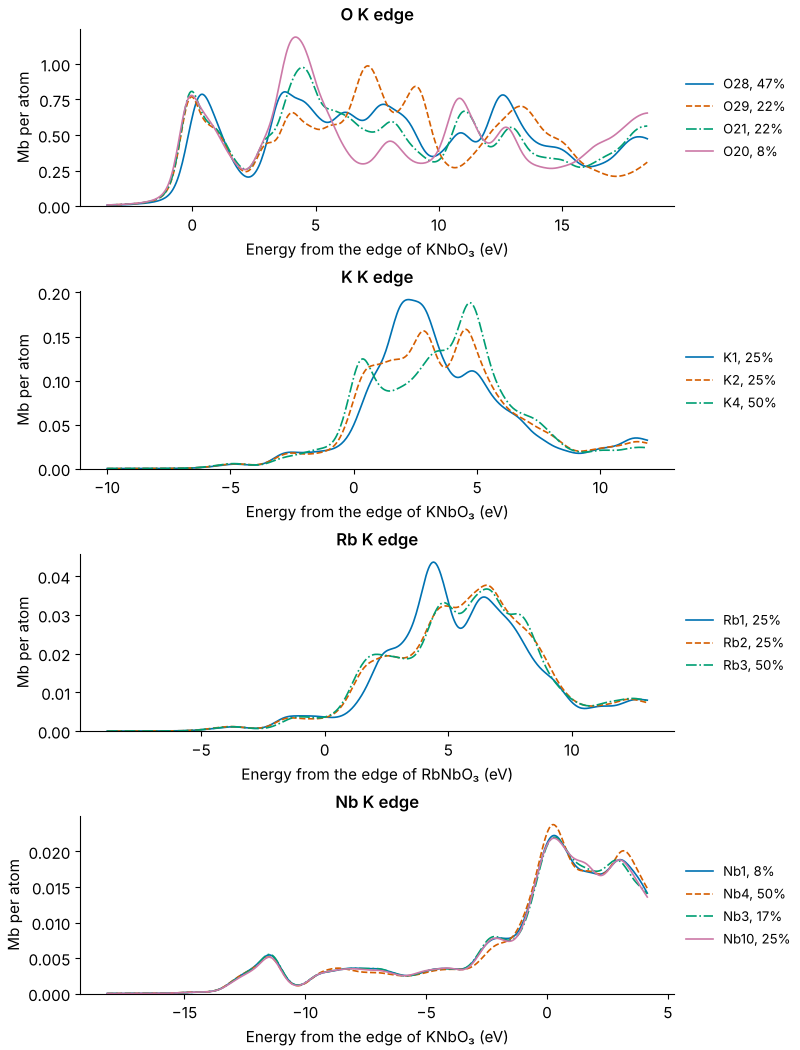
The K edges of single sites of KRbNb3TlO9 (F2-230), each with the share of the element's atoms that it stands for.

### Wall times

Each is the whole time from the start to the converged result. Like runs can differ several times over from one machine to another.

```
VASP, r²SCAN, ground state, a hole in O20's 1s and its K edge, KRbNb3TlO9 (F2-230), 120 atoms, 450 eV, 2×2×2 k-points, then 1320 bands on 3×3×2: 33.9 min on 60 virtual CPU cores (Intel(R) Xeon(R) Processor)
VASP, r²SCAN, ground state, a hole in O21's 1s and its K edge, KRbNb3TlO9 (F2-230), 120 atoms, 450 eV, 2×2×2 k-points, then 1320 bands on 3×3×2: 40.0 min on 60 virtual CPU cores (Intel(R) Xeon(R) Processor)
VASP, r²SCAN, ground state, a hole in O28's 1s and its K edge, KRbNb3TlO9 (F2-230), 120 atoms, 450 eV, 2×2×2 k-points, then 1320 bands on 3×3×2: 57.8 min on 60 virtual CPU cores (Intel(R) Xeon(R) Processor)
VASP, r²SCAN, ground state, a hole in O29's 1s and its K edge, KRbNb3TlO9 (F2-230), 120 atoms, 450 eV, 2×2×2 k-points, then 1320 bands on 3×3×2: 33.4 min on 60 virtual CPU cores (Intel(R) Xeon(R) Processor)
VASP, r²SCAN, ground state, a hole in K1's 1s and its K edge, KRbNb3TlO9 (F2-230), 120 atoms, 450 eV, 2×2×2 k-points, then 1320 bands on 3×3×2: 77.2 min on 60 virtual CPU cores (AMD EPYC)
VASP, r²SCAN, ground state, a hole in K2's 1s and its K edge, KRbNb3TlO9 (F2-230), 120 atoms, 450 eV, 2×2×2 k-points, then 1320 bands on 3×3×2: 49.0 min on 60 virtual CPU cores (Intel(R) Xeon(R) Processor)
VASP, r²SCAN, ground state, a hole in K4's 1s and its K edge, KRbNb3TlO9 (F2-230), 120 atoms, 450 eV, 2×2×2 k-points, then 1320 bands on 3×3×2: 44.5 min on 60 virtual CPU cores (AMD EPYC)
VASP, r²SCAN, ground state, a hole in Rb1's 1s and its K edge, KRbNb3TlO9 (F2-230), 120 atoms, 450 eV, 2×2×2 k-points, then 1320 bands on 3×3×2: 64.0 min on 60 virtual CPU cores (Intel(R) Xeon(R) Processor)
VASP, r²SCAN, ground state, a hole in Rb2's 1s and its K edge, KRbNb3TlO9 (F2-230), 120 atoms, 450 eV, 2×2×2 k-points, then 1320 bands on 3×3×2: 66.4 min on 60 virtual CPU cores (Intel(R) Xeon(R) Processor)
VASP, r²SCAN, ground state, a hole in Rb3's 1s and its K edge, KRbNb3TlO9 (F2-230), 120 atoms, 450 eV, 2×2×2 k-points, then 1320 bands on 3×3×2: 53.8 min on 60 virtual CPU cores (Intel(R) Xeon(R) Processor)
VASP, r²SCAN, ground state, a hole in Nb1's 1s and its K edge, KRbNb3TlO9 (F2-230), 120 atoms, 450 eV, 2×2×2 k-points, then 1320 bands on 3×3×2: 31.1 min on 60 virtual CPU cores (Intel(R) Xeon(R) Processor)
VASP, r²SCAN, ground state, a hole in Nb3's 1s and its K edge, KRbNb3TlO9 (F2-230), 120 atoms, 450 eV, 2×2×2 k-points, then 1320 bands on 3×3×2: 24.5 min on 60 virtual CPU cores (Intel(R) Xeon(R) Processor)
VASP, r²SCAN, ground state, a hole in Nb4's 1s and its K edge, KRbNb3TlO9 (F2-230), 120 atoms, 450 eV, 2×2×2 k-points, then 1320 bands on 3×3×2: 95.4 min on 60 virtual CPU cores (AMD EPYC)
VASP, r²SCAN, ground state, a hole in Nb10's 1s and its K edge, KRbNb3TlO9 (F2-230), 120 atoms, 450 eV, 2×2×2 k-points, then 1320 bands on 3×3×2: 34.8 min on 60 virtual CPU cores (Intel(R) Xeon(R) Processor)
VASP, r²SCAN, ground state, a hole in O1's 1s and its K edge, KNbO3, 45 atoms, 450 eV, 2×2×2 k-points, then 496 bands on 3×3×3: 18.3 min on 16 virtual CPU cores (AMD EPYC)
VASP, r²SCAN, ground state, a hole in K1's 1s and its K edge, KNbO3, 45 atoms, 450 eV, 2×2×2 k-points, then 496 bands on 3×3×3: 7.0 min on 16 virtual CPU cores (AMD EPYC)
VASP, r²SCAN, ground state, a hole in Nb1's 1s and its K edge, KNbO3, 45 atoms, 450 eV, 2×2×2 k-points, then 496 bands on 3×3×3: 11.3 min on 16 virtual CPU cores (AMD EPYC)
VASP, r²SCAN, ground state, a hole in O1's 1s and its K edge, RbNbO3, 40 atoms, 450 eV, 2×3×2 k-points, then 544 bands on 3×4×3: 10.8 min on 16 virtual CPU cores (AMD EPYC)
VASP, r²SCAN, ground state, a hole in O4's 1s and its K edge, RbNbO3, 40 atoms, 450 eV, 2×3×2 k-points, then 544 bands on 3×4×3: 10.9 min on 16 virtual CPU cores (Intel(R) Xeon(R) Processor)
VASP, r²SCAN, ground state, a hole in O5's 1s and its K edge, RbNbO3, 40 atoms, 450 eV, 2×3×2 k-points, then 544 bands on 3×4×3: 12.2 min on 16 virtual CPU cores (AMD EPYC)
VASP, r²SCAN, ground state, a hole in O6's 1s and its K edge, RbNbO3, 40 atoms, 450 eV, 2×3×2 k-points, then 544 bands on 3×4×3: 13.0 min on 16 virtual CPU cores (Intel(R) Xeon(R) Processor)
VASP, r²SCAN, ground state, a hole in Rb1's 1s and its K edge, RbNbO3, 40 atoms, 450 eV, 2×3×2 k-points, then 544 bands on 3×4×3: 20.8 min on 16 virtual CPU cores (AMD EPYC)
VASP, r²SCAN, ground state, a hole in Rb2's 1s and its K edge, RbNbO3, 40 atoms, 450 eV, 2×3×2 k-points, then 544 bands on 3×4×3: 28.6 min on 16 virtual CPU cores (AMD EPYC)
VASP, r²SCAN, ground state, a hole in Rb3's 1s and its K edge, RbNbO3, 40 atoms, 450 eV, 2×3×2 k-points, then 544 bands on 3×4×3: 36.2 min on 16 virtual CPU cores (Intel(R) Xeon(R) Processor @ 2.80GHz)
VASP, r²SCAN, ground state, a hole in Nb2's 1s and its K edge, RbNbO3, 40 atoms, 450 eV, 2×3×2 k-points, then 544 bands on 3×4×3: 14.2 min on 16 virtual CPU cores (AMD EPYC)
VASP, r²SCAN, ground state, a hole in O1's 1s and its K edge, NbTlO3, 40 atoms, 450 eV, 2×2×2 k-points, then 512 bands on 3×3×3: 7.7 min on 16 virtual CPU cores (Intel(R) Xeon(R) Processor)
VASP, r²SCAN, ground state, a hole in Nb1's 1s and its K edge, NbTlO3, 40 atoms, 450 eV, 2×2×2 k-points, then 512 bands on 3×3×3: 15.9 min on 16 virtual CPU cores (Intel(R) Xeon(R) Processor)
```

